# Simulated properties of K4TlSb6AuO18, polymorph F1 (part 4 of 6)

The nominal charges in K4TlSb6AuO18 are K +1, Tl +1, Sb +5, Au +1 and O -2. A structure search gave the polymorphs and their orderings their names. “The learned potential” is the interatomic potential of that search. PET-MAD and PET-OMat are open learned potentials, and are named wherever they're used. Our DFT code, like VASP, is a plane-wave DFT code. These logs supplement a report on the compound, whose other calculations supply the inputs that aren't derived here.

F1-14, an ordering of polymorph F1, as relaxed in r²SCAN+rVV10 with no U, in fractional coordinates:
P1; a 9.286, b 9.311, c 12.729, α 84.0, β 77.0, γ 60.2
K 0.038 0.319 0.462
K 0.674 0.331 0.536
K 0.007 0.660 0.539
K 0.181 0.311 0.029
K 0.361 0.665 0.461
K 0.347 0.993 0.536
K 0.664 0.110 0.005
K 0.702 0.995 0.462
Tl 0.566 0.522 0.018
Tl 0.871 0.677 0.960
Sb 0.430 0.326 0.264
Sb 0.945 0.001 0.739
Sb 0.767 0.327 0.254
Sb 0.608 0.002 0.745
Sb 0.765 0.659 0.258
Sb 0.278 0.329 0.742
Sb 0.100 0.654 0.252
Sb 0.947 0.328 0.747
Sb 0.096 0.997 0.253
Sb 0.615 0.658 0.736
Sb 0.440 0.991 0.253
Sb 0.281 0.658 0.746
Au 0.090 0.868 0.997
Au 0.413 0.890 0.995
O 0.124 0.870 0.834
O 0.838 0.202 0.832
O 0.791 0.920 0.830
O 0.870 0.127 0.347
O 0.806 0.458 0.349
O 0.539 0.394 0.353
O 0.047 0.128 0.651
O 0.108 0.794 0.655
O 0.773 0.063 0.649
O 0.716 0.531 0.167
O 0.000 0.197 0.165
O 0.660 0.252 0.170
O 0.454 0.203 0.836
O 0.174 0.535 0.834
O 0.121 0.259 0.836
O 0.199 0.464 0.352
O 0.137 0.794 0.339
O 0.871 0.731 0.347
O 0.374 0.462 0.651
O 0.441 0.127 0.651
O 0.107 0.395 0.651
O 0.051 0.863 0.159
O 0.333 0.524 0.169
O 0.999 0.575 0.167
O 0.790 0.542 0.828
O 0.505 0.868 0.834
O 0.461 0.584 0.829
O 0.534 0.794 0.347
O 0.468 0.125 0.353
O 0.210 0.054 0.341
O 0.702 0.801 0.653
O 0.780 0.457 0.648
O 0.439 0.729 0.648
O 0.387 0.197 0.168
O 0.670 0.863 0.166
O 0.334 0.916 0.158
K has 6 O at 2.56–3.06 Å; Tl has 5 O at 2.54–3.00 Å; Sb has 6 O at 1.97–2.08 Å; Au has 2 O at 2.02–2.04 Å.
By those neighbours, the K polyhedra share edges with one another and form isolated groups and sheets; the Tl polyhedra share corners with one another and form isolated groups; the Sb polyhedra share edges with one another and form sheets; no two Au share an anion. All the bonds between cations and anions together form a three-dimensional network.

F1-3, an ordering of polymorph F1, as relaxed in r²SCAN+rVV10 with no U, in fractional coordinates:
P1; a 9.283, b 9.316, c 12.717, α 83.1, β 77.2, γ 60.1
K 0.923 0.497 0.989
K 0.640 0.322 0.537
K 0.993 0.330 0.464
K 0.330 0.663 0.461
K 0.975 0.664 0.538
K 0.663 0.992 0.463
K 0.237 0.101 0.993
K 0.303 0.995 0.538
Tl 0.450 0.672 0.039
Tl 0.520 0.301 0.966
Sb 0.243 0.327 0.736
Sb 0.053 0.002 0.260
Sb 0.907 0.328 0.746
Sb 0.388 0.003 0.256
Sb 0.577 0.658 0.743
Sb 0.391 0.330 0.259
Sb 0.246 0.653 0.748
Sb 0.724 0.330 0.252
Sb 0.910 0.995 0.746
Sb 0.726 0.660 0.260
Sb 0.571 0.991 0.745
Sb 0.059 0.659 0.254
Au 0.042 0.869 0.003
Au 0.692 0.901 0.004
O 0.005 0.872 0.165
O 0.959 0.204 0.167
O 0.287 0.921 0.170
O 0.005 0.127 0.654
O 0.736 0.458 0.652
O 0.067 0.394 0.648
O 0.826 0.130 0.349
O 0.093 0.796 0.346
O 0.163 0.062 0.352
O 0.754 0.531 0.834
O 0.805 0.196 0.835
O 0.088 0.252 0.832
O 0.336 0.206 0.168
O 0.291 0.538 0.168
O 0.620 0.256 0.167
O 0.337 0.464 0.647
O 0.069 0.794 0.660
O 0.399 0.730 0.654
O 0.161 0.463 0.350
O 0.431 0.128 0.351
O 0.497 0.398 0.349
O 0.088 0.863 0.840
O 0.143 0.524 0.832
O 0.427 0.574 0.833
O 0.675 0.540 0.166
O 0.624 0.873 0.165
O 0.954 0.588 0.167
O 0.673 0.793 0.652
O 0.407 0.126 0.647
O 0.737 0.055 0.657
O 0.498 0.800 0.345
O 0.762 0.460 0.349
O 0.831 0.730 0.349
O 0.418 0.196 0.831
O 0.468 0.863 0.833
O 0.750 0.918 0.841
K has 5 or 6 O at 2.55–3.01 Å; Tl has 5 O at 2.57–3.05 Å; Sb has 6 O at 1.97–2.08 Å; Au has 2 O at 2.02–2.04 Å.
By those neighbours, the K polyhedra share corners and edges with one another and form isolated groups and sheets; the Tl polyhedra share corners with one another and form isolated groups; the Sb polyhedra share edges with one another and form sheets; no two Au share an anion. All the bonds between cations and anions together form a three-dimensional network.

F1-37, an ordering of polymorph F1, as relaxed in r²SCAN+rVV10 with no U, in fractional coordinates:
P1; a 9.282, b 9.314, c 12.768, α 83.1, β 76.9, γ 60.2
K 0.933 0.485 0.993
K 0.642 0.322 0.538
K 0.993 0.335 0.464
K 0.468 0.665 0.031
K 0.500 0.308 0.972
K 0.974 0.668 0.540
K 0.660 0.991 0.463
K 0.300 0.994 0.539
Tl 0.337 0.660 0.448
Tl 0.228 0.074 0.983
Sb 0.242 0.328 0.739
Sb 0.056 0.003 0.260
Sb 0.903 0.329 0.748
Sb 0.390 0.004 0.253
Sb 0.575 0.658 0.746
Sb 0.393 0.331 0.254
Sb 0.244 0.655 0.752
Sb 0.727 0.330 0.249
Sb 0.906 0.998 0.749
Sb 0.730 0.660 0.258
Sb 0.569 0.992 0.747
Sb 0.062 0.659 0.251
Au 0.037 0.876 0.004
Au 0.695 0.895 0.004
O 0.004 0.874 0.166
O 0.962 0.204 0.166
O 0.292 0.912 0.173
O 0.002 0.129 0.655
O 0.733 0.460 0.654
O 0.065 0.398 0.651
O 0.825 0.130 0.346
O 0.095 0.796 0.344
O 0.164 0.068 0.349
O 0.749 0.530 0.838
O 0.800 0.198 0.837
O 0.085 0.253 0.832
O 0.343 0.205 0.163
O 0.293 0.537 0.163
O 0.621 0.262 0.161
O 0.341 0.462 0.654
O 0.065 0.793 0.666
O 0.394 0.735 0.661
O 0.165 0.463 0.346
O 0.434 0.129 0.346
O 0.499 0.398 0.345
O 0.085 0.867 0.842
O 0.141 0.525 0.835
O 0.421 0.579 0.840
O 0.678 0.540 0.165
O 0.628 0.871 0.164
O 0.957 0.588 0.165
O 0.671 0.794 0.656
O 0.404 0.125 0.650
O 0.735 0.056 0.659
O 0.501 0.802 0.344
O 0.763 0.460 0.348
O 0.835 0.728 0.347
O 0.414 0.195 0.833
O 0.470 0.861 0.838
O 0.748 0.918 0.842
K has 5 or 6 O at 2.56–3.04 Å; Tl has 3 or 5 O at 2.48–2.85 Å; Sb has 6 O at 1.97–2.07 Å; Au has 2 O at 2.02–2.03 Å.
By those neighbours, the K polyhedra share edges with one another and form isolated groups and sheets; no two Tl share an anion; the Sb polyhedra share edges with one another and form sheets; no two Au share an anion. All the bonds between cations and anions together form a three-dimensional network.

A calculation below may use another cell or other axes, or relax the structure again.

## Thermal expansion and heat capacity of polymorph F1

The phonons here are calculated in the learned interatomic potential that was used for the structure search.

A harmonic crystal doesn't expand. A real one does because its frequencies change with strain, so that straining it can lower the phonons' free energy at the cost of some elastic energy. Two routes are taken. The first expands to first order about the static structure, which gives every direction. The second finds the least of the free energy over several volumes, which also gives the bulk modulus against temperature, but it keeps the static shape of the cell at each volume. Neither includes the change of frequency that the phonons' own amplitudes bring.

Polymorph F1 is an ensemble of orderings. The values are for ordering F1-14 (P1, 60 atoms), ordering F1-3 (P1, 60 atoms) and ordering F1-37 (P1, 60 atoms), which stand for 64%, 26% and 9% of its weight at 300 K, each for itself and for any uncalculated orderings that are assigned to it. Its values are their averages with those weights, scaled to add up to one, at every temperature, and a spread is their weighted standard deviation. Each is a periodic ordering, so disorder within a crystal isn't included.

### Ordering F1-14

The ordering (P1, 60 atoms) was taken from DFT and relaxed again in the learned potential, since phonons need a structure at rest in the forces that are used. Its volume went from 15.508 to 15.306 Å³ per atom, a change of −1.3%, and the furthest that an atom moved within the cell was 0.021 Å. The conventional cell is then a = 9.237, b = 9.260 and c = 12.700 Å, with α = 84.0°, β = 77.0° and γ = 60.2°.

The force constants come from moving each of the 60 atoms of the primitive cell by ±0.02 Å along three axes, in a supercell of 2940 atoms whose shortest repeat is 36.7 Å. On a mesh of 8×8×4 wave vectors, which avoids Γ, the frequencies reach 22.58 THz and average 10.73 THz. As interpolated, the lowest is imaginary, at 0.33i THz, and the 0.01% of the modes that are imaginary or under 0.1 THz are left out of every sum.

The softest interpolated modes were calculated again in supercells that hold their wave vectors, which are given in the conventional cell's reciprocal axes.

| q | Atoms in the supercell | Lowest mode as interpolated (THz) | Calculated directly (THz) |
| --- | --- | --- | --- |
| (0, 0, 1/2) | 120 | 0.49i | 0.67 |

The mesh's modes are spread as follows, per atom of the crystal. Each mode is divided among the elements by their shares of its kinetic energy.

| Frequency (THz) | All | O | K | Sb | Au | Tl |
| --- | --- | --- | --- | --- | --- | --- |
| 0.00 to 0.75 | 0.0047 | 0.0008 | 0.0004 | 0.0021 | 0.0006 | 0.0008 |
| 0.75 to 1.51 | 0.0776 | 0.0067 | 0.0052 | 0.0165 | 0.0096 | 0.0396 |
| 1.51 to 2.26 | 0.1486 | 0.0170 | 0.0129 | 0.0411 | 0.0355 | 0.0420 |
| 2.26 to 3.01 | 0.1500 | 0.0211 | 0.0335 | 0.0552 | 0.0277 | 0.0125 |
| 3.01 to 3.76 | 0.1577 | 0.0203 | 0.0744 | 0.0545 | 0.0058 | 0.0027 |
| 3.76 to 4.52 | 0.1549 | 0.0181 | 0.0808 | 0.0503 | 0.0044 | 0.0013 |
| 4.52 to 5.27 | 0.1977 | 0.0261 | 0.1137 | 0.0499 | 0.0074 | 0.0004 |
| 5.27 to 6.02 | 0.0969 | 0.0231 | 0.0380 | 0.0317 | 0.0039 | 0.0002 |
| 6.02 to 6.78 | 0.1409 | 0.1002 | 0.0152 | 0.0250 | 0.0004 | 0.0002 |
| 6.78 to 7.53 | 0.1329 | 0.0956 | 0.0085 | 0.0283 | 0.0004 | 0.0001 |
| 7.53 to 8.28 | 0.1500 | 0.1070 | 0.0089 | 0.0326 | 0.0014 | 0.0000 |
| 8.28 to 9.03 | 0.1311 | 0.0756 | 0.0051 | 0.0496 | 0.0007 | 0.0001 |
| 9.03 to 9.79 | 0.0638 | 0.0277 | 0.0009 | 0.0351 | 0.0001 | 0.0000 |
| 9.79 to 10.54 | 0.0930 | 0.0577 | 0.0006 | 0.0344 | 0.0003 | 0.0000 |
| 10.54 to 11.29 | 0.0424 | 0.0337 | 0.0002 | 0.0084 | 0.0001 | 0.0000 |
| 11.29 to 12.05 | 0.0576 | 0.0460 | 0.0003 | 0.0108 | 0.0004 | 0.0000 |
| 14.30 to 15.06 | 0.0962 | 0.0940 | 0.0000 | 0.0021 | 0.0001 | 0.0000 |
| 15.06 to 15.81 | 0.0885 | 0.0826 | 0.0001 | 0.0058 | 0.0001 | 0.0000 |
| 15.81 to 16.56 | 0.1632 | 0.1486 | 0.0002 | 0.0141 | 0.0002 | 0.0000 |
| 16.56 to 17.32 | 0.1536 | 0.1385 | 0.0001 | 0.0149 | 0.0001 | 0.0000 |
| 17.32 to 18.07 | 0.0872 | 0.0798 | 0.0000 | 0.0073 | 0.0001 | 0.0000 |
| 18.07 to 18.82 | 0.0952 | 0.0892 | 0.0000 | 0.0060 | 0.0000 | 0.0000 |
| 18.82 to 19.57 | 0.0413 | 0.0377 | 0.0000 | 0.0035 | 0.0000 | 0.0000 |
| 19.57 to 20.33 | 0.2246 | 0.2147 | 0.0003 | 0.0096 | 0.0000 | 0.0000 |
| 20.33 to 21.08 | 0.1822 | 0.1719 | 0.0002 | 0.0100 | 0.0000 | 0.0000 |
| 21.08 to 21.83 | 0.0180 | 0.0175 | 0.0000 | 0.0004 | 0.0001 | 0.0000 |
| 21.83 to 22.58 | 0.0500 | 0.0486 | 0.0000 | 0.0007 | 0.0006 | 0.0000 |

#### Heat capacity and entropy

With x = hν/kT, a mode adds k·x²eˣ/(eˣ − 1)² to the heat capacity, k[x/(eˣ − 1) − ln(1 − e⁻ˣ)] to the entropy, and hν/2 + kT ln(1 − e⁻ˣ) to the free energy. These are averaged over the mesh, and given per atom. The mean square frequency is 159.40 THz², which corresponds to a Debye temperature of (h/k)·√(5⟨ν²⟩/3) = 782 K.

| T (K) | Free energy (meV) | Energy (meV) | Entropy (k) | Cv (k) | Cv (J/(g K)) |
| --- | --- | --- | --- | --- | --- |
| 0 | 66.55 | 66.55 | 0.0000 | 0.0000 | 0.0000 |
| 30 | 66.48 | 66.72 | 0.0950 | 0.2136 | 0.0338 |
| 40 | 66.36 | 66.96 | 0.1742 | 0.3440 | 0.0544 |
| 50 | 66.17 | 67.32 | 0.2651 | 0.4759 | 0.0753 |
| 75 | 65.33 | 68.68 | 0.5176 | 0.7835 | 0.1240 |
| 100 | 63.94 | 70.66 | 0.7800 | 1.0453 | 0.1654 |
| 125 | 61.98 | 73.16 | 1.0380 | 1.2709 | 0.2011 |
| 150 | 59.47 | 76.12 | 1.2878 | 1.4718 | 0.2329 |
| 200 | 52.89 | 83.22 | 1.7598 | 1.8130 | 0.2869 |
| 250 | 44.36 | 91.63 | 2.1942 | 2.0776 | 0.3288 |
| 300 | 34.04 | 101.03 | 2.5914 | 2.2758 | 0.3601 |
| 350 | 22.08 | 111.17 | 2.9538 | 2.4228 | 0.3834 |
| 400 | 8.63 | 121.85 | 3.2848 | 2.5326 | 0.4008 |
| 450 | −6.19 | 132.95 | 3.5881 | 2.6155 | 0.4139 |
| 500 | −22.26 | 144.37 | 3.8671 | 2.6791 | 0.4240 |
| 600 | −57.78 | 167.87 | 4.3641 | 2.7681 | 0.4380 |
| 700 | −97.28 | 191.98 | 4.7954 | 2.8253 | 0.4471 |
| 800 | −140.28 | 216.51 | 5.1753 | 2.8640 | 0.4532 |
| 900 | −186.36 | 241.31 | 5.5143 | 2.8913 | 0.4575 |
| 1000 | −235.22 | 266.31 | 5.8200 | 2.9111 | 0.4607 |

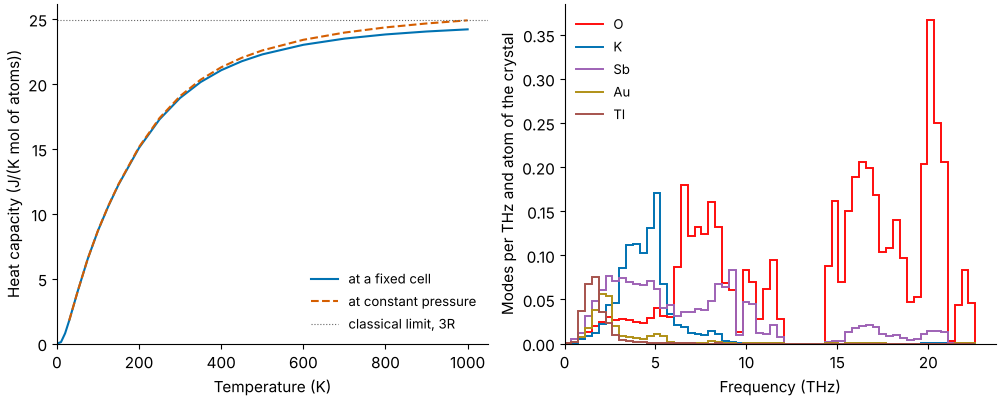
The lattice's heat capacity in ordering F1-14 (left), and the density of the phonons from which it comes, divided among the elements by their shares of each mode's kinetic energy (right).

#### Stiffness

The cell was strained by ±0.6% in each of the six Voigt directions, with shears as engineering strains, and its atoms were relaxed each time. x, y and z are the Cartesian axes in which the conventional cell's unit vectors are a = (1.000, 0.000, 0.000), b = (0.497, 0.868, 0.001), c = (0.224, −0.008, 0.975). Stresses are in GPa, and positive in tension.

| Strain | xx | yy | zz | yz | xz | xy | Energy (meV/atom) | Largest shift (Å) |
| --- | --- | --- | --- | --- | --- | --- | --- | --- |
| +xx | 1.057 | 0.507 | 0.183 | −0.004 | −0.016 | −0.006 | 0.303 | 0.012 |
| −xx | −1.068 | −0.522 | −0.191 | 0.004 | 0.016 | 0.006 | 0.305 | 0.012 |
| +yy | 0.507 | 1.056 | 0.155 | 0.003 | 0.026 | −0.004 | 0.303 | 0.014 |
| −yy | −0.523 | −1.067 | −0.163 | −0.003 | −0.027 | 0.003 | 0.305 | 0.013 |
| +zz | 0.178 | 0.151 | 0.730 | 0.011 | 0.007 | −0.003 | 0.211 | 0.017 |
| −zz | −0.196 | −0.167 | −0.767 | −0.011 | −0.008 | 0.003 | 0.218 | 0.016 |
| +yz | −0.005 | 0.003 | 0.009 | 0.114 | −0.003 | 0.017 | 0.033 | 0.013 |
| −yz | 0.003 | −0.003 | −0.012 | −0.113 | 0.004 | −0.018 | 0.033 | 0.013 |
| +xz | −0.017 | 0.025 | 0.004 | −0.003 | 0.137 | 0.001 | 0.039 | 0.014 |
| −xz | 0.016 | −0.027 | −0.010 | 0.003 | −0.137 | −0.001 | 0.039 | 0.014 |
| +xy | −0.005 | −0.003 | −0.003 | 0.017 | 0.001 | 0.266 | 0.076 | 0.009 |
| −xy | 0.007 | 0.004 | 0.003 | −0.017 | −0.001 | −0.266 | 0.076 | 0.009 |

Each column of the stiffness is the difference between two such stresses over 0.012. So C₁₁ = (1.057 − (−1.068))/0.012 = 177.0 GPa. Making the matrix symmetric and giving it the relaxed structure's symmetry changes no entry by more than 0.1 GPa.

| C (GPa) | xx | yy | zz | yz | xz | xy |
| --- | --- | --- | --- | --- | --- | --- |
| xx | 177.0 | 85.8 | 31.2 | −0.7 | −2.7 | −1.0 |
| yy | 85.8 | 176.9 | 26.5 | 0.5 | 4.4 | −0.6 |
| zz | 31.2 | 26.5 | 124.7 | 1.8 | 1.2 | −0.5 |
| yz | −0.7 | 0.5 | 1.8 | 19.0 | −0.5 | 2.9 |
| xz | −2.7 | 4.4 | 1.2 | −0.5 | 22.9 | 0.1 |
| xy | −1.0 | −0.6 | −0.5 | 2.9 | 0.1 | 44.3 |

Its least eigenvalue is 18.5 GPa, so it resists every strain. Its inverse is the compliance S, and one over the sum of S's upper left nine entries is the static bulk modulus under even pressure, 78.2 GPa.

#### Grüneisen parameters

The force constants were calculated again in each of the twelve strained cells. A mode with eigenvector e and angular frequency ω then has γᵢ = −⟨e|∂D/∂εᵢ|e⟩/(2ω²) = −∂ln ω/∂εᵢ, where D is the dynamical matrix, and its volume parameter is the mean of γ along x, y and z. The optical modes at Γ are these. Modes within 0.005 THz share their mean. No separate long-range electric term is added to the phonons, so the splitting of longitudinal from transverse optical modes is missing at Γ and rough near it.

| Mode | THz | Mostly | γ xx | γ yy | γ zz | γ volume |
| --- | --- | --- | --- | --- | --- | --- |
| 4 | 1.10 | Tl 65% | 0.49 | 3.14 | 0.46 | 1.36 |
| 5 | 1.16 | Sb 48% | 1.83 | 1.51 | 2.46 | 1.93 |
| 6 | 1.26 | Sb 51% | 1.40 | 1.78 | 3.48 | 2.22 |
| 7 | 1.38 | Tl 60% | 1.11 | 0.30 | 2.28 | 1.23 |
| 8 | 1.60 | Tl 77% | 1.95 | 1.67 | 2.23 | 1.95 |
| 9 | 1.71 | Tl 78% | 0.95 | 1.03 | 2.72 | 1.57 |
| 10 | 1.92 | Au 45% | 0.73 | 0.57 | 0.88 | 0.73 |
| 11 | 1.99 | Tl 41% | 0.57 | 0.86 | 0.72 | 0.72 |
| 12 | 2.04 | Au 62% | 1.09 | 1.03 | 1.17 | 1.10 |
| 13 | 2.17 | Au 75% | 2.32 | 0.60 | 0.98 | 1.30 |
| 14 | 2.23 | Tl 56% | 0.96 | 0.62 | 2.67 | 1.42 |
| 15 | 2.38 | Au 41% | 0.95 | 0.96 | 1.86 | 1.26 |
| 16 | 2.48 | Au 46% | −0.30 | 1.06 | 1.02 | 0.59 |
| 17 | 2.54 | K 47% | 1.26 | 0.94 | 2.62 | 1.61 |
| 18 | 2.63 | K 47% | 1.78 | 1.67 | 1.55 | 1.67 |
| 19 | 2.76 | Sb 34% | 0.35 | 0.64 | 1.14 | 0.71 |
| 20 | 2.81 | K 49% | 1.11 | 1.07 | 2.50 | 1.56 |
| 21 | 2.90 | Sb 40% | 0.54 | 0.75 | 1.76 | 1.01 |
| 22 | 3.01 | Sb 48% | 0.80 | 0.53 | 1.50 | 0.95 |
| 23 | 3.17 | Sb 44% | 0.65 | 0.68 | 1.51 | 0.95 |
| 24 | 3.31 | K 56% | 0.97 | 1.11 | 1.75 | 1.28 |
| 25 | 3.36 | K 44% | 1.06 | 1.00 | 1.84 | 1.30 |
| 26 | 3.39 | Sb 55% | 0.18 | 0.16 | 0.85 | 0.39 |
| 27 | 3.43 | Sb 79% | −0.48 | −0.33 | 0.51 | −0.10 |
| 28 | 3.47 | Sb 80% | −0.43 | −0.51 | 0.32 | −0.20 |
| 29 | 3.51 | Sb 69% | 0.05 | −0.24 | 0.58 | 0.13 |
| 30 | 3.54 | Sb 68% | −0.19 | 0.05 | 0.73 | 0.20 |
| 31 | 3.55 | Sb 76% | −0.14 | −0.42 | 0.66 | 0.04 |
| 32 | 3.77 | K 46% | 1.07 | 1.15 | 2.43 | 1.55 |
| 33 | 3.79 | K 73% | 1.46 | 1.97 | 2.77 | 2.07 |
| 34 | 3.84 | K 70% | 1.53 | 1.46 | 2.77 | 1.92 |
| 35 | 3.90 | K 73% | 1.61 | 1.66 | 2.44 | 1.90 |
| 36 | 3.93 | K 74% | 1.42 | 1.63 | 2.43 | 1.83 |
| 37 | 4.00 | K 68% | 1.44 | 1.57 | 2.50 | 1.84 |
| 38 | 4.02 | K 73% | 1.56 | 1.06 | 2.43 | 1.68 |
| 39 | 4.08 | K 77% | 0.89 | 1.62 | 2.94 | 1.82 |
| 40 | 4.23 | K 80% | 1.40 | 2.08 | 2.88 | 2.12 |
| 41 | 4.36 | K 70% | 1.60 | 1.50 | 2.28 | 1.79 |
| 42 | 4.61 | K 48% | 1.15 | 1.25 | 1.77 | 1.39 |
| 43 | 4.68 | K 63% | 1.54 | 1.50 | 2.73 | 1.92 |
| 44 | 4.74 | Sb 47% | 0.99 | 0.95 | 1.24 | 1.06 |
| 45 | 4.85 | Sb 60% | 0.81 | 0.78 | 1.37 | 0.99 |
| 46 | 4.89 | K 66% | 1.49 | 1.89 | 2.72 | 2.03 |
| 47 | 4.90 | K 62% | 1.67 | 1.67 | 2.38 | 1.91 |
| 48 | 4.97 | Sb 47% | 0.80 | 0.93 | 1.73 | 1.16 |
| 49 | 5.00 | K 63% | 1.91 | 1.60 | 2.16 | 1.89 |
| 50 | 5.05 | K 35% | 0.97 | 1.15 | 1.86 | 1.32 |
| 51 | 5.08 | K 58% | 1.49 | 1.45 | 2.58 | 1.84 |
| 52 | 5.13 | K 88% | 2.11 | 1.12 | 2.05 | 1.76 |
| 53 | 5.17 | K 79% | 1.32 | 1.92 | 2.38 | 1.87 |
| 54 | 5.27 | K 40% | 1.30 | 1.04 | 1.99 | 1.44 |
| 55 | 5.45 | K 64% | 1.60 | 1.51 | 2.78 | 1.96 |
| 56 | 5.79 | O 41% | 1.22 | 0.59 | 0.87 | 0.89 |
| 57 | 5.92 | O 42% | 1.09 | 0.72 | 0.65 | 0.82 |
| 58 | 5.99 | O 49% | 0.76 | 1.13 | 0.43 | 0.77 |
| 59 | 6.02 | Sb 44% | 0.62 | 1.32 | 0.79 | 0.91 |
| 60 | 6.11 | Sb 48% | 0.68 | 1.18 | 0.65 | 0.84 |
| 61 | 6.14 | O 49% | 0.91 | 0.82 | 0.57 | 0.77 |
| 62 | 6.20 | O 48% | 1.37 | 0.52 | 0.68 | 0.86 |
| 63 | 6.25 | O 44% | 0.73 | 1.19 | 0.88 | 0.93 |
| 64 | 6.27 | O 57% | 0.95 | 0.82 | 0.81 | 0.86 |
| 65 | 6.40 | O 79% | 0.95 | 0.80 | 0.68 | 0.81 |
| 66 | 6.44 | O 74% | 0.89 | 1.08 | 0.86 | 0.94 |
| 67 | 6.49 | O 68% | 1.06 | 0.76 | 0.82 | 0.88 |
| 68 | 6.58 | O 70% | 0.90 | 1.06 | 1.13 | 1.03 |
| 69 | 6.61 | O 75% | 0.84 | 0.85 | 0.78 | 0.82 |
| 70 | 6.79 | O 81% | 0.71 | 1.09 | 0.83 | 0.88 |
| 71 | 6.91 | O 71% | 0.98 | 0.97 | 0.95 | 0.97 |
| 72 | 6.94 | O 70% | 1.07 | 0.97 | 0.98 | 1.01 |
| 73 | 7.12 | O 75% | 1.28 | 0.98 | 0.77 | 1.01 |
| 74 | 7.17 | O 77% | 0.78 | 1.32 | 0.89 | 1.00 |
| 75 | 7.38 | O 82% | 0.97 | 1.16 | 0.80 | 0.98 |
| 76 | 7.46 | O 78% | 1.24 | 0.94 | 0.59 | 0.92 |
| 77 | 7.52 | O 86% | 1.14 | 1.03 | 0.63 | 0.94 |
| 78 | 7.61 | O 82% | 1.27 | 1.01 | 0.67 | 0.98 |
| 79 | 7.77 | O 87% | 1.00 | 1.10 | 0.86 | 0.98 |
| 80 | 7.90 | O 79% | 0.95 | 0.96 | 0.98 | 0.96 |
| 81 | 7.97 | O 78% | 0.98 | 1.01 | 0.75 | 0.91 |
| 82 | 8.10 | O 81% | 0.87 | 0.91 | 0.76 | 0.85 |
| 83 | 8.23 | O 82% | 1.20 | 1.19 | 0.98 | 1.12 |
| 84 | 8.32 | Sb 48% | 1.20 | 1.14 | 0.66 | 1.00 |
| 85 | 8.39 | O 49% | 1.15 | 1.16 | 0.65 | 0.99 |
| 86 | 8.45 | O 68% | 1.23 | 1.08 | 0.67 | 0.99 |
| 87 | 8.67 | Sb 51% | 1.12 | 1.13 | 0.56 | 0.94 |
| 88 | 8.78 | O 51% | 1.09 | 1.01 | 0.47 | 0.86 |
| 89 | 9.11 | Sb 66% | 0.61 | 0.63 | 0.27 | 0.51 |
| 90 | 9.19 | Sb 65% | 0.51 | 0.57 | 0.23 | 0.44 |
| 91 | 9.24 | O 58% | 0.40 | 0.44 | 0.27 | 0.37 |
| 92 | 9.26 | O 56% | 0.51 | 0.35 | 0.25 | 0.37 |
| 93 | 9.40 | O 62% | 0.45 | 0.45 | 0.27 | 0.39 |
| 94 | 9.45 | O 66% | 0.43 | 0.45 | 0.34 | 0.40 |
| 95 | 9.47 | O 51% | 0.53 | 0.46 | 0.30 | 0.43 |
| 96 | 9.50 | Sb 60% | 0.58 | 0.60 | 0.31 | 0.50 |
| 97 | 9.53 | O 67% | 0.44 | 0.44 | 0.37 | 0.42 |
| 98 | 9.56 | O 64% | 0.46 | 0.44 | 0.33 | 0.41 |
| 99 | 9.64 | O 54% | 0.53 | 0.57 | 0.47 | 0.52 |
| 100 | 9.67 | O 61% | 0.51 | 0.51 | 0.41 | 0.48 |
| 101 | 9.73 | O 66% | 0.71 | 0.46 | 0.50 | 0.56 |
| 102 | 9.81 | O 73% | 0.47 | 0.54 | 0.55 | 0.52 |
| 103 | 9.88 | O 77% | 0.49 | 0.31 | 0.59 | 0.46 |
| 104 | 9.96 | O 75% | 0.56 | 0.71 | 0.68 | 0.65 |
| 105 | 11.40 | O 84% | 0.63 | 0.64 | 0.36 | 0.54 |
| 106 | 11.56 | O 82% | 0.59 | 0.60 | 0.40 | 0.53 |
| 107 | 11.70 | O 75% | 0.62 | 0.59 | 0.38 | 0.53 |
| 108 | 11.91 | O 74% | 0.62 | 0.57 | 0.48 | 0.55 |
| 109 | 14.37 | O 97% | 1.62 | 1.38 | 0.50 | 1.17 |
| 110 | 14.43 | O 98% | 1.59 | 1.66 | 0.28 | 1.17 |
| 111 | 14.55 | O 98% | 1.58 | 1.56 | 0.31 | 1.15 |
| 112 | 14.61 | O 99% | 1.55 | 1.68 | 0.29 | 1.17 |
| 113 | 14.88 | O 98% | 1.52 | 1.64 | 0.35 | 1.17 |
| 114 | 14.95 | O 98% | 1.44 | 1.58 | 0.36 | 1.13 |
| 115 | 15.07 | O 98% | 1.35 | 1.51 | 0.36 | 1.07 |
| 116 | 15.15 | O 99% | 1.41 | 1.54 | 0.43 | 1.13 |
| 117 | 15.42 | O 92% | 1.38 | 1.24 | 0.41 | 1.01 |
| 118 | 15.50 | O 90% | 1.30 | 1.31 | 0.53 | 1.04 |
| 119 | 15.56 | O 92% | 1.27 | 1.34 | 0.60 | 1.07 |
| 120 | 15.64 | O 93% | 1.28 | 1.19 | 0.37 | 0.95 |
| 121 | 16.02 | O 87% | 1.06 | 1.56 | 0.45 | 1.02 |
| 122 | 16.11 | O 88% | 1.31 | 1.36 | 0.50 | 1.06 |
| 123 | 16.21 | O 88% | 1.21 | 1.45 | 0.48 | 1.05 |
| 124 | 16.24 | O 91% | 1.16 | 1.27 | 0.43 | 0.95 |
| 125 | 16.26 | O 88% | 1.50 | 1.00 | 0.35 | 0.95 |
| 126 | 16.44 | O 88% | 1.30 | 1.05 | 0.41 | 0.92 |
| 127 | 16.46 | O 88% | 1.40 | 1.27 | 0.41 | 1.03 |
| 128 | 16.54 | O 88% | 1.46 | 1.20 | 0.46 | 1.04 |
| 129 | 16.61 | O 90% | 1.28 | 1.24 | 0.58 | 1.03 |
| 130 | 16.68 | O 90% | 1.45 | 1.13 | 0.56 | 1.05 |
| 131 | 16.70 | O 88% | 1.32 | 1.12 | 0.38 | 0.94 |
| 132 | 16.73 | O 87% | 1.14 | 1.34 | 0.44 | 0.97 |
| 133 | 16.84 | O 92% | 1.17 | 1.40 | 0.46 | 1.01 |
| 134 | 16.88 | O 89% | 1.05 | 1.53 | 0.35 | 0.98 |
| 135 | 16.97 | O 91% | 1.24 | 1.26 | 0.49 | 1.00 |
| 136 | 17.01 | O 88% | 1.22 | 1.28 | 0.38 | 0.96 |
| 137 | 17.03 | O 90% | 1.26 | 1.26 | 0.51 | 1.01 |
| 138 | 17.12 | O 90% | 1.33 | 1.08 | 0.49 | 0.97 |
| 139 | 17.24 | O 89% | 0.94 | 1.43 | 0.45 | 0.94 |
| 140 | 17.35 | O 88% | 1.39 | 1.01 | 0.28 | 0.89 |
| 141 | 17.55 | O 93% | 1.22 | 1.10 | 0.20 | 0.84 |
| 142 | 17.71 | O 95% | 1.14 | 1.19 | 0.20 | 0.84 |
| 143 | 17.78 | O 97% | 1.18 | 1.10 | 0.10 | 0.80 |
| 144 | 17.79 | O 97% | 1.15 | 1.17 | 0.22 | 0.84 |
| 145 | 17.90 | O 98% | 1.13 | 1.06 | 0.26 | 0.82 |
| 146 | 18.01 | O 97% | 1.13 | 1.11 | 0.15 | 0.80 |
| 147 | 18.08 | O 97% | 1.05 | 1.23 | 0.23 | 0.84 |
| 148 | 18.13 | O 93% | 1.12 | 1.04 | 0.12 | 0.76 |
| 149 | 18.27 | O 90% | 1.08 | 1.08 | 0.20 | 0.79 |
| 150 | 18.78 | O 95% | 1.10 | 1.16 | 0.27 | 0.84 |
| 151 | 18.95 | O 95% | 1.14 | 1.14 | 0.11 | 0.80 |
| 152 | 19.71 | O 94% | 0.62 | 0.70 | 0.44 | 0.59 |
| 153 | 19.75 | O 96% | 0.64 | 0.49 | 0.46 | 0.53 |
| 154 | 19.83 | O 96% | 0.50 | 0.55 | 0.47 | 0.50 |
| 155 | 19.86 | O 96% | 0.52 | 0.67 | 0.49 | 0.56 |
| 156 | 19.89 | O 96% | 0.59 | 0.59 | 0.49 | 0.55 |
| 157 | 19.95 | O 97% | 0.62 | 0.44 | 0.49 | 0.52 |
| 158 | 19.97 | O 97% | 0.63 | 0.52 | 0.47 | 0.54 |
| 159 | 20.04 | O 95% | 0.62 | 0.64 | 0.49 | 0.58 |
| 160 | 20.10 | O 97% | 0.62 | 0.62 | 0.43 | 0.56 |
| 161 | 20.14 | O 97% | 0.57 | 0.79 | 0.48 | 0.61 |
| 162 | 20.23 | O 97% | 0.66 | 0.54 | 0.54 | 0.58 |
| 163 | 20.24 | O 92% | 0.77 | 0.67 | 0.39 | 0.61 |
| 164 | 20.28 | O 97% | 0.71 | 0.45 | 0.55 | 0.57 |
| 165 | 20.29 | O 95% | 0.68 | 0.54 | 0.52 | 0.58 |
| 166 | 20.33 | O 95% | 0.69 | 0.57 | 0.46 | 0.57 |
| 167 | 20.48 | O 93% | 0.96 | 0.79 | 0.37 | 0.70 |
| 168 | 20.49 | O 95% | 0.90 | 0.80 | 0.44 | 0.71 |
| 169 | 20.54 | O 94% | 0.83 | 0.86 | 0.38 | 0.69 |
| 170 | 20.59 | O 92% | 0.85 | 0.91 | 0.37 | 0.71 |
| 171 | 20.65 | O 94% | 0.95 | 0.89 | 0.29 | 0.71 |
| 172 | 20.69 | O 95% | 0.86 | 0.81 | 0.37 | 0.68 |
| 173 | 20.70 | O 93% | 0.95 | 0.92 | 0.35 | 0.74 |
| 174 | 20.75 | O 96% | 0.94 | 0.96 | 0.38 | 0.76 |
| 175 | 20.86 | O 94% | 0.97 | 0.74 | 0.32 | 0.68 |
| 176 | 20.97 | O 95% | 1.11 | 0.94 | 0.30 | 0.78 |
| 177 | 21.63 | O 98% | 0.37 | 0.23 | 1.13 | 0.58 |
| 178 | 21.86 | O 98% | 0.24 | 0.35 | 1.17 | 0.59 |
| 179 | 22.12 | O 97% | 0.24 | 0.38 | 1.15 | 0.59 |
| 180 | 22.31 | O 97% | 0.31 | 0.44 | 1.12 | 0.62 |

Over the whole mesh, with the branches numbered by frequency at each wave vector:

| Branch | Range (THz) | Mean γ | Its standard deviation | Heat capacity at 300 K (k) | Mostly |
| --- | --- | --- | --- | --- | --- |
| 1 | 0.33i to 1.04 | 1.15 | 4.44 | 0.983 | Tl 54% |
| 2 | 0.37 to 1.26 | 0.71 | 0.34 | 0.998 | Tl 51% |
| 3 | 0.49 to 1.43 | 0.87 | 0.33 | 0.997 | Tl 50% |
| 4 | 0.96 to 1.50 | 0.86 | 0.36 | 0.996 | Tl 44% |
| 5 | 1.17 to 1.56 | 1.03 | 0.42 | 0.995 | Tl 44% |
| 6 | 1.26 to 1.62 | 1.16 | 0.37 | 0.995 | Tl 53% |
| 7 | 1.37 to 1.77 | 0.87 | 0.55 | 0.994 | Tl 40% |
| 8 | 1.60 to 1.83 | 0.77 | 0.56 | 0.994 | Tl 35% |
| 9 | 1.67 to 1.88 | 0.76 | 0.48 | 0.993 | Tl 34% |
| 10 | 1.74 to 2.00 | 0.68 | 0.37 | 0.992 | Sb 28% |
| 11 | 1.85 to 2.13 | 0.60 | 0.31 | 0.992 | Sb 32% |
| 12 | 1.92 to 2.20 | 0.71 | 0.36 | 0.991 | Sb 32% |
| 13 | 2.05 to 2.27 | 0.83 | 0.30 | 0.990 | Au 30% |
| 14 | 2.11 to 2.34 | 0.82 | 0.31 | 0.989 | Sb 32% |
| 15 | 2.19 to 2.44 | 0.74 | 0.27 | 0.989 | Sb 36% |
| 16 | 2.27 to 2.51 | 0.80 | 0.28 | 0.988 | Sb 33% |
| 17 | 2.31 to 2.55 | 0.89 | 0.32 | 0.987 | Sb 34% |
| 18 | 2.40 to 2.63 | 0.89 | 0.32 | 0.987 | Sb 34% |
| 19 | 2.51 to 2.75 | 1.00 | 0.32 | 0.986 | Sb 34% |
| 20 | 2.60 to 2.81 | 0.86 | 0.29 | 0.985 | Sb 35% |
| 21 | 2.69 to 2.92 | 1.06 | 0.35 | 0.984 | Sb 39% |
| 22 | 2.78 to 3.02 | 0.88 | 0.22 | 0.983 | Sb 43% |
| 23 | 2.85 to 3.18 | 0.84 | 0.26 | 0.981 | Sb 43% |
| 24 | 2.92 to 3.31 | 0.96 | 0.34 | 0.980 | Sb 40% |
| 25 | 3.00 to 3.34 | 0.99 | 0.33 | 0.979 | K 41% |
| 26 | 3.11 to 3.40 | 1.04 | 0.33 | 0.978 | K 42% |
| 27 | 3.19 to 3.46 | 1.14 | 0.35 | 0.977 | K 46% |
| 28 | 3.29 to 3.55 | 1.23 | 0.32 | 0.976 | K 47% |
| 29 | 3.36 to 3.60 | 1.26 | 0.30 | 0.975 | K 48% |
| 30 | 3.44 to 3.64 | 1.32 | 0.28 | 0.974 | K 48% |
| 31 | 3.54 to 3.76 | 1.43 | 0.30 | 0.972 | K 54% |
| 32 | 3.65 to 3.80 | 1.48 | 0.15 | 0.971 | K 56% |
| 33 | 3.71 to 3.91 | 1.44 | 0.16 | 0.970 | K 54% |
| 34 | 3.76 to 3.95 | 1.41 | 0.16 | 0.969 | K 54% |
| 35 | 3.81 to 4.02 | 1.39 | 0.18 | 0.968 | K 53% |
| 36 | 3.90 to 4.09 | 1.39 | 0.20 | 0.967 | K 51% |
| 37 | 3.97 to 4.19 | 1.40 | 0.19 | 0.965 | K 51% |
| 38 | 4.03 to 4.27 | 1.55 | 0.32 | 0.964 | K 55% |
| 39 | 4.07 to 4.32 | 1.60 | 0.32 | 0.962 | K 56% |
| 40 | 4.25 to 4.40 | 1.53 | 0.32 | 0.961 | K 53% |
| 41 | 4.32 to 4.51 | 1.43 | 0.27 | 0.959 | K 49% |
| 42 | 4.38 to 4.61 | 1.34 | 0.18 | 0.958 | K 46% |
| 43 | 4.46 to 4.70 | 1.52 | 0.28 | 0.956 | K 51% |
| 44 | 4.56 to 4.83 | 1.45 | 0.22 | 0.955 | K 48% |
| 45 | 4.65 to 4.87 | 1.66 | 0.27 | 0.953 | K 57% |
| 46 | 4.73 to 4.90 | 1.74 | 0.19 | 0.952 | K 59% |
| 47 | 4.76 to 4.93 | 1.70 | 0.18 | 0.951 | K 59% |
| 48 | 4.82 to 4.99 | 1.73 | 0.16 | 0.950 | K 61% |
| 49 | 4.89 to 5.03 | 1.70 | 0.17 | 0.949 | K 60% |
| 50 | 4.99 to 5.08 | 1.72 | 0.16 | 0.948 | K 61% |
| 51 | 5.05 to 5.16 | 1.65 | 0.15 | 0.946 | K 57% |
| 52 | 5.12 to 5.21 | 1.65 | 0.14 | 0.945 | K 61% |
| 53 | 5.17 to 5.26 | 1.58 | 0.16 | 0.944 | K 61% |
| 54 | 5.21 to 5.33 | 1.50 | 0.17 | 0.943 | K 56% |
| 55 | 5.27 to 5.79 | 1.52 | 0.22 | 0.941 | K 50% |
| 56 | 5.30 to 5.90 | 1.31 | 0.23 | 0.938 | K 40% |
| 57 | 5.37 to 5.94 | 1.22 | 0.16 | 0.936 | Sb 34% |
| 58 | 5.46 to 6.00 | 1.04 | 0.22 | 0.933 | Sb 44% |
| 59 | 5.52 to 6.06 | 1.02 | 0.21 | 0.930 | Sb 44% |
| 60 | 5.99 to 6.15 | 1.10 | 0.17 | 0.925 | K 44% |
| 61 | 6.16 to 6.32 | 0.84 | 0.05 | 0.920 | O 71% |
| 62 | 6.20 to 6.39 | 0.83 | 0.04 | 0.918 | O 74% |
| 63 | 6.25 to 6.46 | 0.84 | 0.07 | 0.917 | O 75% |
| 64 | 6.31 to 6.52 | 0.85 | 0.05 | 0.916 | O 79% |
| 65 | 6.40 to 6.58 | 0.84 | 0.04 | 0.914 | O 77% |
| 66 | 6.46 to 6.64 | 0.83 | 0.05 | 0.912 | O 77% |
| 67 | 6.50 to 6.73 | 0.89 | 0.05 | 0.911 | O 74% |
| 68 | 6.57 to 6.88 | 0.90 | 0.04 | 0.908 | O 75% |
| 69 | 6.62 to 7.03 | 0.89 | 0.05 | 0.904 | O 72% |
| 70 | 6.76 to 7.06 | 0.90 | 0.04 | 0.902 | O 73% |
| 71 | 6.90 to 7.19 | 0.91 | 0.06 | 0.900 | O 72% |
| 72 | 6.93 to 7.30 | 0.94 | 0.05 | 0.898 | O 71% |
| 73 | 7.09 to 7.38 | 0.93 | 0.05 | 0.896 | O 71% |
| 74 | 7.17 to 7.50 | 0.93 | 0.07 | 0.894 | O 70% |
| 75 | 7.31 to 7.64 | 0.92 | 0.05 | 0.891 | O 69% |
| 76 | 7.37 to 7.67 | 0.89 | 0.05 | 0.888 | O 70% |
| 77 | 7.47 to 7.77 | 0.92 | 0.06 | 0.886 | O 75% |
| 78 | 7.54 to 7.86 | 0.90 | 0.06 | 0.883 | O 70% |
| 79 | 7.67 to 7.91 | 0.93 | 0.07 | 0.881 | O 72% |
| 80 | 7.82 to 7.98 | 0.91 | 0.08 | 0.877 | O 72% |
| 81 | 7.92 to 8.05 | 0.89 | 0.06 | 0.875 | O 72% |
| 82 | 8.05 to 8.13 | 0.85 | 0.03 | 0.871 | O 75% |
| 83 | 8.12 to 8.29 | 0.94 | 0.08 | 0.869 | O 73% |
| 84 | 8.16 to 8.32 | 0.92 | 0.05 | 0.867 | O 67% |
| 85 | 8.20 to 8.38 | 0.89 | 0.05 | 0.866 | O 69% |
| 86 | 8.25 to 8.45 | 0.86 | 0.08 | 0.864 | O 69% |
| 87 | 8.28 to 8.66 | 0.81 | 0.06 | 0.861 | O 62% |
| 88 | 8.32 to 8.78 | 0.77 | 0.05 | 0.859 | O 62% |
| 89 | 8.36 to 9.11 | 0.62 | 0.10 | 0.855 | O 54% |
| 90 | 8.41 to 9.18 | 0.59 | 0.09 | 0.853 | O 52% |
| 91 | 8.52 to 9.23 | 0.63 | 0.11 | 0.851 | O 55% |
| 92 | 8.60 to 9.32 | 0.61 | 0.10 | 0.849 | O 53% |
| 93 | 8.71 to 9.35 | 0.57 | 0.05 | 0.843 | Sb 51% |
| 94 | 8.77 to 9.39 | 0.57 | 0.05 | 0.841 | Sb 53% |
| 95 | 8.82 to 9.42 | 0.58 | 0.05 | 0.838 | Sb 58% |
| 96 | 8.92 to 9.48 | 0.58 | 0.05 | 0.836 | Sb 61% |
| 97 | 9.59 to 10.19 | 0.42 | 0.03 | 0.815 | O 59% |
| 98 | 9.62 to 10.29 | 0.41 | 0.03 | 0.812 | O 62% |
| 99 | 9.69 to 10.35 | 0.42 | 0.03 | 0.808 | O 61% |
| 100 | 9.72 to 10.46 | 0.45 | 0.03 | 0.806 | O 62% |
| 101 | 9.82 to 10.57 | 0.41 | 0.04 | 0.801 | O 59% |
| 102 | 9.86 to 10.68 | 0.42 | 0.03 | 0.798 | O 60% |
| 103 | 9.92 to 11.04 | 0.49 | 0.02 | 0.788 | O 79% |
| 104 | 10.09 to 11.13 | 0.52 | 0.03 | 0.780 | O 85% |
| 105 | 11.14 to 11.40 | 0.53 | 0.01 | 0.768 | O 84% |
| 106 | 11.26 to 11.55 | 0.55 | 0.02 | 0.763 | O 82% |
| 107 | 11.44 to 11.71 | 0.56 | 0.02 | 0.758 | O 78% |
| 108 | 11.58 to 11.90 | 0.59 | 0.02 | 0.752 | O 77% |
| 109 | 14.38 to 14.62 | 1.17 | 0.01 | 0.649 | O 97% |
| 110 | 14.45 to 14.75 | 1.16 | 0.01 | 0.646 | O 97% |
| 111 | 14.56 to 14.92 | 1.15 | 0.02 | 0.642 | O 98% |
| 112 | 14.62 to 14.96 | 1.14 | 0.02 | 0.639 | O 98% |
| 113 | 14.89 to 15.03 | 1.14 | 0.03 | 0.633 | O 98% |
| 114 | 14.95 to 15.09 | 1.14 | 0.02 | 0.631 | O 98% |
| 115 | 15.07 to 15.56 | 1.09 | 0.03 | 0.621 | O 95% |
| 116 | 15.14 to 15.59 | 1.12 | 0.04 | 0.618 | O 96% |
| 117 | 15.40 to 15.69 | 1.05 | 0.04 | 0.611 | O 92% |
| 118 | 15.51 to 15.74 | 1.03 | 0.05 | 0.608 | O 91% |
| 119 | 15.63 to 15.84 | 1.01 | 0.05 | 0.604 | O 92% |
| 120 | 15.66 to 15.96 | 1.01 | 0.03 | 0.601 | O 91% |
| 121 | 15.88 to 16.05 | 1.01 | 0.04 | 0.597 | O 91% |
| 122 | 15.96 to 16.11 | 1.00 | 0.04 | 0.594 | O 91% |
| 123 | 16.02 to 16.20 | 1.01 | 0.04 | 0.592 | O 92% |
| 124 | 16.08 to 16.24 | 0.97 | 0.03 | 0.589 | O 92% |
| 125 | 16.14 to 16.35 | 0.97 | 0.03 | 0.587 | O 91% |
| 126 | 16.21 to 16.44 | 0.97 | 0.02 | 0.584 | O 91% |
| 127 | 16.28 to 16.49 | 0.98 | 0.03 | 0.581 | O 90% |
| 128 | 16.38 to 16.57 | 0.98 | 0.03 | 0.578 | O 91% |
| 129 | 16.44 to 16.64 | 0.99 | 0.04 | 0.576 | O 91% |
| 130 | 16.51 to 16.70 | 0.99 | 0.03 | 0.573 | O 90% |
| 131 | 16.59 to 16.74 | 1.00 | 0.03 | 0.571 | O 90% |
| 132 | 16.71 to 16.80 | 0.99 | 0.03 | 0.568 | O 90% |
| 133 | 16.74 to 16.89 | 1.00 | 0.03 | 0.565 | O 91% |
| 134 | 16.85 to 16.97 | 0.96 | 0.02 | 0.562 | O 90% |
| 135 | 16.92 to 17.05 | 0.96 | 0.03 | 0.559 | O 90% |
| 136 | 17.00 to 17.11 | 0.98 | 0.02 | 0.557 | O 90% |
| 137 | 17.05 to 17.17 | 0.98 | 0.02 | 0.554 | O 90% |
| 138 | 17.13 to 17.30 | 0.93 | 0.03 | 0.551 | O 89% |
| 139 | 17.22 to 17.50 | 0.87 | 0.03 | 0.545 | O 89% |
| 140 | 17.36 to 17.67 | 0.84 | 0.04 | 0.540 | O 90% |
| 141 | 17.54 to 17.79 | 0.81 | 0.03 | 0.535 | O 91% |
| 142 | 17.67 to 18.09 | 0.81 | 0.02 | 0.528 | O 93% |
| 143 | 17.76 to 18.14 | 0.81 | 0.02 | 0.524 | O 92% |
| 144 | 17.83 to 18.32 | 0.80 | 0.02 | 0.519 | O 92% |
| 145 | 17.93 to 18.40 | 0.80 | 0.02 | 0.516 | O 93% |
| 146 | 18.01 to 18.52 | 0.81 | 0.03 | 0.512 | O 94% |
| 147 | 18.09 to 18.58 | 0.81 | 0.02 | 0.508 | O 95% |
| 148 | 18.19 to 18.66 | 0.82 | 0.02 | 0.505 | O 94% |
| 149 | 18.46 to 18.80 | 0.84 | 0.03 | 0.498 | O 94% |
| 150 | 18.78 to 18.96 | 0.79 | 0.02 | 0.492 | O 93% |
| 151 | 18.95 to 19.69 | 0.68 | 0.05 | 0.476 | O 90% |
| 152 | 19.26 to 19.75 | 0.64 | 0.04 | 0.470 | O 91% |
| 153 | 19.55 to 19.83 | 0.60 | 0.03 | 0.464 | O 93% |
| 154 | 19.66 to 19.85 | 0.58 | 0.03 | 0.461 | O 94% |
| 155 | 19.77 to 19.90 | 0.57 | 0.02 | 0.459 | O 95% |
| 156 | 19.86 to 19.95 | 0.55 | 0.01 | 0.457 | O 97% |
| 157 | 19.92 to 19.99 | 0.55 | 0.02 | 0.455 | O 96% |
| 158 | 19.96 to 20.03 | 0.54 | 0.02 | 0.454 | O 96% |
| 159 | 20.01 to 20.09 | 0.56 | 0.02 | 0.452 | O 96% |
| 160 | 20.07 to 20.13 | 0.57 | 0.02 | 0.450 | O 96% |
| 161 | 20.12 to 20.20 | 0.59 | 0.02 | 0.449 | O 96% |
| 162 | 20.16 to 20.26 | 0.58 | 0.02 | 0.447 | O 96% |
| 163 | 20.20 to 20.29 | 0.59 | 0.01 | 0.446 | O 96% |
| 164 | 20.23 to 20.30 | 0.58 | 0.01 | 0.445 | O 96% |
| 165 | 20.28 to 20.34 | 0.59 | 0.02 | 0.444 | O 96% |
| 166 | 20.32 to 20.41 | 0.60 | 0.03 | 0.442 | O 96% |
| 167 | 20.36 to 20.46 | 0.64 | 0.03 | 0.440 | O 95% |
| 168 | 20.42 to 20.55 | 0.66 | 0.02 | 0.438 | O 94% |
| 169 | 20.48 to 20.64 | 0.67 | 0.02 | 0.436 | O 94% |
| 170 | 20.55 to 20.68 | 0.70 | 0.02 | 0.434 | O 94% |
| 171 | 20.63 to 20.73 | 0.74 | 0.02 | 0.431 | O 95% |
| 172 | 20.67 to 20.77 | 0.74 | 0.02 | 0.430 | O 94% |
| 173 | 20.70 to 20.83 | 0.74 | 0.02 | 0.428 | O 94% |
| 174 | 20.75 to 20.91 | 0.73 | 0.03 | 0.426 | O 94% |
| 175 | 20.84 to 20.99 | 0.72 | 0.02 | 0.424 | O 94% |
| 176 | 20.96 to 21.36 | 0.75 | 0.02 | 0.421 | O 94% |
| 177 | 21.63 to 21.67 | 0.58 | 0.00 | 0.401 | O 98% |
| 178 | 21.86 to 21.93 | 0.59 | 0.00 | 0.393 | O 98% |
| 179 | 22.09 to 22.30 | 0.59 | 0.01 | 0.385 | O 97% |
| 180 | 22.21 to 22.58 | 0.60 | 0.01 | 0.381 | O 97% |

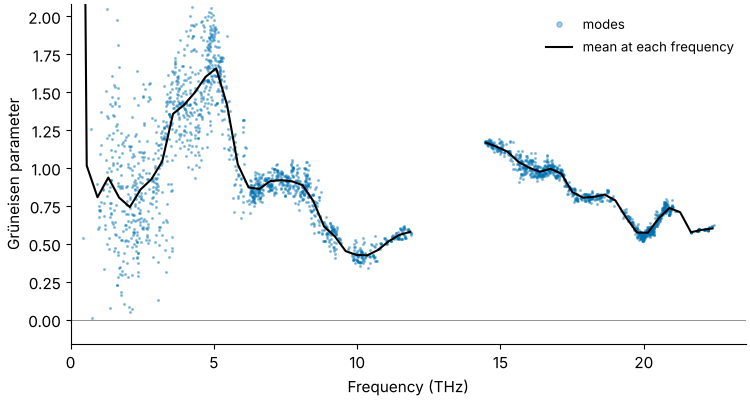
The volume Grüneisen parameters of 2,500 modes of ordering F1-14 picked at random from the mesh, of which 3 lie outside the plot. A positive one softens as the crystal swells. Modes with a negative one hold 0.3% of the heat capacity at 300 K.

#### Expansion to first order

Warming at a fixed cell builds up a thermal pressure, positive in compression, whose slope with temperature is Σ c·γᵢ/V over the modes, where c is a mode's heat capacity. Letting the cell yield turns that into α = S·Σ c·γ/V. At 300 K, Cv = 2.2758 k per atom and V = 15.306 Å³ per atom, so Cv/V = 2.0528 MPa/K.

| Direction | γ, weighted by heat capacity | Thermal pressure's slope (MPa/K) | α (10⁻⁶/K) |
| --- | --- | --- | --- |
| xx | 0.934 | 1.917 | 5.18 |
| yy | 0.946 | 1.943 | 6.42 |
| zz | 1.016 | 2.086 | 14.13 |
| yz | −0.013 | −0.027 | −2.78 |
| xz | −0.009 | −0.019 | −2.27 |
| xy | −0.014 | −0.028 | −0.11 |

The first three add up to a volume coefficient of 25.7×10⁻⁶/K, and the shears are engineering strains. The tensor's principal values are 5.0, 6.2, 14.5×10⁻⁶/K. Zero-point motion alone swells the static cell by 0.69% in volume. The heat capacity at constant pressure adds T·V·α·C·α, which is 0.0173 k per atom at 300 K.

| T (K) | γ = αBV/Cv | α along a (10⁻⁶/K) | along b | along c | α volume | Volume over the static one (%) | Cp (J/(K mol of atoms)) |
| --- | --- | --- | --- | --- | --- | --- | --- |
| 30 | 1.115 | 0.04 | 0.44 | 2.05 | 2.74 | 0.691 | 1.776 |
| 40 | 1.162 | 0.21 | 0.70 | 3.33 | 4.61 | 0.695 | 2.861 |
| 50 | 1.194 | 0.42 | 1.00 | 4.61 | 6.55 | 0.700 | 3.958 |
| 75 | 1.199 | 1.04 | 1.76 | 7.20 | 10.83 | 0.722 | 6.522 |
| 100 | 1.164 | 1.65 | 2.44 | 8.93 | 14.03 | 0.754 | 8.707 |
| 125 | 1.125 | 2.23 | 3.06 | 10.08 | 16.49 | 0.792 | 10.593 |
| 150 | 1.091 | 2.79 | 3.64 | 10.90 | 18.50 | 0.836 | 12.276 |
| 200 | 1.038 | 3.79 | 4.66 | 12.00 | 21.69 | 0.937 | 15.143 |
| 250 | 1.003 | 4.58 | 5.46 | 12.72 | 24.02 | 1.051 | 17.379 |
| 300 | 0.981 | 5.18 | 6.06 | 13.21 | 25.73 | 1.176 | 19.066 |
| 350 | 0.966 | 5.63 | 6.51 | 13.56 | 26.97 | 1.308 | 20.329 |
| 400 | 0.955 | 5.96 | 6.84 | 13.82 | 27.89 | 1.445 | 21.282 |
| 450 | 0.948 | 6.21 | 7.08 | 14.01 | 28.59 | 1.586 | 22.012 |
| 500 | 0.943 | 6.40 | 7.28 | 14.15 | 29.11 | 1.731 | 22.581 |
| 600 | 0.935 | 6.66 | 7.54 | 14.36 | 29.85 | 2.026 | 23.401 |
| 700 | 0.931 | 6.83 | 7.71 | 14.49 | 30.32 | 2.327 | 23.955 |
| 800 | 0.928 | 6.95 | 7.82 | 14.57 | 30.64 | 2.632 | 24.355 |
| 900 | 0.926 | 7.03 | 7.91 | 14.63 | 30.86 | 2.939 | 24.658 |
| 1000 | 0.924 | 7.09 | 7.96 | 14.68 | 31.02 | 3.249 | 24.900 |

Under 30 K the mesh is too coarse for the few modes that count.

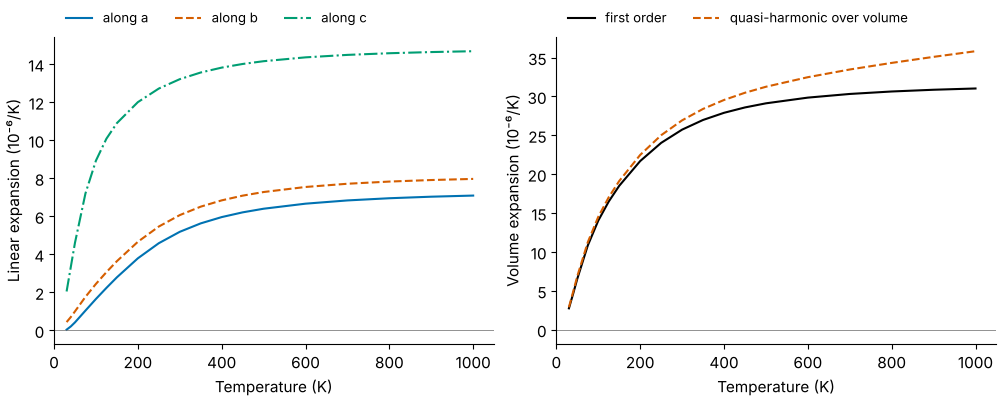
The coefficients of thermal expansion of ordering F1-14, along the conventional cell's axes to first order (left) and of its volume (right). The quasi-harmonic curve ends where its least free energy leaves the volumes in the fit, or at 1,000 K.

#### The quasi-harmonic approximation over volume

At each of these volumes the cell's shape and the atoms were relaxed in the static potential, and the phonons were calculated again. Energies are in meV per atom, the static one being measured from the static minimum.

| Change (%) | Volume (Å³/atom) | Static energy | Static pressure (GPa) | Lowest mode (THz) | Mean (THz) | Phonons' free energy at 0 K | 300 K | 600 K | 900 K | In the fit |
| --- | --- | --- | --- | --- | --- | --- | --- | --- | --- | --- |
| −3.5 | 14.770 | 4.96 | 3.081 | 0.25i | 11.032 | 68.44 | 37.16 | −52.44 | −178.63 | yes |
| −2.0 | 15.000 | 1.56 | 1.675 | 0.29i | 10.898 | 67.60 | 35.80 | −54.75 | −181.98 | yes |
| −1.0 | 15.153 | 0.38 | 0.810 | 0.31i | 10.811 | 67.07 | 34.92 | −56.27 | −184.17 | yes |
| 0.0 | 15.306 | 0.00 | 0.000 | 0.33i | 10.727 | 66.55 | 34.04 | −57.78 | −186.36 | yes |
| 1.0 | 15.459 | 0.36 | −0.756 | 0.37i | 10.646 | 66.04 | 33.18 | −59.25 | −188.49 | yes |
| 2.0 | 15.612 | 1.43 | −1.458 | 0.38i | 10.567 | 65.55 | 32.32 | −60.74 | −190.66 | yes |
| 3.5 | 15.842 | 4.21 | −2.408 | 0.41i | 10.453 | 64.85 | 31.04 | −62.97 | −193.91 | yes |
| 5.0 | 16.071 | 8.27 | −3.228 | 0.45i | 10.350 | 64.21 | 29.84 | −65.09 | −197.00 | yes |
| 7.0 | 16.377 | 15.30 | −4.084 | 0.49i | 10.233 | 63.48 | 28.38 | −67.68 | −200.79 | yes |
| 9.5 | 16.760 | 25.74 | −4.473 | 0.57i | 10.165 | 63.06 | 27.40 | −69.44 | −203.32 | no |

Modes that are imaginary or under 0.1 THz are left out of the sums, and take their entropy with them. So the fit uses the longest run of volumes round the static one in which a real lowest mode keeps a third of its frequency, the share that is left out changes by under 0.05%, the cell relaxed, and the results lie on smooth curves.

The static energy is fitted by a third-order Birch–Murnaghan curve, which gives the calculated pressures within 0.08 GPa, and the phonons' free energy by a parabola, which misses it at 300 K by at most 0.042 meV per atom. Their sum F is least at the equilibrium volume. There B = V·∂²F/∂V², α = (∂s/∂V)/B with s the entropy, and Cp = Cv + T·V·B·α².

| T (K) | Volume (Å³/atom) | B (GPa) | α volume (10⁻⁶/K) | The same to first order | Cp (J/(K mol of atoms)) |
| --- | --- | --- | --- | --- | --- |
| 0 | 15.4082 | 76.6 | 0.0 | 0.0 | 0.000 |
| 50 | 15.4102 | 76.4 | 6.9 | 6.5 | 4.007 |
| 75 | 15.4134 | 76.2 | 11.2 | 10.8 | 6.579 |
| 100 | 15.4187 | 76.0 | 14.5 | 14.0 | 8.766 |
| 125 | 15.4247 | 75.7 | 17.0 | 16.5 | 10.655 |
| 150 | 15.4315 | 75.5 | 19.1 | 18.5 | 12.342 |
| 200 | 15.4476 | 74.9 | 22.5 | 21.7 | 15.217 |
| 250 | 15.4661 | 74.2 | 25.0 | 24.0 | 17.457 |
| 300 | 15.4862 | 73.6 | 26.9 | 25.7 | 19.144 |
| 350 | 15.5079 | 72.9 | 28.4 | 27.0 | 20.406 |
| 400 | 15.5304 | 72.3 | 29.5 | 27.9 | 21.358 |
| 450 | 15.5537 | 71.6 | 30.5 | 28.6 | 22.087 |
| 500 | 15.5778 | 70.9 | 31.2 | 29.1 | 22.657 |
| 600 | 15.6272 | 69.6 | 32.5 | 29.8 | 23.479 |
| 700 | 15.6790 | 68.2 | 33.5 | 30.3 | 24.039 |
| 800 | 15.7321 | 66.9 | 34.3 | 30.6 | 24.448 |
| 900 | 15.7871 | 65.5 | 35.1 | 30.9 | 24.764 |
| 1000 | 15.8430 | 64.2 | 35.8 | 31.0 | 25.022 |

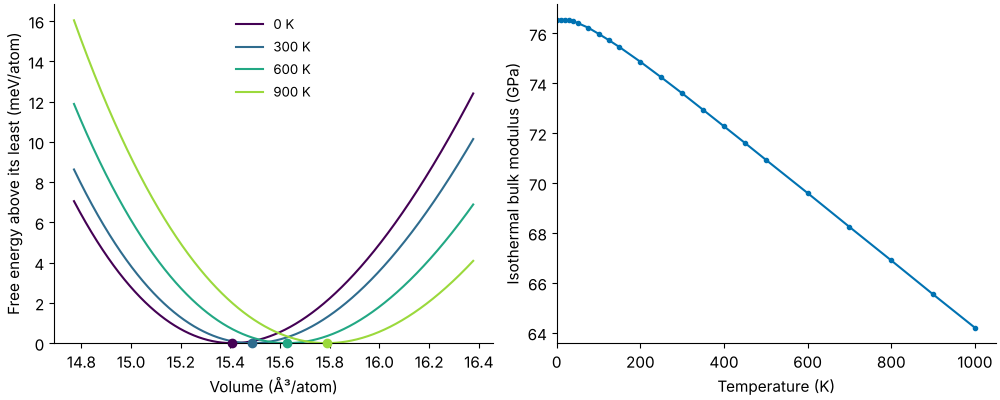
The fitted quasi-harmonic free energy of ordering F1-14 against volume, each curve measured from its own lowest value, with a dot on each minimum that lies inside the range (left). The bulk modulus is the curvature at the minimum (right).

#### Error bars

The first-order calculation was repeated with a supercell of 1080 atoms, a mesh of 6×6×4 and strains of ±1.0%. Its lowest mode is 0.12 THz. At 300 K the two runs give the following.

| Run | α along a (10⁻⁶/K) | along b | along c | α volume | γ = αBV/Cv | Static B (GPa) | Cp (J/(K mol of atoms)) | Entropy (J/(K mol of atoms)) |
| --- | --- | --- | --- | --- | --- | --- | --- | --- |
| Main | 5.18 | 6.06 | 13.21 | 25.73 | 0.98 | 78.24 | 19.07 | 21.55 |
| Repeated | 5.32 | 5.78 | 13.00 | 25.73 | 0.98 | 78.20 | 19.07 | 21.56 |

The fit over volume was repeated without an outer volume.

| Fit | B (GPa) | α volume (10⁻⁶/K) |
| --- | --- | --- |
| All volumes | 73.60 | 26.92 |
| Without the smallest | 74.41 | 26.74 |
| Without the largest | 73.41 | 27.19 |

The potential was tested against r²SCAN+rVV10 in a cell of 60 atoms of ordering F1-14, at rest and with every atom moved at random by about 0.06 Å along each axis, one way and then the opposite way. The part of the forces that changes sign is harmonic, and the part that keeps its sign is anharmonic.

| Part | DFT's rms force (eV/Å) | The potential's over DFT's, by least squares | Rms miss |
| --- | --- | --- | --- |
| Harmonic | 1.4332 | 0.99 | 3% |
| Anharmonic | 0.3963 | 0.99 | 2% |

Scaling each set of constants to match DFT gives a further row. The expansion goes as the cubic constants over the square of the harmonic ones, γ as their plain ratio, B as the harmonic ones, and the entropy as −1.5R times their logarithm.

| Value | Source | Arithmetic | Change |
| --- | --- | --- | --- |
| Volume expansion, first order (10⁻⁶/K) | supercell, mesh and strain | 25.73 − 25.73 | 0.00 |
| Volume expansion, first order (10⁻⁶/K) | the two theories | 26.92 − 25.73 | 1.19 |
| Volume expansion, first order (10⁻⁶/K) | the potential against DFT | 25.73 × (0.99²/0.99 − 1) | −0.26 |
| Volume expansion, quasi-harmonic over volume (10⁻⁶/K) | the two theories | 25.73 − 26.92 | −1.19 |
| Volume expansion, quasi-harmonic over volume (10⁻⁶/K) | the fit's range | 27.19 − 26.92 | 0.27 |
| Volume expansion, quasi-harmonic over volume (10⁻⁶/K) | the potential against DFT | 26.92 × (0.99²/0.99 − 1) | −0.27 |
| Grüneisen parameter, αBV/Cv | supercell, mesh and strain | 0.98 − 0.98 | 0.00 |
| Grüneisen parameter, αBV/Cv | the two theories | 1.19 × 0.0381, which is BV/Cv in 10⁶ K | 0.05 |
| Grüneisen parameter, αBV/Cv | the potential against DFT | 0.98 × (0.99/0.99 − 1) | 0.00 |
| Cp (J/(K mol of atoms)) | supercell, mesh and strain | 19.07 − 19.07 | 0.00 |
| Cp (J/(K mol of atoms)) | the expansion's bar | 2 × 1.22/25.73 × 0.14, which is Cp − Cv | 0.01 |
| Vibrational entropy (J/(K mol of atoms)) | supercell, mesh and strain | 21.56 − 21.55 | 0.01 |
| Vibrational entropy (J/(K mol of atoms)) | the potential against DFT | 1.5R × ln 0.99 | −0.13 |
| Static bulk modulus (GPa) | supercell, mesh and strain | 78.20 − 78.24 | −0.04 |
| Static bulk modulus (GPa) | the potential against DFT | 78.24 × (1/0.99 − 1) | 0.79 |
| Bulk modulus, quasi-harmonic over volume (GPa) | the fit's range | 74.41 − 73.60 | 0.81 |
| Bulk modulus, quasi-harmonic over volume (GPa) | the potential against DFT | 73.60 × (1/0.99 − 1) | 0.74 |

A value's bar is the root of the sum of the squares of its changes, and at least one in the last place that is printed.

### Ordering F1-3

The ordering (P1, 60 atoms) was taken from DFT and relaxed again in the learned potential, since phonons need a structure at rest in the forces that are used. Its volume went from 15.497 to 15.292 Å³ per atom, a change of −1.3%, and the furthest that an atom moved within the cell was 0.020 Å. The conventional cell is then a = 9.232, b = 9.264 and c = 12.689 Å, with α = 83.1°, β = 77.2° and γ = 60.1°.

The force constants come from moving each of the 60 atoms of the primitive cell by ±0.02 Å along three axes, in a supercell of 2940 atoms whose shortest repeat is 36.7 Å. On a mesh of 8×8×4 wave vectors, which avoids Γ, the frequencies reach 22.53 THz and average 10.74 THz. As interpolated, the lowest is imaginary, at 0.33i THz, and the 0.02% of the modes that are imaginary or under 0.1 THz are left out of every sum.

The softest interpolated modes were calculated again in supercells that hold their wave vectors, which are given in the conventional cell's reciprocal axes.

| q | Atoms in the supercell | Lowest mode as interpolated (THz) | Calculated directly (THz) |
| --- | --- | --- | --- |
| (−1/11, 1/11, 1/11) | 660 | 0.40i | 0.53 |
| (0, 0, 1/2) | 120 | 0.75i | 0.68 |

The mesh's modes are spread as follows, per atom of the crystal. Each mode is divided among the elements by their shares of its kinetic energy.

| Frequency (THz) | All | O | K | Sb | Au | Tl |
| --- | --- | --- | --- | --- | --- | --- |
| 0.00 to 0.75 | 0.0044 | 0.0008 | 0.0004 | 0.0020 | 0.0005 | 0.0007 |
| 0.75 to 1.50 | 0.0767 | 0.0064 | 0.0059 | 0.0159 | 0.0082 | 0.0403 |
| 1.50 to 2.25 | 0.1553 | 0.0168 | 0.0154 | 0.0406 | 0.0412 | 0.0414 |
| 2.25 to 3.00 | 0.1543 | 0.0218 | 0.0387 | 0.0567 | 0.0230 | 0.0142 |
| 3.00 to 3.76 | 0.1464 | 0.0194 | 0.0650 | 0.0540 | 0.0061 | 0.0017 |
| 3.76 to 4.51 | 0.1522 | 0.0179 | 0.0797 | 0.0493 | 0.0046 | 0.0007 |
| 4.51 to 5.26 | 0.1846 | 0.0246 | 0.1021 | 0.0502 | 0.0075 | 0.0002 |
| 5.26 to 6.01 | 0.1074 | 0.0235 | 0.0473 | 0.0327 | 0.0037 | 0.0002 |
| 6.01 to 6.76 | 0.1409 | 0.0973 | 0.0183 | 0.0247 | 0.0004 | 0.0001 |
| 6.76 to 7.51 | 0.1264 | 0.0892 | 0.0092 | 0.0276 | 0.0004 | 0.0001 |
| 7.51 to 8.26 | 0.1510 | 0.1097 | 0.0089 | 0.0311 | 0.0013 | 0.0001 |
| 8.26 to 9.01 | 0.1374 | 0.0814 | 0.0057 | 0.0494 | 0.0008 | 0.0001 |
| 9.01 to 9.77 | 0.0673 | 0.0289 | 0.0010 | 0.0373 | 0.0001 | 0.0000 |
| 9.77 to 10.52 | 0.0898 | 0.0561 | 0.0006 | 0.0329 | 0.0003 | 0.0000 |
| 10.52 to 11.27 | 0.0443 | 0.0342 | 0.0003 | 0.0097 | 0.0001 | 0.0000 |
| 11.27 to 12.02 | 0.0609 | 0.0489 | 0.0003 | 0.0112 | 0.0004 | 0.0000 |
| 14.27 to 15.02 | 0.0826 | 0.0806 | 0.0000 | 0.0018 | 0.0001 | 0.0000 |
| 15.02 to 15.78 | 0.0858 | 0.0810 | 0.0001 | 0.0047 | 0.0001 | 0.0000 |
| 15.78 to 16.53 | 0.1743 | 0.1588 | 0.0002 | 0.0151 | 0.0002 | 0.0000 |
| 16.53 to 17.28 | 0.1555 | 0.1400 | 0.0001 | 0.0152 | 0.0001 | 0.0000 |
| 17.28 to 18.03 | 0.0826 | 0.0756 | 0.0000 | 0.0069 | 0.0001 | 0.0000 |
| 18.03 to 18.78 | 0.0996 | 0.0933 | 0.0000 | 0.0063 | 0.0000 | 0.0000 |
| 18.78 to 19.53 | 0.0428 | 0.0393 | 0.0000 | 0.0035 | 0.0000 | 0.0000 |
| 19.53 to 20.28 | 0.2021 | 0.1930 | 0.0003 | 0.0088 | 0.0000 | 0.0000 |
| 20.28 to 21.03 | 0.2055 | 0.1942 | 0.0003 | 0.0109 | 0.0000 | 0.0000 |
| 21.03 to 21.78 | 0.0193 | 0.0187 | 0.0000 | 0.0005 | 0.0001 | 0.0000 |
| 21.78 to 22.54 | 0.0500 | 0.0487 | 0.0000 | 0.0007 | 0.0006 | 0.0000 |

#### Heat capacity and entropy

With x = hν/kT, a mode adds k·x²eˣ/(eˣ − 1)² to the heat capacity, k[x/(eˣ − 1) − ln(1 − e⁻ˣ)] to the entropy, and hν/2 + kT ln(1 − e⁻ˣ) to the free energy. These are averaged over the mesh, and given per atom. The mean square frequency is 159.62 THz², which corresponds to a Debye temperature of (h/k)·√(5⟨ν²⟩/3) = 783 K.

| T (K) | Free energy (meV) | Energy (meV) | Entropy (k) | Cv (k) | Cv (J/(g K)) |
| --- | --- | --- | --- | --- | --- |
| 0 | 66.62 | 66.62 | 0.0000 | 0.0000 | 0.0000 |
| 30 | 66.55 | 66.80 | 0.0942 | 0.2147 | 0.0340 |
| 40 | 66.44 | 67.04 | 0.1737 | 0.3448 | 0.0546 |
| 50 | 66.25 | 67.39 | 0.2647 | 0.4756 | 0.0753 |
| 75 | 65.41 | 68.75 | 0.5167 | 0.7812 | 0.1236 |
| 100 | 64.02 | 70.72 | 0.7782 | 1.0423 | 0.1649 |
| 125 | 62.06 | 73.22 | 1.0356 | 1.2679 | 0.2006 |
| 150 | 59.56 | 76.17 | 1.2849 | 1.4691 | 0.2325 |
| 200 | 53.00 | 83.26 | 1.7562 | 1.8109 | 0.2866 |
| 250 | 44.48 | 91.66 | 2.1901 | 2.0759 | 0.3285 |
| 300 | 34.18 | 101.06 | 2.5870 | 2.2744 | 0.3599 |
| 350 | 22.24 | 111.19 | 2.9493 | 2.4217 | 0.3832 |
| 400 | 8.81 | 121.87 | 3.2802 | 2.5316 | 0.4006 |
| 450 | −5.99 | 132.97 | 3.5834 | 2.6147 | 0.4137 |
| 500 | −22.04 | 144.38 | 3.8623 | 2.6784 | 0.4238 |
| 600 | −57.51 | 167.87 | 4.3591 | 2.7675 | 0.4379 |
| 700 | −96.98 | 191.98 | 4.7903 | 2.8248 | 0.4470 |
| 800 | −139.93 | 216.50 | 5.1702 | 2.8635 | 0.4531 |
| 900 | −185.97 | 241.30 | 5.5092 | 2.8908 | 0.4575 |
| 1000 | −234.78 | 266.30 | 5.8148 | 2.9108 | 0.4606 |

#### Stiffness

The cell was strained by ±0.6% in each of the six Voigt directions, with shears as engineering strains, and its atoms were relaxed each time. x, y and z are the Cartesian axes in which the conventional cell's unit vectors are a = (1.000, 0.000, 0.000), b = (0.498, 0.867, 0.000), c = (0.222, 0.010, 0.975). Stresses are in GPa, and positive in tension.

| Strain | xx | yy | zz | yz | xz | xy | Energy (meV/atom) | Largest shift (Å) |
| --- | --- | --- | --- | --- | --- | --- | --- | --- |
| +xx | 1.056 | 0.508 | 0.180 | 0.000 | −0.017 | 0.004 | 0.303 | 0.012 |
| −xx | −1.069 | −0.524 | −0.189 | 0.001 | 0.017 | −0.004 | 0.306 | 0.012 |
| +yy | 0.508 | 1.049 | 0.162 | 0.003 | 0.025 | 0.000 | 0.301 | 0.013 |
| −yy | −0.525 | −1.061 | −0.169 | −0.001 | −0.026 | 0.000 | 0.304 | 0.013 |
| +zz | 0.175 | 0.157 | 0.732 | −0.013 | 0.008 | 0.003 | 0.212 | 0.016 |
| −zz | −0.194 | −0.174 | −0.769 | 0.014 | −0.008 | −0.003 | 0.219 | 0.016 |
| +yz | −0.002 | 0.001 | −0.015 | 0.119 | 0.004 | 0.015 | 0.035 | 0.012 |
| −yz | −0.001 | −0.002 | 0.011 | −0.119 | −0.003 | −0.015 | 0.034 | 0.012 |
| +xz | −0.018 | 0.024 | 0.005 | 0.004 | 0.136 | 0.000 | 0.039 | 0.015 |
| −xz | 0.016 | −0.026 | −0.011 | −0.003 | −0.137 | 0.000 | 0.040 | 0.015 |
| +xy | 0.004 | 0.001 | 0.003 | 0.016 | −0.001 | 0.265 | 0.076 | 0.009 |
| −xy | −0.003 | 0.000 | −0.003 | −0.015 | 0.000 | −0.265 | 0.076 | 0.009 |

Each column of the stiffness is the difference between two such stresses over 0.012. So C₁₁ = (1.056 − (−1.069))/0.012 = 177.0 GPa. Making the matrix symmetric and giving it the relaxed structure's symmetry changes no entry by more than 0.1 GPa.

| C (GPa) | xx | yy | zz | yz | xz | xy |
| --- | --- | --- | --- | --- | --- | --- |
| xx | 177.0 | 86.0 | 30.8 | −0.1 | −2.8 | 0.6 |
| yy | 86.0 | 175.8 | 27.6 | 0.3 | 4.2 | 0.0 |
| zz | 30.8 | 27.6 | 125.1 | −2.2 | 1.3 | 0.5 |
| yz | −0.1 | 0.3 | −2.2 | 19.8 | 0.6 | 2.5 |
| xz | −2.8 | 4.2 | 1.3 | 0.6 | 22.8 | −0.1 |
| xy | 0.6 | 0.0 | 0.5 | 2.5 | −0.1 | 44.1 |

Its least eigenvalue is 19.4 GPa, so it resists every strain. Its inverse is the compliance S, and one over the sum of S's upper left nine entries is the static bulk modulus under even pressure, 78.5 GPa.

#### Grüneisen parameters

The force constants were calculated again in each of the twelve strained cells. A mode with eigenvector e and angular frequency ω then has γᵢ = −⟨e|∂D/∂εᵢ|e⟩/(2ω²) = −∂ln ω/∂εᵢ, where D is the dynamical matrix, and its volume parameter is the mean of γ along x, y and z. The optical modes at Γ are these. Modes within 0.005 THz share their mean. No separate long-range electric term is added to the phonons, so the splitting of longitudinal from transverse optical modes is missing at Γ and rough near it.

| Mode | THz | Mostly | γ xx | γ yy | γ zz | γ volume |
| --- | --- | --- | --- | --- | --- | --- |
| 4 | 1.07 | Tl 56% | 1.82 | 1.42 | 2.90 | 2.05 |
| 5 | 1.24 | Sb 64% | 2.00 | 1.58 | 3.21 | 2.27 |
| 6 | 1.38 | Tl 64% | 1.22 | 2.48 | 2.11 | 1.93 |
| 7 | 1.48 | Tl 41% | 1.46 | 1.70 | 2.57 | 1.91 |
| 8 | 1.57 | Tl 75% | 1.06 | 0.82 | 1.37 | 1.08 |
| 9 | 1.72 | Tl 81% | 1.44 | 0.91 | 2.66 | 1.67 |
| 10 | 1.84 | Au 56% | 0.29 | 1.14 | 0.32 | 0.59 |
| 11 | 1.99 | Au 60% | 0.93 | 1.06 | 1.32 | 1.10 |
| 12 | 2.02 | Au 41% | 1.35 | 1.06 | 1.73 | 1.38 |
| 13 | 2.11 | Tl 53% | 0.57 | 1.41 | 1.17 | 1.05 |
| 14 | 2.17 | Au 76% | 2.70 | 0.54 | 1.16 | 1.47 |
| 15 | 2.24 | Tl 54% | 0.75 | 0.91 | 0.98 | 0.88 |
| 16 | 2.49 | K 47% | 1.35 | 1.07 | 2.38 | 1.60 |
| 17 | 2.58 | K 46% | 0.85 | 0.91 | 2.50 | 1.42 |
| 18 | 2.60 | K 45% | 1.24 | 1.55 | 2.08 | 1.63 |
| 19 | 2.68 | Au 32% | 0.36 | 0.80 | 1.16 | 0.77 |
| 20 | 2.80 | K 45% | 0.76 | 0.36 | 1.48 | 0.87 |
| 21 | 2.89 | K 43% | 1.22 | 0.96 | 1.01 | 1.06 |
| 22 | 2.92 | K 37% | 0.24 | 0.68 | 1.47 | 0.80 |
| 23 | 3.03 | Sb 47% | 0.86 | 0.75 | 2.02 | 1.21 |
| 24 | 3.12 | Sb 55% | 0.46 | 0.55 | 1.14 | 0.72 |
| 25 | 3.34 | Sb 41% | 0.72 | 0.94 | 1.43 | 1.03 |
| 26 | 3.42 | Sb 68% | −0.16 | −0.20 | 0.72 | 0.12 |
| 27 | 3.44 | Sb 75% | −0.33 | −0.26 | 0.58 | 0.00 |
| 28 | 3.45 | Sb 73% | −0.34 | −0.30 | 0.53 | −0.04 |
| 29 | 3.52 | Sb 80% | −0.50 | −0.52 | 0.17 | −0.28 |
| 30 | 3.52 | Sb 76% | −0.24 | −0.31 | 0.38 | −0.06 |
| 31 | 3.60 | Sb 47% | 0.70 | 0.57 | 1.13 | 0.80 |
| 32 | 3.71 | Sb 40% | 0.71 | 0.83 | 1.72 | 1.09 |
| 33 | 3.80 | K 77% | 1.80 | 1.58 | 3.02 | 2.13 |
| 34 | 3.88 | K 77% | 1.55 | 1.79 | 2.80 | 2.04 |
| 35 | 3.91 | K 71% | 1.35 | 1.72 | 2.64 | 1.90 |
| 36 | 3.93 | K 78% | 1.64 | 1.55 | 2.55 | 1.91 |
| 37 | 4.01 | K 80% | 1.47 | 0.94 | 2.83 | 1.75 |
| 38 | 4.04 | K 78% | 1.17 | 1.54 | 2.82 | 1.84 |
| 39 | 4.08 | K 68% | 1.47 | 1.50 | 1.94 | 1.64 |
| 40 | 4.24 | K 66% | 1.42 | 0.90 | 3.00 | 1.77 |
| 41 | 4.35 | K 71% | 1.60 | 1.35 | 2.09 | 1.68 |
| 42 | 4.63 | K 43% | 0.92 | 0.96 | 1.13 | 1.00 |
| 43 | 4.73 | K 54% | 1.29 | 1.32 | 2.21 | 1.61 |
| 44 | 4.83 | Sb 71% | 0.51 | 0.49 | 1.06 | 0.69 |
| 45 | 4.91 | K 56% | 1.62 | 1.53 | 1.67 | 1.60 |
| 46 | 4.93 | K 57% | 1.36 | 1.67 | 2.70 | 1.91 |
| 47 | 4.96 | Sb 57% | 0.76 | 0.69 | 1.72 | 1.06 |
| 48 | 4.98 | K 59% | 2.05 | 1.52 | 1.76 | 1.77 |
| 49 | 5.01 | K 43% | 1.10 | 1.31 | 2.11 | 1.51 |
| 50 | 5.09 | K 59% | 1.38 | 1.53 | 2.46 | 1.79 |
| 51 | 5.13 | K 84% | 1.25 | 1.96 | 2.35 | 1.85 |
| 52 | 5.15 | K 83% | 1.94 | 1.22 | 2.10 | 1.75 |
| 53 | 5.22 | K 50% | 1.45 | 1.19 | 2.28 | 1.64 |
| 54 | 5.41 | K 58% | 1.52 | 1.51 | 2.87 | 1.97 |
| 55 | 5.60 | K 60% | 1.37 | 0.85 | 2.26 | 1.49 |
| 56 | 5.87 | Sb 35% | 1.13 | 0.84 | 1.05 | 1.01 |
| 57 | 5.96 | Sb 45% | 0.71 | 1.27 | 0.66 | 0.88 |
| 58 | 6.03 | O 43% | 0.97 | 0.98 | 0.91 | 0.95 |
| 59 | 6.06 | O 49% | 1.17 | 0.89 | 0.67 | 0.91 |
| 60 | 6.10 | O 46% | 0.81 | 1.21 | 0.69 | 0.90 |
| 61 | 6.15 | O 46% | 1.05 | 0.75 | 0.64 | 0.81 |
| 62 | 6.19 | O 47% | 0.99 | 0.83 | 0.54 | 0.79 |
| 63 | 6.25 | O 56% | 0.92 | 0.92 | 0.92 | 0.92 |
| 64 | 6.33 | O 57% | 0.89 | 0.91 | 0.76 | 0.85 |
| 65 | 6.46 | O 70% | 0.89 | 0.84 | 0.93 | 0.89 |
| 66 | 6.48 | O 72% | 0.90 | 0.97 | 0.77 | 0.88 |
| 67 | 6.50 | O 69% | 0.97 | 0.75 | 0.75 | 0.83 |
| 68 | 6.61 | O 62% | 1.04 | 0.71 | 1.07 | 0.94 |
| 69 | 6.67 | O 68% | 0.80 | 1.10 | 1.09 | 0.99 |
| 70 | 6.83 | O 80% | 0.79 | 1.10 | 0.95 | 0.95 |
| 71 | 6.92 | O 70% | 1.05 | 0.92 | 0.95 | 0.97 |
| 72 | 6.97 | O 71% | 0.92 | 1.00 | 1.05 | 0.99 |
| 73 | 7.20 | O 80% | 1.02 | 1.16 | 0.74 | 0.97 |
| 74 | 7.28 | O 81% | 1.03 | 1.10 | 0.76 | 0.96 |
| 75 | 7.44 | O 80% | 0.80 | 1.16 | 0.95 | 0.97 |
| 76 | 7.50 | O 75% | 1.15 | 1.02 | 0.67 | 0.95 |
| 77 | 7.61 | O 86% | 1.14 | 1.01 | 0.63 | 0.93 |
| 78 | 7.67 | O 84% | 1.15 | 1.00 | 0.93 | 1.03 |
| 79 | 7.77 | O 87% | 1.11 | 1.04 | 0.70 | 0.95 |
| 80 | 7.96 | O 80% | 0.95 | 0.86 | 0.98 | 0.93 |
| 81 | 8.00 | O 79% | 0.82 | 1.05 | 0.74 | 0.87 |
| 82 | 8.13 | O 82% | 0.82 | 0.88 | 0.73 | 0.81 |
| 83 | 8.24 | O 81% | 1.21 | 1.16 | 0.90 | 1.09 |
| 84 | 8.34 | O 50% | 1.23 | 1.15 | 0.70 | 1.03 |
| 85 | 8.43 | Sb 53% | 1.07 | 1.15 | 0.61 | 0.94 |
| 86 | 8.46 | O 71% | 1.17 | 1.06 | 0.71 | 0.98 |
| 87 | 8.64 | Sb 53% | 1.09 | 1.13 | 0.53 | 0.92 |
| 88 | 8.83 | O 53% | 1.09 | 0.97 | 0.57 | 0.88 |
| 89 | 9.15 | Sb 70% | 0.63 | 0.66 | 0.25 | 0.52 |
| 90 | 9.22 | Sb 63% | 0.48 | 0.59 | 0.20 | 0.42 |
| 91 | 9.27 | O 52% | 0.50 | 0.43 | 0.28 | 0.40 |
| 92 | 9.28 | O 57% | 0.50 | 0.39 | 0.29 | 0.39 |
| 93 | 9.40 | O 60% | 0.46 | 0.44 | 0.29 | 0.40 |
| 94 | 9.45 | O 65% | 0.40 | 0.51 | 0.35 | 0.42 |
| 95 | 9.47 | O 53% | 0.53 | 0.42 | 0.32 | 0.42 |
| 96 | 9.52 | O 56% | 0.48 | 0.52 | 0.34 | 0.45 |
| 97 | 9.54 | O 58% | 0.49 | 0.48 | 0.40 | 0.46 |
| 98 | 9.59 | O 62% | 0.46 | 0.46 | 0.35 | 0.42 |
| 99 | 9.64 | O 51% | 0.55 | 0.60 | 0.45 | 0.53 |
| 100 | 9.70 | O 63% | 0.46 | 0.53 | 0.39 | 0.46 |
| 101 | 9.77 | O 71% | 0.57 | 0.52 | 0.50 | 0.53 |
| 102 | 9.82 | O 74% | 0.52 | 0.52 | 0.57 | 0.54 |
| 103 | 9.96 | O 77% | 0.50 | 0.35 | 0.62 | 0.49 |
| 104 | 9.99 | O 75% | 0.56 | 0.68 | 0.64 | 0.62 |
| 105 | 11.45 | O 84% | 0.60 | 0.62 | 0.39 | 0.54 |
| 106 | 11.56 | O 80% | 0.58 | 0.61 | 0.38 | 0.53 |
| 107 | 11.72 | O 77% | 0.59 | 0.60 | 0.43 | 0.54 |
| 108 | 11.92 | O 75% | 0.61 | 0.57 | 0.48 | 0.55 |
| 109 | 14.36 | O 97% | 1.70 | 1.41 | 0.52 | 1.21 |
| 110 | 14.48 | O 98% | 1.63 | 1.64 | 0.26 | 1.18 |
| 111 | 14.58 | O 99% | 1.55 | 1.61 | 0.40 | 1.19 |
| 112 | 14.65 | O 99% | 1.56 | 1.66 | 0.34 | 1.19 |
| 113 | 14.86 | O 98% | 1.54 | 1.60 | 0.37 | 1.17 |
| 114 | 14.99 | O 98% | 1.44 | 1.59 | 0.38 | 1.14 |
| 115 | 15.08 | O 98% | 1.42 | 1.47 | 0.40 | 1.09 |
| 116 | 15.15 | O 99% | 1.37 | 1.53 | 0.40 | 1.10 |
| 117 | 15.45 | O 91% | 1.39 | 1.21 | 0.43 | 1.01 |
| 118 | 15.53 | O 90% | 1.26 | 1.29 | 0.56 | 1.04 |
| 119 | 15.63 | O 92% | 1.26 | 1.33 | 0.59 | 1.06 |
| 120 | 15.69 | O 93% | 1.26 | 1.27 | 0.42 | 0.98 |
| 121 | 16.05 | O 87% | 1.27 | 1.51 | 0.51 | 1.09 |
| 122 | 16.17 | O 87% | 1.42 | 1.29 | 0.48 | 1.07 |
| 123 | 16.24 | O 89% | 1.25 | 1.28 | 0.40 | 0.98 |
| 124 | 16.29 | O 88% | 1.34 | 1.12 | 0.37 | 0.94 |
| 125 | 16.31 | O 89% | 0.97 | 1.56 | 0.39 | 0.97 |
| 126 | 16.39 | O 89% | 1.29 | 1.26 | 0.43 | 0.99 |
| 127 | 16.45 | O 86% | 1.40 | 1.10 | 0.42 | 0.97 |
| 128 | 16.50 | O 91% | 1.25 | 1.32 | 0.51 | 1.02 |
| 129 | 16.55 | O 89% | 1.56 | 1.05 | 0.43 | 1.01 |
| 130 | 16.61 | O 88% | 1.39 | 1.17 | 0.53 | 1.03 |
| 131 | 16.77 | O 88% | 1.05 | 1.45 | 0.55 | 1.02 |
| 132 | 16.79 | O 89% | 1.11 | 1.35 | 0.31 | 0.92 |
| 133 | 16.80 | O 90% | 1.19 | 1.30 | 0.41 | 0.97 |
| 134 | 16.85 | O 91% | 1.16 | 1.29 | 0.54 | 1.00 |
| 135 | 16.96 | O 90% | 1.15 | 1.18 | 0.38 | 0.91 |
| 136 | 16.98 | O 90% | 1.27 | 1.29 | 0.51 | 1.02 |
| 137 | 17.02 | O 91% | 1.28 | 1.27 | 0.39 | 0.98 |
| 138 | 17.14 | O 88% | 0.99 | 1.32 | 0.40 | 0.90 |
| 139 | 17.17 | O 87% | 1.33 | 1.02 | 0.44 | 0.93 |
| 140 | 17.30 | O 90% | 1.31 | 1.07 | 0.35 | 0.91 |
| 141 | 17.60 | O 91% | 1.20 | 1.08 | 0.18 | 0.82 |
| 142 | 17.70 | O 96% | 1.24 | 1.18 | 0.18 | 0.87 |
| 143 | 17.82 | O 97% | 1.17 | 1.16 | 0.13 | 0.82 |
| 144 | 17.85 | O 98% | 1.20 | 1.04 | 0.17 | 0.80 |
| 145 | 17.93 | O 97% | 1.05 | 1.11 | 0.26 | 0.81 |
| 146 | 17.99 | O 97% | 1.18 | 1.09 | 0.20 | 0.82 |
| 147 | 18.12 | O 98% | 1.23 | 0.95 | 0.18 | 0.79 |
| 148 | 18.14 | O 89% | 0.93 | 1.30 | 0.14 | 0.79 |
| 149 | 18.25 | O 93% | 0.95 | 1.19 | 0.28 | 0.81 |
| 150 | 18.83 | O 95% | 1.11 | 1.15 | 0.24 | 0.83 |
| 151 | 18.92 | O 95% | 1.12 | 1.13 | 0.15 | 0.80 |
| 152 | 19.69 | O 95% | 0.56 | 0.66 | 0.48 | 0.56 |
| 153 | 19.81 | O 97% | 0.57 | 0.58 | 0.47 | 0.54 |
| 154 | 19.82 | O 96% | 0.43 | 0.60 | 0.46 | 0.50 |
| 155 | 19.88 | O 97% | 0.49 | 0.64 | 0.48 | 0.54 |
| 156 | 19.89 | O 95% | 0.66 | 0.54 | 0.49 | 0.56 |
| 157 | 19.90 | O 97% | 0.66 | 0.54 | 0.49 | 0.56 |
| 158 | 19.95 | O 96% | 0.59 | 0.55 | 0.52 | 0.55 |
| 159 | 19.98 | O 96% | 0.54 | 0.62 | 0.49 | 0.55 |
| 160 | 20.07 | O 97% | 0.63 | 0.60 | 0.39 | 0.54 |
| 161 | 20.13 | O 96% | 0.65 | 0.66 | 0.49 | 0.60 |
| 162 | 20.19 | O 96% | 0.62 | 0.54 | 0.51 | 0.56 |
| 163 | 20.25 | O 94% | 0.75 | 0.59 | 0.50 | 0.61 |
| 164 | 20.29 | O 95% | 0.71 | 0.58 | 0.45 | 0.58 |
| 165 | 20.34 | O 92% | 0.80 | 0.68 | 0.47 | 0.65 |
| 166 | 20.36 | O 95% | 0.78 | 0.60 | 0.47 | 0.62 |
| 167 | 20.45 | O 94% | 0.78 | 0.82 | 0.34 | 0.64 |
| 168 | 20.49 | O 95% | 0.87 | 0.72 | 0.45 | 0.68 |
| 169 | 20.51 | O 96% | 0.86 | 0.79 | 0.42 | 0.69 |
| 170 | 20.58 | O 93% | 0.94 | 0.90 | 0.35 | 0.73 |
| 171 | 20.63 | O 93% | 0.87 | 0.83 | 0.38 | 0.69 |
| 172 | 20.70 | O 93% | 0.96 | 0.89 | 0.33 | 0.72 |
| 173 | 20.73 | O 94% | 0.83 | 0.91 | 0.33 | 0.69 |
| 174 | 20.79 | O 96% | 0.97 | 0.96 | 0.34 | 0.76 |
| 175 | 20.86 | O 95% | 1.05 | 0.72 | 0.34 | 0.70 |
| 176 | 21.00 | O 94% | 0.97 | 0.87 | 0.30 | 0.72 |
| 177 | 21.58 | O 98% | 0.39 | 0.16 | 1.14 | 0.57 |
| 178 | 21.91 | O 98% | 0.26 | 0.33 | 1.20 | 0.59 |
| 179 | 22.13 | O 97% | 0.24 | 0.36 | 1.16 | 0.59 |
| 180 | 22.31 | O 97% | 0.32 | 0.42 | 1.12 | 0.62 |

Over the whole mesh, with the branches numbered by frequency at each wave vector:

| Branch | Range (THz) | Mean γ | Its standard deviation | Heat capacity at 300 K (k) | Mostly |
| --- | --- | --- | --- | --- | --- |
| 1 | 0.33i to 1.20 | 1.09 | 2.28 | 0.967 | Tl 45% |
| 2 | 0.29 to 1.33 | 0.90 | 0.59 | 0.997 | Tl 46% |
| 3 | 0.50 to 1.41 | 1.12 | 0.40 | 0.997 | Tl 54% |
| 4 | 0.90 to 1.50 | 1.21 | 0.34 | 0.996 | Tl 55% |
| 5 | 1.21 to 1.58 | 1.27 | 0.50 | 0.995 | Tl 53% |
| 6 | 1.35 to 1.63 | 1.12 | 0.51 | 0.995 | Tl 47% |
| 7 | 1.44 to 1.71 | 0.91 | 0.50 | 0.994 | Tl 39% |
| 8 | 1.58 to 1.81 | 0.79 | 0.37 | 0.994 | Tl 32% |
| 9 | 1.67 to 1.90 | 0.67 | 0.51 | 0.993 | Sb 28% |
| 10 | 1.78 to 1.99 | 0.59 | 0.32 | 0.992 | Au 33% |
| 11 | 1.84 to 2.07 | 0.78 | 0.38 | 0.992 | Au 30% |
| 12 | 1.94 to 2.14 | 0.78 | 0.33 | 0.991 | Au 31% |
| 13 | 2.01 to 2.26 | 0.75 | 0.33 | 0.990 | Sb 30% |
| 14 | 2.08 to 2.32 | 0.80 | 0.29 | 0.990 | Sb 30% |
| 15 | 2.14 to 2.44 | 0.80 | 0.24 | 0.989 | Sb 33% |
| 16 | 2.24 to 2.50 | 0.83 | 0.29 | 0.988 | Sb 37% |
| 17 | 2.33 to 2.57 | 0.94 | 0.26 | 0.987 | Sb 33% |
| 18 | 2.39 to 2.61 | 0.90 | 0.24 | 0.987 | Sb 36% |
| 19 | 2.45 to 2.70 | 0.92 | 0.27 | 0.986 | Sb 36% |
| 20 | 2.53 to 2.80 | 0.96 | 0.29 | 0.985 | Sb 36% |
| 21 | 2.64 to 2.87 | 0.88 | 0.19 | 0.984 | Sb 37% |
| 22 | 2.72 to 2.97 | 0.90 | 0.19 | 0.983 | Sb 41% |
| 23 | 2.81 to 3.06 | 0.87 | 0.18 | 0.982 | Sb 37% |
| 24 | 2.88 to 3.22 | 0.90 | 0.29 | 0.981 | Sb 43% |
| 25 | 2.94 to 3.32 | 0.98 | 0.35 | 0.979 | Sb 41% |
| 26 | 3.03 to 3.37 | 1.00 | 0.38 | 0.978 | Sb 41% |
| 27 | 3.12 to 3.43 | 1.01 | 0.42 | 0.977 | Sb 42% |
| 28 | 3.22 to 3.51 | 1.01 | 0.37 | 0.976 | Sb 42% |
| 29 | 3.35 to 3.57 | 1.14 | 0.37 | 0.975 | K 44% |
| 30 | 3.46 to 3.66 | 1.21 | 0.32 | 0.974 | K 48% |
| 31 | 3.59 to 3.73 | 1.39 | 0.18 | 0.972 | K 54% |
| 32 | 3.66 to 3.79 | 1.43 | 0.18 | 0.971 | K 56% |
| 33 | 3.71 to 3.90 | 1.46 | 0.19 | 0.970 | K 58% |
| 34 | 3.74 to 3.94 | 1.38 | 0.17 | 0.969 | K 55% |
| 35 | 3.83 to 4.03 | 1.37 | 0.17 | 0.968 | K 55% |
| 36 | 3.89 to 4.10 | 1.36 | 0.19 | 0.967 | K 54% |
| 37 | 3.97 to 4.19 | 1.46 | 0.25 | 0.965 | K 55% |
| 38 | 4.04 to 4.25 | 1.44 | 0.27 | 0.964 | K 53% |
| 39 | 4.10 to 4.34 | 1.46 | 0.31 | 0.962 | K 51% |
| 40 | 4.20 to 4.40 | 1.43 | 0.28 | 0.961 | K 49% |
| 41 | 4.33 to 4.53 | 1.41 | 0.31 | 0.959 | K 48% |
| 42 | 4.38 to 4.64 | 1.29 | 0.19 | 0.957 | K 46% |
| 43 | 4.47 to 4.79 | 1.30 | 0.20 | 0.956 | K 43% |
| 44 | 4.58 to 4.84 | 1.31 | 0.29 | 0.954 | K 43% |
| 45 | 4.69 to 4.90 | 1.58 | 0.18 | 0.953 | K 53% |
| 46 | 4.76 to 4.93 | 1.64 | 0.18 | 0.951 | K 57% |
| 47 | 4.81 to 4.97 | 1.60 | 0.24 | 0.950 | K 55% |
| 48 | 4.83 to 5.04 | 1.64 | 0.19 | 0.949 | K 59% |
| 49 | 4.97 to 5.07 | 1.73 | 0.17 | 0.948 | K 63% |
| 50 | 5.02 to 5.14 | 1.64 | 0.15 | 0.947 | K 60% |
| 51 | 5.09 to 5.20 | 1.67 | 0.12 | 0.945 | K 61% |
| 52 | 5.15 to 5.25 | 1.61 | 0.13 | 0.944 | K 63% |
| 53 | 5.20 to 5.29 | 1.53 | 0.18 | 0.943 | K 57% |
| 54 | 5.26 to 5.59 | 1.54 | 0.18 | 0.941 | K 53% |
| 55 | 5.28 to 5.87 | 1.47 | 0.14 | 0.939 | K 53% |
| 56 | 5.36 to 5.94 | 1.30 | 0.18 | 0.937 | K 38% |
| 57 | 5.45 to 5.98 | 1.29 | 0.19 | 0.934 | K 42% |
| 58 | 5.49 to 6.01 | 1.10 | 0.16 | 0.932 | Sb 40% |
| 59 | 5.75 to 6.06 | 1.14 | 0.29 | 0.929 | K 37% |
| 60 | 6.04 to 6.20 | 1.16 | 0.18 | 0.924 | K 44% |
| 61 | 6.18 to 6.35 | 0.85 | 0.04 | 0.920 | O 76% |
| 62 | 6.21 to 6.41 | 0.85 | 0.05 | 0.918 | O 75% |
| 63 | 6.27 to 6.48 | 0.85 | 0.05 | 0.917 | O 73% |
| 64 | 6.33 to 6.56 | 0.87 | 0.05 | 0.915 | O 74% |
| 65 | 6.46 to 6.61 | 0.87 | 0.04 | 0.914 | O 79% |
| 66 | 6.49 to 6.69 | 0.83 | 0.05 | 0.912 | O 77% |
| 67 | 6.52 to 6.78 | 0.84 | 0.05 | 0.910 | O 74% |
| 68 | 6.61 to 6.92 | 0.92 | 0.04 | 0.907 | O 73% |
| 69 | 6.69 to 7.07 | 0.90 | 0.05 | 0.903 | O 67% |
| 70 | 6.83 to 7.15 | 0.92 | 0.05 | 0.901 | O 71% |
| 71 | 6.90 to 7.24 | 0.91 | 0.07 | 0.899 | O 69% |
| 72 | 6.95 to 7.41 | 0.92 | 0.05 | 0.897 | O 67% |
| 73 | 7.19 to 7.47 | 0.92 | 0.04 | 0.894 | O 71% |
| 74 | 7.24 to 7.57 | 0.91 | 0.05 | 0.892 | O 72% |
| 75 | 7.36 to 7.66 | 0.93 | 0.05 | 0.889 | O 69% |
| 76 | 7.41 to 7.71 | 0.91 | 0.04 | 0.887 | O 73% |
| 77 | 7.55 to 7.82 | 0.90 | 0.06 | 0.884 | O 74% |
| 78 | 7.61 to 7.88 | 0.91 | 0.09 | 0.882 | O 69% |
| 79 | 7.72 to 7.97 | 0.90 | 0.05 | 0.880 | O 74% |
| 80 | 7.87 to 8.04 | 0.89 | 0.06 | 0.876 | O 75% |
| 81 | 7.97 to 8.11 | 0.89 | 0.07 | 0.874 | O 74% |
| 82 | 8.07 to 8.15 | 0.86 | 0.03 | 0.871 | O 76% |
| 83 | 8.13 to 8.30 | 0.93 | 0.08 | 0.868 | O 72% |
| 84 | 8.17 to 8.34 | 0.93 | 0.06 | 0.867 | O 69% |
| 85 | 8.21 to 8.42 | 0.89 | 0.05 | 0.865 | O 68% |
| 86 | 8.24 to 8.47 | 0.86 | 0.08 | 0.864 | O 67% |
| 87 | 8.27 to 8.64 | 0.81 | 0.07 | 0.861 | O 62% |
| 88 | 8.33 to 8.82 | 0.75 | 0.07 | 0.858 | O 64% |
| 89 | 8.38 to 9.15 | 0.62 | 0.10 | 0.854 | O 53% |
| 90 | 8.45 to 9.19 | 0.62 | 0.09 | 0.852 | O 51% |
| 91 | 8.55 to 9.26 | 0.61 | 0.10 | 0.850 | O 56% |
| 92 | 8.66 to 9.29 | 0.64 | 0.12 | 0.848 | O 55% |
| 93 | 8.75 to 9.35 | 0.58 | 0.06 | 0.842 | Sb 51% |
| 94 | 8.80 to 9.38 | 0.59 | 0.06 | 0.840 | Sb 52% |
| 95 | 8.85 to 9.45 | 0.58 | 0.05 | 0.838 | Sb 59% |
| 96 | 8.92 to 9.51 | 0.58 | 0.05 | 0.836 | Sb 61% |
| 97 | 9.59 to 10.21 | 0.41 | 0.03 | 0.815 | O 59% |
| 98 | 9.65 to 10.26 | 0.43 | 0.03 | 0.811 | O 62% |
| 99 | 9.69 to 10.38 | 0.42 | 0.02 | 0.808 | O 61% |
| 100 | 9.75 to 10.45 | 0.44 | 0.03 | 0.805 | O 63% |
| 101 | 9.82 to 10.58 | 0.41 | 0.04 | 0.800 | O 60% |
| 102 | 9.88 to 10.67 | 0.43 | 0.03 | 0.797 | O 61% |
| 103 | 9.99 to 11.07 | 0.49 | 0.02 | 0.787 | O 80% |
| 104 | 10.11 to 11.15 | 0.51 | 0.02 | 0.779 | O 85% |
| 105 | 11.19 to 11.46 | 0.54 | 0.01 | 0.767 | O 84% |
| 106 | 11.24 to 11.58 | 0.54 | 0.02 | 0.763 | O 82% |
| 107 | 11.48 to 11.73 | 0.56 | 0.01 | 0.757 | O 79% |
| 108 | 11.62 to 11.92 | 0.59 | 0.02 | 0.751 | O 78% |
| 109 | 14.37 to 14.64 | 1.20 | 0.01 | 0.649 | O 97% |
| 110 | 14.50 to 14.78 | 1.17 | 0.02 | 0.644 | O 97% |
| 111 | 14.59 to 14.92 | 1.16 | 0.02 | 0.641 | O 98% |
| 112 | 14.66 to 14.97 | 1.16 | 0.02 | 0.638 | O 98% |
| 113 | 14.87 to 15.05 | 1.15 | 0.03 | 0.633 | O 98% |
| 114 | 14.98 to 15.13 | 1.13 | 0.01 | 0.630 | O 98% |
| 115 | 15.08 to 15.56 | 1.12 | 0.03 | 0.620 | O 95% |
| 116 | 15.15 to 15.62 | 1.12 | 0.03 | 0.617 | O 95% |
| 117 | 15.45 to 15.71 | 1.04 | 0.04 | 0.609 | O 92% |
| 118 | 15.55 to 15.80 | 1.05 | 0.04 | 0.606 | O 91% |
| 119 | 15.65 to 15.91 | 1.03 | 0.04 | 0.602 | O 92% |
| 120 | 15.75 to 16.01 | 1.03 | 0.03 | 0.599 | O 91% |
| 121 | 15.92 to 16.06 | 1.02 | 0.04 | 0.596 | O 91% |
| 122 | 15.98 to 16.17 | 1.02 | 0.04 | 0.593 | O 91% |
| 123 | 16.02 to 16.24 | 0.98 | 0.04 | 0.591 | O 91% |
| 124 | 16.08 to 16.29 | 0.96 | 0.03 | 0.589 | O 92% |
| 125 | 16.16 to 16.32 | 0.96 | 0.02 | 0.586 | O 91% |
| 126 | 16.25 to 16.41 | 0.96 | 0.03 | 0.584 | O 91% |
| 127 | 16.29 to 16.50 | 0.98 | 0.03 | 0.582 | O 91% |
| 128 | 16.36 to 16.54 | 0.98 | 0.03 | 0.579 | O 91% |
| 129 | 16.38 to 16.60 | 0.97 | 0.03 | 0.577 | O 91% |
| 130 | 16.52 to 16.65 | 0.99 | 0.04 | 0.574 | O 90% |
| 131 | 16.56 to 16.76 | 0.98 | 0.02 | 0.571 | O 91% |
| 132 | 16.65 to 16.81 | 0.98 | 0.02 | 0.569 | O 90% |
| 133 | 16.71 to 16.87 | 0.99 | 0.02 | 0.566 | O 91% |
| 134 | 16.79 to 16.93 | 0.98 | 0.04 | 0.564 | O 91% |
| 135 | 16.88 to 17.03 | 0.97 | 0.03 | 0.560 | O 90% |
| 136 | 16.99 to 17.13 | 0.94 | 0.02 | 0.556 | O 89% |
| 137 | 17.06 to 17.16 | 0.95 | 0.02 | 0.554 | O 90% |
| 138 | 17.12 to 17.32 | 0.95 | 0.03 | 0.550 | O 90% |
| 139 | 17.18 to 17.50 | 0.85 | 0.04 | 0.545 | O 89% |
| 140 | 17.33 to 17.67 | 0.84 | 0.04 | 0.540 | O 91% |
| 141 | 17.57 to 17.79 | 0.80 | 0.03 | 0.534 | O 91% |
| 142 | 17.69 to 18.08 | 0.81 | 0.02 | 0.527 | O 93% |
| 143 | 17.78 to 18.19 | 0.81 | 0.02 | 0.523 | O 92% |
| 144 | 17.86 to 18.32 | 0.81 | 0.02 | 0.518 | O 92% |
| 145 | 17.93 to 18.42 | 0.80 | 0.02 | 0.515 | O 93% |
| 146 | 18.01 to 18.53 | 0.80 | 0.03 | 0.512 | O 94% |
| 147 | 18.13 to 18.63 | 0.80 | 0.02 | 0.508 | O 95% |
| 148 | 18.21 to 18.67 | 0.83 | 0.01 | 0.504 | O 95% |
| 149 | 18.42 to 18.85 | 0.83 | 0.02 | 0.497 | O 94% |
| 150 | 18.76 to 18.95 | 0.80 | 0.02 | 0.493 | O 93% |
| 151 | 18.92 to 19.68 | 0.67 | 0.05 | 0.476 | O 90% |
| 152 | 19.25 to 19.77 | 0.64 | 0.03 | 0.470 | O 92% |
| 153 | 19.52 to 19.82 | 0.60 | 0.04 | 0.465 | O 93% |
| 154 | 19.69 to 19.85 | 0.58 | 0.03 | 0.461 | O 94% |
| 155 | 19.78 to 19.90 | 0.56 | 0.02 | 0.459 | O 96% |
| 156 | 19.87 to 19.94 | 0.55 | 0.01 | 0.457 | O 97% |
| 157 | 19.91 to 19.97 | 0.55 | 0.02 | 0.456 | O 96% |
| 158 | 19.94 to 20.00 | 0.55 | 0.01 | 0.455 | O 97% |
| 159 | 19.98 to 20.05 | 0.55 | 0.02 | 0.453 | O 96% |
| 160 | 20.02 to 20.12 | 0.55 | 0.01 | 0.451 | O 96% |
| 161 | 20.10 to 20.17 | 0.57 | 0.01 | 0.449 | O 96% |
| 162 | 20.16 to 20.27 | 0.59 | 0.02 | 0.447 | O 96% |
| 163 | 20.18 to 20.29 | 0.62 | 0.01 | 0.446 | O 95% |
| 164 | 20.22 to 20.34 | 0.60 | 0.02 | 0.445 | O 95% |
| 165 | 20.29 to 20.38 | 0.60 | 0.01 | 0.443 | O 95% |
| 166 | 20.35 to 20.43 | 0.59 | 0.02 | 0.441 | O 96% |
| 167 | 20.38 to 20.46 | 0.63 | 0.02 | 0.440 | O 95% |
| 168 | 20.43 to 20.54 | 0.65 | 0.03 | 0.438 | O 95% |
| 169 | 20.47 to 20.60 | 0.68 | 0.02 | 0.436 | O 94% |
| 170 | 20.54 to 20.68 | 0.69 | 0.02 | 0.434 | O 94% |
| 171 | 20.62 to 20.74 | 0.72 | 0.02 | 0.431 | O 94% |
| 172 | 20.68 to 20.79 | 0.73 | 0.02 | 0.430 | O 94% |
| 173 | 20.72 to 20.84 | 0.73 | 0.02 | 0.428 | O 94% |
| 174 | 20.79 to 20.91 | 0.74 | 0.02 | 0.426 | O 94% |
| 175 | 20.86 to 21.01 | 0.72 | 0.02 | 0.424 | O 94% |
| 176 | 20.97 to 21.31 | 0.70 | 0.02 | 0.420 | O 94% |
| 177 | 21.58 to 21.60 | 0.56 | 0.00 | 0.402 | O 98% |
| 178 | 21.91 to 21.98 | 0.60 | 0.00 | 0.392 | O 98% |
| 179 | 22.11 to 22.29 | 0.59 | 0.00 | 0.385 | O 97% |
| 180 | 22.18 to 22.53 | 0.60 | 0.01 | 0.382 | O 97% |

#### Expansion to first order

Warming at a fixed cell builds up a thermal pressure, positive in compression, whose slope with temperature is Σ c·γᵢ/V over the modes, where c is a mode's heat capacity. Letting the cell yield turns that into α = S·Σ c·γ/V. At 300 K, Cv = 2.2744 k per atom and V = 15.292 Å³ per atom, so Cv/V = 2.0534 MPa/K.

| Direction | γ, weighted by heat capacity | Thermal pressure's slope (MPa/K) | α (10⁻⁶/K) |
| --- | --- | --- | --- |
| xx | 0.940 | 1.930 | 5.49 |
| yy | 0.931 | 1.913 | 6.06 |
| zz | 1.009 | 2.072 | 13.98 |
| yz | 0.019 | 0.039 | 3.63 |
| xz | −0.016 | −0.032 | −2.77 |
| xy | −0.001 | −0.001 | −0.48 |

The first three add up to a volume coefficient of 25.5×10⁻⁶/K, and the shears are engineering strains. The tensor's principal values are 5.3, 5.7, 14.6×10⁻⁶/K. Zero-point motion alone swells the static cell by 0.69% in volume. The heat capacity at constant pressure adds T·V·α·C·α, which is 0.0171 k per atom at 300 K.

| T (K) | γ = αBV/Cv | α along a (10⁻⁶/K) | along b | along c | α volume | Volume over the static one (%) | Cp (J/(K mol of atoms)) |
| --- | --- | --- | --- | --- | --- | --- | --- |
| 30 | 1.139 | 0.22 | 0.18 | 2.04 | 2.81 | 0.690 | 1.785 |
| 40 | 1.167 | 0.43 | 0.39 | 3.28 | 4.63 | 0.694 | 2.868 |
| 50 | 1.190 | 0.68 | 0.65 | 4.51 | 6.51 | 0.699 | 3.956 |
| 75 | 1.189 | 1.34 | 1.36 | 7.04 | 10.68 | 0.721 | 6.502 |
| 100 | 1.154 | 1.96 | 2.04 | 8.73 | 13.84 | 0.752 | 8.682 |
| 125 | 1.117 | 2.55 | 2.67 | 9.88 | 16.29 | 0.790 | 10.568 |
| 150 | 1.083 | 3.10 | 3.25 | 10.69 | 18.30 | 0.833 | 12.252 |
| 200 | 1.031 | 4.10 | 4.29 | 11.79 | 21.48 | 0.933 | 15.124 |
| 250 | 0.997 | 4.89 | 5.10 | 12.50 | 23.82 | 1.046 | 17.363 |
| 300 | 0.975 | 5.49 | 5.71 | 13.00 | 25.53 | 1.170 | 19.053 |
| 350 | 0.961 | 5.93 | 6.16 | 13.35 | 26.77 | 1.301 | 20.317 |
| 400 | 0.951 | 6.26 | 6.49 | 13.60 | 27.69 | 1.437 | 21.271 |
| 450 | 0.944 | 6.51 | 6.74 | 13.79 | 28.39 | 1.577 | 22.002 |
| 500 | 0.938 | 6.70 | 6.94 | 13.94 | 28.91 | 1.721 | 22.572 |
| 600 | 0.931 | 6.96 | 7.20 | 14.14 | 29.65 | 2.014 | 23.392 |
| 700 | 0.927 | 7.13 | 7.37 | 14.27 | 30.12 | 2.313 | 23.946 |
| 800 | 0.924 | 7.25 | 7.49 | 14.36 | 30.44 | 2.616 | 24.345 |
| 900 | 0.922 | 7.33 | 7.57 | 14.42 | 30.66 | 2.921 | 24.648 |
| 1000 | 0.920 | 7.39 | 7.63 | 14.46 | 30.82 | 3.229 | 24.889 |

Under 30 K the mesh is too coarse for the few modes that count.

#### The quasi-harmonic approximation over volume

At each of these volumes the cell's shape and the atoms were relaxed in the static potential, and the phonons were calculated again. Energies are in meV per atom, the static one being measured from the static minimum.

| Change (%) | Volume (Å³/atom) | Static energy | Static pressure (GPa) | Lowest mode (THz) | Mean (THz) | Phonons' free energy at 0 K | 300 K | 600 K | 900 K | In the fit |
| --- | --- | --- | --- | --- | --- | --- | --- | --- | --- | --- |
| −3.5 | 14.757 | 4.97 | 3.095 | 0.31i | 11.044 | 68.51 | 37.30 | −52.18 | −178.25 | yes |
| −2.0 | 14.987 | 1.57 | 1.681 | 0.32i | 10.910 | 67.68 | 35.95 | −54.48 | −181.57 | yes |
| −1.0 | 15.139 | 0.38 | 0.813 | 0.33i | 10.823 | 67.14 | 35.06 | −56.00 | −183.77 | yes |
| 0.0 | 15.292 | 0.00 | 0.000 | 0.33i | 10.739 | 66.62 | 34.18 | −57.52 | −185.97 | yes |
| 1.0 | 15.445 | 0.37 | −0.757 | 0.34i | 10.657 | 66.11 | 33.31 | −59.02 | −188.15 | yes |
| 2.0 | 15.598 | 1.43 | −1.461 | 0.36i | 10.579 | 65.63 | 32.48 | −60.43 | −190.19 | yes |
| 3.5 | 15.828 | 4.22 | −2.414 | 0.38i | 10.466 | 64.93 | 31.23 | −62.62 | −193.37 | yes |
| 5.0 | 16.057 | 8.28 | −3.235 | 0.39i | 10.363 | 64.29 | 30.04 | −64.70 | −196.41 | yes |
| 7.0 | 16.363 | 15.32 | −4.088 | 0.46i | 10.244 | 63.55 | 28.56 | −67.34 | −200.26 | yes |
| 9.5 | 16.745 | 25.74 | −4.463 | 0.72i | 10.179 | 63.15 | 27.67 | −68.90 | −202.49 | no |

Modes that are imaginary or under 0.1 THz are left out of the sums, and take their entropy with them. So the fit uses the longest run of volumes round the static one in which a real lowest mode keeps a third of its frequency, the share that is left out changes by under 0.05%, the cell relaxed, and the results lie on smooth curves.

The static energy is fitted by a third-order Birch–Murnaghan curve, which gives the calculated pressures within 0.08 GPa, and the phonons' free energy by a parabola, which misses it at 300 K by at most 0.022 meV per atom. Their sum F is least at the equilibrium volume. There B = V·∂²F/∂V², α = (∂s/∂V)/B with s the entropy, and Cp = Cv + T·V·B·α².

| T (K) | Volume (Å³/atom) | B (GPa) | α volume (10⁻⁶/K) | The same to first order | Cp (J/(K mol of atoms)) |
| --- | --- | --- | --- | --- | --- |
| 0 | 15.3942 | 76.8 | 0.0 | 0.0 | 0.000 |
| 50 | 15.3962 | 76.6 | 6.8 | 6.5 | 4.002 |
| 75 | 15.3998 | 76.5 | 11.0 | 10.7 | 6.557 |
| 100 | 15.4047 | 76.2 | 14.2 | 13.8 | 8.739 |
| 125 | 15.4107 | 76.0 | 16.7 | 16.3 | 10.628 |
| 150 | 15.4175 | 75.7 | 18.8 | 18.3 | 12.317 |
| 200 | 15.4332 | 75.1 | 22.1 | 21.5 | 15.197 |
| 250 | 15.4512 | 74.5 | 24.6 | 23.8 | 17.439 |
| 300 | 15.4713 | 73.9 | 26.5 | 25.5 | 19.128 |
| 350 | 15.4922 | 73.3 | 28.0 | 26.8 | 20.391 |
| 400 | 15.5142 | 72.6 | 29.1 | 27.7 | 21.343 |
| 450 | 15.5375 | 71.9 | 30.0 | 28.4 | 22.072 |
| 500 | 15.5612 | 71.3 | 30.8 | 28.9 | 22.641 |
| 600 | 15.6098 | 70.0 | 32.0 | 29.6 | 23.462 |
| 700 | 15.6608 | 68.7 | 32.9 | 30.1 | 24.019 |
| 800 | 15.7130 | 67.4 | 33.7 | 30.4 | 24.425 |
| 900 | 15.7663 | 66.1 | 34.4 | 30.7 | 24.737 |
| 1000 | 15.8213 | 64.7 | 35.1 | 30.8 | 24.990 |

#### Error bars

The first-order calculation was repeated with a supercell of 1080 atoms, a mesh of 6×6×4 and strains of ±1.0%. Its lowest mode is 0.23i THz. At 300 K the two runs give the following.

| Run | α along a (10⁻⁶/K) | along b | along c | α volume | γ = αBV/Cv | Static B (GPa) | Cp (J/(K mol of atoms)) | Entropy (J/(K mol of atoms)) |
| --- | --- | --- | --- | --- | --- | --- | --- | --- |
| Main | 5.49 | 5.71 | 13.00 | 25.53 | 0.98 | 78.47 | 19.05 | 21.51 |
| Repeated | 5.58 | 5.69 | 12.93 | 25.49 | 0.97 | 78.45 | 19.06 | 21.52 |

The fit over volume was repeated without an outer volume.

| Fit | B (GPa) | α volume (10⁻⁶/K) |
| --- | --- | --- |
| All volumes | 73.88 | 26.53 |
| Without the smallest | 74.65 | 26.32 |
| Without the largest | 73.99 | 26.54 |

The potential was tested against r²SCAN+rVV10 in a cell of 60 atoms of ordering F1-3, at rest and with every atom moved at random by about 0.06 Å along each axis, one way and then the opposite way. The part of the forces that changes sign is harmonic, and the part that keeps its sign is anharmonic.

| Part | DFT's rms force (eV/Å) | The potential's over DFT's, by least squares | Rms miss |
| --- | --- | --- | --- |
| Harmonic | 1.3725 | 0.99 | 3% |
| Anharmonic | 0.3221 | 0.99 | 2% |

Scaling each set of constants to match DFT gives a further row. The expansion goes as the cubic constants over the square of the harmonic ones, γ as their plain ratio, B as the harmonic ones, and the entropy as −1.5R times their logarithm.

| Value | Source | Arithmetic | Change |
| --- | --- | --- | --- |
| Volume expansion, first order (10⁻⁶/K) | supercell, mesh and strain | 25.49 − 25.53 | −0.04 |
| Volume expansion, first order (10⁻⁶/K) | the two theories | 26.53 − 25.53 | 1.00 |
| Volume expansion, first order (10⁻⁶/K) | the potential against DFT | 25.53 × (0.99²/0.99 − 1) | −0.26 |
| Volume expansion, quasi-harmonic over volume (10⁻⁶/K) | the two theories | 25.53 − 26.53 | −1.00 |
| Volume expansion, quasi-harmonic over volume (10⁻⁶/K) | the fit's range | 26.32 − 26.53 | −0.21 |
| Volume expansion, quasi-harmonic over volume (10⁻⁶/K) | the potential against DFT | 26.53 × (0.99²/0.99 − 1) | −0.27 |
| Grüneisen parameter, αBV/Cv | supercell, mesh and strain | 0.97 − 0.98 | −0.01 |
| Grüneisen parameter, αBV/Cv | the two theories | 1.00 × 0.0382, which is BV/Cv in 10⁶ K | 0.04 |
| Grüneisen parameter, αBV/Cv | the potential against DFT | 0.98 × (0.99/0.99 − 1) | 0.00 |
| Cp (J/(K mol of atoms)) | supercell, mesh and strain | 19.06 − 19.05 | 0.01 |
| Cp (J/(K mol of atoms)) | the expansion's bar | 2 × 1.03/25.53 × 0.14, which is Cp − Cv | 0.01 |
| Vibrational entropy (J/(K mol of atoms)) | supercell, mesh and strain | 21.52 − 21.51 | 0.01 |
| Vibrational entropy (J/(K mol of atoms)) | the potential against DFT | 1.5R × ln 0.99 | −0.13 |
| Static bulk modulus (GPa) | supercell, mesh and strain | 78.45 − 78.47 | −0.02 |
| Static bulk modulus (GPa) | the potential against DFT | 78.47 × (1/0.99 − 1) | 0.79 |
| Bulk modulus, quasi-harmonic over volume (GPa) | the fit's range | 74.65 − 73.88 | 0.77 |
| Bulk modulus, quasi-harmonic over volume (GPa) | the potential against DFT | 73.88 × (1/0.99 − 1) | 0.75 |

A value's bar is the root of the sum of the squares of its changes, and at least one in the last place that is printed.

### Ordering F1-37

The ordering (P1, 60 atoms) was taken from DFT and relaxed again in the learned potential, since phonons need a structure at rest in the forces that are used. Its volume went from 15.548 to 15.366 Å³ per atom, a change of −1.2%, and the furthest that an atom moved within the cell was 0.024 Å. The conventional cell is then a = 9.233, b = 9.264 and c = 12.753 Å, with α = 83.2°, β = 77.0° and γ = 60.2°.

The force constants come from moving each of the 60 atoms of the primitive cell by ±0.02 Å along three axes, in a supercell of 2940 atoms whose shortest repeat is 36.7 Å. On a mesh of 8×8×4 wave vectors, which avoids Γ, the frequencies reach 22.73 THz and average 10.71 THz. As interpolated, the lowest is imaginary, at 0.38i THz, and the 0.02% of the modes that are imaginary or under 0.1 THz are left out of every sum.

The softest interpolated modes were calculated again in supercells that hold their wave vectors, which are given in the conventional cell's reciprocal axes.

| q | Atoms in the supercell | Lowest mode as interpolated (THz) | Calculated directly (THz) |
| --- | --- | --- | --- |
| (−1/11, 1/11, 1/11) | 660 | 0.48i | 0.52 |
| (0, 0, 1/2) | 120 | 0.77i | 0.65 |

The mesh's modes are spread as follows, per atom of the crystal. Each mode is divided among the elements by their shares of its kinetic energy.

| Frequency (THz) | All | O | K | Au | Sb | Tl |
| --- | --- | --- | --- | --- | --- | --- |
| 0.00 to 0.76 | 0.0048 | 0.0008 | 0.0004 | 0.0006 | 0.0021 | 0.0009 |
| 0.76 to 1.52 | 0.0691 | 0.0071 | 0.0047 | 0.0078 | 0.0173 | 0.0322 |
| 1.52 to 2.27 | 0.1512 | 0.0168 | 0.0128 | 0.0359 | 0.0402 | 0.0455 |
| 2.27 to 3.03 | 0.1594 | 0.0226 | 0.0347 | 0.0280 | 0.0611 | 0.0130 |
| 3.03 to 3.79 | 0.1629 | 0.0183 | 0.0821 | 0.0075 | 0.0517 | 0.0034 |
| 3.79 to 4.55 | 0.1617 | 0.0179 | 0.0896 | 0.0040 | 0.0478 | 0.0024 |
| 4.55 to 5.30 | 0.2077 | 0.0269 | 0.1201 | 0.0074 | 0.0519 | 0.0014 |
| 5.30 to 6.06 | 0.0698 | 0.0165 | 0.0207 | 0.0032 | 0.0291 | 0.0003 |
| 6.06 to 6.82 | 0.1522 | 0.1114 | 0.0150 | 0.0005 | 0.0251 | 0.0002 |
| 6.82 to 7.58 | 0.1443 | 0.1050 | 0.0080 | 0.0006 | 0.0305 | 0.0002 |
| 7.58 to 8.34 | 0.1561 | 0.1122 | 0.0070 | 0.0015 | 0.0352 | 0.0002 |
| 8.34 to 9.09 | 0.1156 | 0.0628 | 0.0024 | 0.0007 | 0.0495 | 0.0001 |
| 9.09 to 9.85 | 0.0611 | 0.0279 | 0.0005 | 0.0001 | 0.0325 | 0.0000 |
| 9.85 to 10.61 | 0.0895 | 0.0549 | 0.0004 | 0.0003 | 0.0338 | 0.0000 |
| 10.61 to 11.37 | 0.0486 | 0.0403 | 0.0002 | 0.0001 | 0.0079 | 0.0000 |
| 11.37 to 12.13 | 0.0454 | 0.0354 | 0.0002 | 0.0004 | 0.0094 | 0.0000 |
| 14.40 to 15.16 | 0.1018 | 0.0999 | 0.0000 | 0.0001 | 0.0018 | 0.0000 |
| 15.16 to 15.91 | 0.1178 | 0.1089 | 0.0001 | 0.0002 | 0.0086 | 0.0000 |
| 15.91 to 16.67 | 0.1632 | 0.1479 | 0.0002 | 0.0002 | 0.0150 | 0.0000 |
| 16.67 to 17.43 | 0.1299 | 0.1171 | 0.0001 | 0.0001 | 0.0127 | 0.0000 |
| 17.43 to 18.19 | 0.1003 | 0.0924 | 0.0000 | 0.0000 | 0.0077 | 0.0000 |
| 18.19 to 18.95 | 0.0865 | 0.0812 | 0.0000 | 0.0000 | 0.0052 | 0.0000 |
| 18.95 to 19.70 | 0.0587 | 0.0542 | 0.0000 | 0.0000 | 0.0045 | 0.0000 |
| 19.70 to 20.46 | 0.2475 | 0.2367 | 0.0004 | 0.0000 | 0.0104 | 0.0000 |
| 20.46 to 21.22 | 0.1272 | 0.1195 | 0.0001 | 0.0000 | 0.0075 | 0.0000 |
| 21.22 to 21.98 | 0.0171 | 0.0167 | 0.0000 | 0.0001 | 0.0002 | 0.0000 |
| 21.98 to 22.73 | 0.0500 | 0.0487 | 0.0000 | 0.0006 | 0.0007 | 0.0000 |

#### Heat capacity and entropy

With x = hν/kT, a mode adds k·x²eˣ/(eˣ − 1)² to the heat capacity, k[x/(eˣ − 1) − ln(1 − e⁻ˣ)] to the entropy, and hν/2 + kT ln(1 − e⁻ˣ) to the free energy. These are averaged over the mesh, and given per atom. The mean square frequency is 159.02 THz², which corresponds to a Debye temperature of (h/k)·√(5⟨ν²⟩/3) = 781 K.

| T (K) | Free energy (meV) | Energy (meV) | Entropy (k) | Cv (k) | Cv (J/(g K)) |
| --- | --- | --- | --- | --- | --- |
| 0 | 66.45 | 66.45 | 0.0000 | 0.0000 | 0.0000 |
| 30 | 66.38 | 66.62 | 0.0935 | 0.2102 | 0.0333 |
| 40 | 66.26 | 66.86 | 0.1719 | 0.3421 | 0.0541 |
| 50 | 66.08 | 67.21 | 0.2626 | 0.4756 | 0.0753 |
| 75 | 65.24 | 68.58 | 0.5156 | 0.7857 | 0.1243 |
| 100 | 63.85 | 70.56 | 0.7787 | 1.0481 | 0.1659 |
| 125 | 61.89 | 73.07 | 1.0373 | 1.2737 | 0.2015 |
| 150 | 59.39 | 76.03 | 1.2876 | 1.4743 | 0.2333 |
| 200 | 52.81 | 83.14 | 1.7603 | 1.8150 | 0.2872 |
| 250 | 44.27 | 91.56 | 2.1950 | 2.0791 | 0.3290 |
| 300 | 33.94 | 100.97 | 2.5925 | 2.2770 | 0.3603 |
| 350 | 21.98 | 111.11 | 2.9551 | 2.4237 | 0.3835 |
| 400 | 8.52 | 121.80 | 3.2862 | 2.5332 | 0.4009 |
| 450 | −6.30 | 132.90 | 3.5896 | 2.6160 | 0.4140 |
| 500 | −22.37 | 144.31 | 3.8686 | 2.6795 | 0.4240 |
| 600 | −57.90 | 167.82 | 4.3656 | 2.7682 | 0.4380 |
| 700 | −97.42 | 191.93 | 4.7969 | 2.8253 | 0.4471 |
| 800 | −140.43 | 216.46 | 5.1769 | 2.8639 | 0.4532 |
| 900 | −186.53 | 241.26 | 5.5159 | 2.8911 | 0.4575 |
| 1000 | −235.40 | 266.26 | 5.8215 | 2.9110 | 0.4606 |

#### Stiffness

The cell was strained by ±0.6% in each of the six Voigt directions, with shears as engineering strains, and its atoms were relaxed each time. x, y and z are the Cartesian axes in which the conventional cell's unit vectors are a = (1.000, 0.000, 0.002), b = (0.498, 0.867, 0.000), c = (0.223, 0.009, 0.975). Stresses are in GPa, and positive in tension.

| Strain | xx | yy | zz | yz | xz | xy | Energy (meV/atom) | Largest shift (Å) |
| --- | --- | --- | --- | --- | --- | --- | --- | --- |
| +xx | 1.050 | 0.502 | 0.167 | −0.001 | −0.023 | 0.003 | 0.303 | 0.016 |
| −xx | −1.063 | −0.518 | −0.175 | 0.001 | 0.022 | −0.002 | 0.305 | 0.016 |
| +yy | 0.502 | 1.050 | 0.155 | −0.006 | 0.024 | −0.001 | 0.303 | 0.017 |
| −yy | −0.518 | −1.063 | −0.161 | 0.006 | −0.025 | 0.002 | 0.306 | 0.017 |
| +zz | 0.162 | 0.150 | 0.647 | −0.009 | 0.000 | −0.002 | 0.189 | 0.019 |
| −zz | −0.180 | −0.166 | −0.698 | 0.010 | −0.001 | 0.003 | 0.199 | 0.017 |
| +yz | −0.002 | −0.006 | −0.011 | 0.115 | −0.002 | 0.016 | 0.033 | 0.014 |
| −yz | 0.001 | 0.005 | 0.009 | −0.114 | 0.003 | −0.016 | 0.033 | 0.015 |
| +xz | −0.023 | 0.023 | −0.001 | −0.002 | 0.133 | 0.000 | 0.039 | 0.013 |
| −xz | 0.022 | −0.026 | −0.003 | 0.002 | −0.133 | 0.000 | 0.039 | 0.013 |
| +xy | 0.003 | −0.001 | −0.002 | 0.016 | 0.000 | 0.266 | 0.077 | 0.010 |
| −xy | −0.001 | 0.002 | 0.003 | −0.016 | 0.000 | −0.266 | 0.076 | 0.010 |

Each column of the stiffness is the difference between two such stresses over 0.012. So C₁₁ = (1.050 − (−1.063))/0.012 = 176.1 GPa. Making the matrix symmetric and giving it the relaxed structure's symmetry changes no entry by more than 0.1 GPa.

| C (GPa) | xx | yy | zz | yz | xz | xy |
| --- | --- | --- | --- | --- | --- | --- |
| xx | 176.1 | 85.0 | 28.5 | −0.2 | −3.8 | 0.4 |
| yy | 85.0 | 176.1 | 26.3 | −0.9 | 4.1 | −0.2 |
| zz | 28.5 | 26.3 | 112.1 | −1.6 | 0.1 | −0.4 |
| yz | −0.2 | −0.9 | −1.6 | 19.1 | −0.4 | 2.7 |
| xz | −3.8 | 4.1 | 0.1 | −0.4 | 22.2 | 0.0 |
| xy | 0.4 | −0.2 | −0.4 | 2.7 | 0.0 | 44.3 |

Its least eigenvalue is 18.7 GPa, so it resists every strain. Its inverse is the compliance S, and one over the sum of S's upper left nine entries is the static bulk modulus under even pressure, 73.8 GPa.

#### Grüneisen parameters

The force constants were calculated again in each of the twelve strained cells. A mode with eigenvector e and angular frequency ω then has γᵢ = −⟨e|∂D/∂εᵢ|e⟩/(2ω²) = −∂ln ω/∂εᵢ, where D is the dynamical matrix, and its volume parameter is the mean of γ along x, y and z. The optical modes at Γ are these. Modes within 0.005 THz share their mean. No separate long-range electric term is added to the phonons, so the splitting of longitudinal from transverse optical modes is missing at Γ and rough near it.

| Mode | THz | Mostly | γ xx | γ yy | γ zz | γ volume |
| --- | --- | --- | --- | --- | --- | --- |
| 4 | 0.94 | Tl 84% | 3.38 | 0.47 | −0.76 | 1.03 |
| 5 | 1.16 | Sb 55% | 2.25 | 1.65 | 3.38 | 2.43 |
| 6 | 1.26 | Sb 64% | 1.32 | 1.85 | 3.06 | 2.08 |
| 7 | 1.58 | Tl 54% | 0.91 | 1.78 | 2.34 | 1.68 |
| 8 | 1.73 | Tl 61% | 0.50 | 1.26 | 2.46 | 1.41 |
| 9 | 1.79 | Tl 68% | 1.20 | 0.73 | 1.91 | 1.28 |
| 10 | 1.92 | Tl 76% | 1.70 | 1.14 | 2.31 | 1.72 |
| 11 | 2.00 | Au 56% | 0.59 | 0.46 | 1.25 | 0.77 |
| 12 | 2.16 | Au 67% | 0.81 | 0.04 | 0.24 | 0.36 |
| 13 | 2.19 | Au 67% | 1.05 | 0.67 | 0.45 | 0.72 |
| 14 | 2.22 | Tl 64% | 1.06 | 0.51 | 2.26 | 1.28 |
| 15 | 2.34 | Au 76% | 2.32 | −0.19 | 0.40 | 0.84 |
| 16 | 2.57 | Sb 29% | 0.33 | 0.67 | 1.39 | 0.79 |
| 17 | 2.63 | Sb 34% | 0.53 | 0.10 | 1.36 | 0.66 |
| 18 | 2.78 | Sb 34% | 0.38 | 0.61 | 1.21 | 0.73 |
| 19 | 2.85 | K 40% | 0.77 | 1.13 | 2.08 | 1.33 |
| 20 | 2.90 | Sb 43% | 0.41 | 0.58 | 1.31 | 0.77 |
| 21 | 2.97 | Sb 53% | 1.00 | 1.08 | 2.03 | 1.37 |
| 22 | 3.01 | K 41% | 1.08 | 0.71 | 1.78 | 1.19 |
| 23 | 3.11 | K 53% | 0.86 | 0.96 | 1.40 | 1.07 |
| 24 | 3.14 | K 83% | 1.66 | 3.02 | 1.74 | 2.14 |
| 25 | 3.36 | Sb 50% | 0.00 | 0.85 | 1.39 | 0.74 |
| 26 | 3.41 | Sb 69% | −0.30 | −0.14 | 0.68 | 0.08 |
| 27 | 3.46 | Sb 57% | 0.01 | −0.08 | 0.59 | 0.17 |
| 28 | 3.46 | Sb 72% | 0.01 | −0.08 | 0.59 | 0.17 |
| 29 | 3.52 | Sb 71% | −0.16 | −0.29 | 0.40 | −0.02 |
| 30 | 3.55 | Sb 52% | 0.10 | 0.70 | 1.02 | 0.61 |
| 31 | 3.59 | Sb 56% | 0.35 | 0.05 | 0.93 | 0.44 |
| 32 | 3.65 | K 70% | 1.52 | 0.92 | 2.05 | 1.50 |
| 33 | 3.67 | Sb 44% | 0.63 | 0.77 | 1.70 | 1.04 |
| 34 | 3.77 | K 81% | 1.73 | 1.01 | 3.20 | 1.98 |
| 35 | 3.83 | K 66% | 1.14 | 1.54 | 2.15 | 1.61 |
| 36 | 3.90 | K 64% | 1.38 | 1.38 | 2.13 | 1.63 |
| 37 | 3.94 | K 75% | 1.03 | 1.39 | 2.87 | 1.76 |
| 38 | 4.16 | K 69% | 1.69 | 1.73 | 1.75 | 1.72 |
| 39 | 4.26 | K 76% | 1.59 | 1.31 | 2.74 | 1.88 |
| 40 | 4.35 | K 78% | 1.54 | 2.02 | 2.21 | 1.92 |
| 41 | 4.48 | K 72% | 1.59 | 1.41 | 2.05 | 1.68 |
| 42 | 4.57 | K 57% | 1.38 | 1.34 | 1.57 | 1.43 |
| 43 | 4.62 | K 67% | 1.60 | 1.76 | 2.58 | 1.98 |
| 44 | 4.67 | K 68% | 1.69 | 1.75 | 2.81 | 2.08 |
| 45 | 4.72 | K 60% | 1.41 | 1.83 | 2.43 | 1.89 |
| 46 | 4.78 | Sb 51% | 0.90 | 0.93 | 1.52 | 1.12 |
| 47 | 4.79 | K 67% | 1.85 | 1.54 | 2.66 | 2.02 |
| 48 | 4.83 | K 59% | 1.51 | 1.44 | 2.64 | 1.86 |
| 49 | 4.88 | K 51% | 1.24 | 1.45 | 2.54 | 1.74 |
| 50 | 4.91 | K 55% | 1.09 | 1.30 | 2.23 | 1.54 |
| 51 | 4.94 | K 77% | 1.72 | 1.60 | 2.41 | 1.91 |
| 52 | 4.98 | K 53% | 1.20 | 1.26 | 1.96 | 1.47 |
| 53 | 5.07 | Sb 42% | 0.91 | 1.00 | 1.65 | 1.19 |
| 54 | 5.29 | K 40% | 1.36 | 1.09 | 2.31 | 1.59 |
| 55 | 5.30 | K 52% | 1.35 | 1.22 | 2.24 | 1.60 |
| 56 | 5.79 | Sb 35% | 1.22 | 0.71 | 0.81 | 0.91 |
| 57 | 5.96 | Sb 49% | 0.75 | 1.14 | 0.41 | 0.77 |
| 58 | 5.99 | O 49% | 0.79 | 1.08 | 0.56 | 0.81 |
| 59 | 6.02 | Sb 47% | 0.74 | 1.04 | 0.51 | 0.76 |
| 60 | 6.11 | O 43% | 1.08 | 0.89 | 0.75 | 0.91 |
| 61 | 6.14 | Sb 51% | 0.65 | 1.04 | 0.64 | 0.77 |
| 62 | 6.18 | Sb 46% | 0.93 | 0.95 | 0.73 | 0.87 |
| 63 | 6.28 | O 73% | 0.89 | 0.99 | 0.73 | 0.87 |
| 64 | 6.29 | Sb 46% | 0.99 | 0.86 | 0.72 | 0.86 |
| 65 | 6.35 | O 46% | 1.12 | 0.80 | 1.11 | 1.01 |
| 66 | 6.39 | O 82% | 1.15 | 0.76 | 0.82 | 0.91 |
| 67 | 6.47 | O 75% | 0.97 | 0.73 | 0.61 | 0.77 |
| 68 | 6.60 | O 78% | 0.85 | 0.77 | 0.49 | 0.70 |
| 69 | 6.70 | O 78% | 0.86 | 1.10 | 1.03 | 1.00 |
| 70 | 6.74 | O 81% | 0.80 | 1.01 | 0.73 | 0.85 |
| 71 | 6.79 | O 84% | 0.93 | 0.94 | 0.71 | 0.86 |
| 72 | 6.86 | O 71% | 1.02 | 0.86 | 0.84 | 0.91 |
| 73 | 7.17 | O 84% | 1.07 | 1.04 | 0.51 | 0.87 |
| 74 | 7.21 | O 84% | 0.99 | 1.15 | 0.73 | 0.96 |
| 75 | 7.22 | O 82% | 0.99 | 1.15 | 0.73 | 0.96 |
| 76 | 7.40 | O 79% | 1.03 | 1.12 | 0.44 | 0.86 |
| 77 | 7.45 | O 82% | 1.21 | 0.90 | 0.72 | 0.94 |
| 78 | 7.57 | O 84% | 1.21 | 0.92 | 0.73 | 0.95 |
| 79 | 7.70 | O 86% | 1.09 | 1.13 | 0.56 | 0.93 |
| 80 | 7.80 | O 89% | 1.00 | 0.96 | 0.60 | 0.85 |
| 81 | 7.89 | O 83% | 0.82 | 1.12 | 0.46 | 0.80 |
| 82 | 8.07 | O 85% | 0.90 | 0.89 | 0.56 | 0.78 |
| 83 | 8.16 | O 85% | 1.26 | 1.18 | 0.71 | 1.05 |
| 84 | 8.25 | Sb 53% | 1.19 | 1.10 | 0.52 | 0.94 |
| 85 | 8.40 | O 63% | 1.11 | 1.18 | 0.59 | 0.96 |
| 86 | 8.44 | O 51% | 1.08 | 1.05 | 0.41 | 0.85 |
| 87 | 8.52 | Sb 52% | 1.20 | 1.13 | 0.49 | 0.94 |
| 88 | 8.79 | O 52% | 1.11 | 1.09 | 0.37 | 0.86 |
| 89 | 9.14 | Sb 71% | 0.66 | 0.65 | 0.19 | 0.50 |
| 90 | 9.20 | Sb 59% | 0.47 | 0.60 | 0.18 | 0.42 |
| 91 | 9.25 | O 55% | 0.45 | 0.49 | 0.24 | 0.39 |
| 92 | 9.28 | Sb 51% | 0.56 | 0.37 | 0.19 | 0.37 |
| 93 | 9.37 | O 53% | 0.52 | 0.54 | 0.29 | 0.45 |
| 94 | 9.41 | O 62% | 0.41 | 0.44 | 0.25 | 0.37 |
| 95 | 9.44 | O 68% | 0.43 | 0.44 | 0.25 | 0.37 |
| 96 | 9.47 | O 56% | 0.42 | 0.49 | 0.27 | 0.39 |
| 97 | 9.51 | O 53% | 0.49 | 0.49 | 0.28 | 0.42 |
| 98 | 9.53 | O 66% | 0.43 | 0.41 | 0.29 | 0.38 |
| 99 | 9.61 | O 60% | 0.47 | 0.53 | 0.39 | 0.46 |
| 100 | 9.64 | O 69% | 0.44 | 0.39 | 0.33 | 0.39 |
| 101 | 9.69 | O 59% | 0.55 | 0.64 | 0.41 | 0.53 |
| 102 | 9.77 | O 73% | 0.57 | 0.48 | 0.46 | 0.50 |
| 103 | 9.82 | O 70% | 0.64 | 0.38 | 0.52 | 0.51 |
| 104 | 9.97 | O 74% | 0.58 | 0.73 | 0.59 | 0.63 |
| 105 | 11.41 | O 83% | 0.61 | 0.58 | 0.29 | 0.49 |
| 106 | 11.53 | O 80% | 0.60 | 0.65 | 0.33 | 0.53 |
| 107 | 11.73 | O 76% | 0.64 | 0.59 | 0.39 | 0.54 |
| 108 | 11.93 | O 73% | 0.63 | 0.64 | 0.42 | 0.56 |
| 109 | 14.45 | O 98% | 1.61 | 1.47 | 0.36 | 1.14 |
| 110 | 14.52 | O 98% | 1.56 | 1.64 | 0.26 | 1.15 |
| 111 | 14.60 | O 99% | 1.54 | 1.71 | 0.42 | 1.22 |
| 112 | 14.66 | O 99% | 1.61 | 1.61 | 0.29 | 1.17 |
| 113 | 14.91 | O 99% | 1.53 | 1.60 | 0.23 | 1.12 |
| 114 | 14.96 | O 98% | 1.40 | 1.51 | 0.38 | 1.10 |
| 115 | 15.14 | O 98% | 1.37 | 1.45 | 0.32 | 1.05 |
| 116 | 15.15 | O 98% | 1.35 | 1.49 | 0.39 | 1.08 |
| 117 | 15.33 | O 91% | 1.27 | 1.30 | 0.46 | 1.01 |
| 118 | 15.44 | O 91% | 1.29 | 1.36 | 0.45 | 1.03 |
| 119 | 15.55 | O 92% | 1.42 | 1.24 | 0.49 | 1.05 |
| 120 | 15.60 | O 94% | 1.32 | 1.28 | 0.49 | 1.03 |
| 121 | 15.91 | O 88% | 1.24 | 1.29 | 0.33 | 0.95 |
| 122 | 15.99 | O 87% | 1.27 | 1.33 | 0.43 | 1.01 |
| 123 | 16.05 | O 87% | 1.19 | 1.40 | 0.36 | 0.98 |
| 124 | 16.21 | O 88% | 1.27 | 1.16 | 0.33 | 0.92 |
| 125 | 16.29 | O 89% | 1.35 | 1.26 | 0.39 | 1.00 |
| 126 | 16.39 | O 86% | 1.09 | 1.42 | 0.49 | 1.00 |
| 127 | 16.44 | O 87% | 1.33 | 1.19 | 0.33 | 0.95 |
| 128 | 16.50 | O 90% | 1.27 | 1.29 | 0.36 | 0.97 |
| 129 | 16.55 | O 90% | 1.28 | 1.33 | 0.57 | 1.06 |
| 130 | 16.59 | O 89% | 1.43 | 1.17 | 0.37 | 0.99 |
| 131 | 16.64 | O 91% | 1.17 | 1.38 | 0.44 | 1.00 |
| 132 | 16.76 | O 88% | 1.27 | 1.27 | 0.37 | 0.97 |
| 133 | 16.80 | O 88% | 1.11 | 1.35 | 0.40 | 0.96 |
| 134 | 16.82 | O 88% | 1.24 | 1.04 | 0.25 | 0.85 |
| 135 | 16.94 | O 92% | 1.19 | 1.35 | 0.45 | 0.99 |
| 136 | 16.97 | O 92% | 1.22 | 1.35 | 0.37 | 0.98 |
| 137 | 17.10 | O 88% | 1.25 | 1.13 | 0.36 | 0.91 |
| 138 | 17.14 | O 89% | 0.99 | 1.37 | 0.27 | 0.88 |
| 139 | 17.23 | O 89% | 1.22 | 1.09 | 0.31 | 0.87 |
| 140 | 17.33 | O 91% | 1.28 | 1.22 | 0.19 | 0.90 |
| 141 | 17.54 | O 91% | 1.11 | 1.11 | 0.10 | 0.77 |
| 142 | 17.68 | O 98% | 1.36 | 1.03 | 0.04 | 0.81 |
| 143 | 17.78 | O 97% | 1.30 | 1.02 | 0.20 | 0.84 |
| 144 | 17.81 | O 96% | 1.06 | 1.17 | 0.17 | 0.80 |
| 145 | 17.91 | O 98% | 1.20 | 1.12 | 0.22 | 0.85 |
| 146 | 18.02 | O 95% | 1.06 | 1.21 | 0.21 | 0.83 |
| 147 | 18.08 | O 98% | 0.99 | 1.20 | 0.23 | 0.81 |
| 148 | 18.09 | O 97% | 1.21 | 1.05 | 0.25 | 0.83 |
| 149 | 18.27 | O 88% | 0.97 | 1.23 | 0.18 | 0.80 |
| 150 | 18.80 | O 95% | 1.14 | 1.15 | 0.25 | 0.85 |
| 151 | 18.98 | O 95% | 1.12 | 1.14 | 0.14 | 0.80 |
| 152 | 19.61 | O 96% | 0.59 | 0.51 | 0.42 | 0.51 |
| 153 | 19.67 | O 96% | 0.43 | 0.57 | 0.41 | 0.47 |
| 154 | 19.75 | O 96% | 0.61 | 0.53 | 0.43 | 0.52 |
| 155 | 19.78 | O 96% | 0.49 | 0.67 | 0.44 | 0.53 |
| 156 | 19.81 | O 96% | 0.50 | 0.67 | 0.50 | 0.55 |
| 157 | 19.87 | O 96% | 0.59 | 0.67 | 0.41 | 0.55 |
| 158 | 19.91 | O 95% | 0.69 | 0.57 | 0.47 | 0.58 |
| 159 | 19.98 | O 96% | 0.48 | 0.72 | 0.46 | 0.55 |
| 160 | 20.06 | O 96% | 0.56 | 0.62 | 0.39 | 0.52 |
| 161 | 20.11 | O 94% | 0.74 | 0.71 | 0.33 | 0.59 |
| 162 | 20.14 | O 96% | 0.69 | 0.62 | 0.38 | 0.56 |
| 163 | 20.23 | O 96% | 0.67 | 0.52 | 0.42 | 0.54 |
| 164 | 20.26 | O 97% | 0.69 | 0.51 | 0.49 | 0.56 |
| 165 | 20.31 | O 96% | 0.72 | 0.59 | 0.43 | 0.58 |
| 166 | 20.37 | O 94% | 0.80 | 0.68 | 0.29 | 0.59 |
| 167 | 20.43 | O 97% | 0.84 | 0.84 | 0.41 | 0.70 |
| 168 | 20.45 | O 92% | 0.88 | 0.81 | 0.29 | 0.66 |
| 169 | 20.46 | O 94% | 0.79 | 0.90 | 0.32 | 0.67 |
| 170 | 20.51 | O 94% | 0.75 | 0.94 | 0.33 | 0.67 |
| 171 | 20.57 | O 94% | 0.94 | 0.85 | 0.33 | 0.71 |
| 172 | 20.61 | O 92% | 0.86 | 0.87 | 0.30 | 0.68 |
| 173 | 20.70 | O 93% | 1.02 | 0.73 | 0.28 | 0.68 |
| 174 | 20.75 | O 95% | 0.86 | 0.80 | 0.40 | 0.68 |
| 175 | 20.79 | O 96% | 1.02 | 0.77 | 0.30 | 0.70 |
| 176 | 20.98 | O 94% | 0.94 | 0.92 | 0.17 | 0.68 |
| 177 | 21.88 | O 98% | 0.32 | 0.24 | 1.04 | 0.53 |
| 178 | 22.00 | O 98% | 0.23 | 0.36 | 1.04 | 0.54 |
| 179 | 22.28 | O 97% | 0.24 | 0.37 | 1.03 | 0.55 |
| 180 | 22.50 | O 97% | 0.33 | 0.43 | 0.94 | 0.56 |

Over the whole mesh, with the branches numbered by frequency at each wave vector:

| Branch | Range (THz) | Mean γ | Its standard deviation | Heat capacity at 300 K (k) | Mostly |
| --- | --- | --- | --- | --- | --- |
| 1 | 0.38i to 0.92 | 1.41 | 3.95 | 0.960 | Tl 66% |
| 2 | 0.32 to 1.33 | 1.23 | 0.64 | 0.998 | Tl 35% |
| 3 | 0.50 to 1.44 | 0.82 | 0.69 | 0.997 | Tl 37% |
| 4 | 0.86 to 1.50 | 1.11 | 0.48 | 0.996 | Tl 45% |
| 5 | 1.04 to 1.64 | 0.95 | 0.52 | 0.995 | Tl 35% |
| 6 | 1.15 to 1.71 | 0.92 | 0.72 | 0.995 | Tl 41% |
| 7 | 1.57 to 1.78 | 0.86 | 0.44 | 0.994 | Tl 37% |
| 8 | 1.66 to 1.85 | 0.84 | 0.42 | 0.993 | Tl 41% |
| 9 | 1.71 to 1.92 | 0.77 | 0.48 | 0.993 | Tl 38% |
| 10 | 1.82 to 2.01 | 0.71 | 0.43 | 0.992 | Tl 29% |
| 11 | 1.88 to 2.10 | 0.63 | 0.20 | 0.991 | Au 30% |
| 12 | 1.99 to 2.19 | 0.58 | 0.22 | 0.991 | Sb 31% |
| 13 | 2.07 to 2.28 | 0.68 | 0.20 | 0.990 | Sb 32% |
| 14 | 2.14 to 2.37 | 0.71 | 0.22 | 0.989 | Sb 31% |
| 15 | 2.23 to 2.46 | 0.70 | 0.15 | 0.988 | Sb 33% |
| 16 | 2.30 to 2.56 | 0.70 | 0.17 | 0.988 | Sb 36% |
| 17 | 2.38 to 2.68 | 0.63 | 0.17 | 0.987 | Sb 39% |
| 18 | 2.48 to 2.77 | 0.67 | 0.18 | 0.986 | Sb 38% |
| 19 | 2.53 to 2.83 | 0.76 | 0.18 | 0.985 | Sb 41% |
| 20 | 2.65 to 2.90 | 0.81 | 0.18 | 0.984 | Sb 43% |
| 21 | 2.74 to 2.98 | 0.85 | 0.18 | 0.983 | Sb 41% |
| 22 | 2.81 to 3.03 | 0.97 | 0.27 | 0.982 | K 38% |
| 23 | 2.88 to 3.13 | 0.99 | 0.31 | 0.981 | K 39% |
| 24 | 2.94 to 3.25 | 1.04 | 0.36 | 0.980 | K 42% |
| 25 | 3.02 to 3.33 | 1.00 | 0.38 | 0.979 | K 41% |
| 26 | 3.09 to 3.37 | 1.11 | 0.34 | 0.978 | K 46% |
| 27 | 3.18 to 3.45 | 1.13 | 0.39 | 0.977 | K 47% |
| 28 | 3.26 to 3.52 | 1.19 | 0.36 | 0.976 | K 50% |
| 29 | 3.37 to 3.59 | 1.24 | 0.27 | 0.975 | K 52% |
| 30 | 3.45 to 3.68 | 1.23 | 0.21 | 0.974 | K 52% |
| 31 | 3.54 to 3.77 | 1.33 | 0.18 | 0.972 | K 55% |
| 32 | 3.62 to 3.85 | 1.36 | 0.17 | 0.971 | K 56% |
| 33 | 3.68 to 3.92 | 1.40 | 0.16 | 0.970 | K 55% |
| 34 | 3.74 to 3.95 | 1.40 | 0.17 | 0.969 | K 55% |
| 35 | 3.84 to 4.01 | 1.40 | 0.16 | 0.968 | K 55% |
| 36 | 3.90 to 4.10 | 1.38 | 0.20 | 0.966 | K 51% |
| 37 | 3.93 to 4.16 | 1.52 | 0.24 | 0.965 | K 56% |
| 38 | 4.11 to 4.26 | 1.59 | 0.25 | 0.963 | K 60% |
| 39 | 4.16 to 4.34 | 1.54 | 0.23 | 0.962 | K 57% |
| 40 | 4.23 to 4.41 | 1.55 | 0.18 | 0.961 | K 58% |
| 41 | 4.29 to 4.48 | 1.53 | 0.16 | 0.960 | K 57% |
| 42 | 4.35 to 4.58 | 1.56 | 0.16 | 0.958 | K 55% |
| 43 | 4.44 to 4.67 | 1.67 | 0.22 | 0.957 | K 58% |
| 44 | 4.51 to 4.70 | 1.67 | 0.20 | 0.956 | K 58% |
| 45 | 4.58 to 4.76 | 1.66 | 0.22 | 0.955 | K 57% |
| 46 | 4.63 to 4.79 | 1.74 | 0.22 | 0.954 | K 61% |
| 47 | 4.70 to 4.84 | 1.76 | 0.19 | 0.953 | K 62% |
| 48 | 4.79 to 4.88 | 1.80 | 0.17 | 0.952 | K 63% |
| 49 | 4.83 to 4.93 | 1.77 | 0.21 | 0.951 | K 62% |
| 50 | 4.88 to 4.98 | 1.79 | 0.15 | 0.950 | K 63% |
| 51 | 4.96 to 5.05 | 1.67 | 0.14 | 0.948 | K 59% |
| 52 | 5.00 to 5.10 | 1.66 | 0.13 | 0.947 | K 59% |
| 53 | 5.06 to 5.17 | 1.57 | 0.17 | 0.946 | K 55% |
| 54 | 5.08 to 5.30 | 1.51 | 0.28 | 0.945 | K 50% |
| 55 | 5.15 to 5.66 | 1.42 | 0.32 | 0.943 | K 42% |
| 56 | 5.24 to 5.81 | 1.19 | 0.27 | 0.940 | Sb 37% |
| 57 | 5.30 to 5.93 | 1.16 | 0.20 | 0.937 | Sb 40% |
| 58 | 5.38 to 5.98 | 0.92 | 0.17 | 0.933 | Sb 50% |
| 59 | 5.47 to 6.03 | 1.00 | 0.22 | 0.931 | Sb 47% |
| 60 | 6.03 to 6.20 | 1.12 | 0.17 | 0.924 | K 47% |
| 61 | 6.15 to 6.31 | 0.78 | 0.04 | 0.920 | O 76% |
| 62 | 6.19 to 6.34 | 0.80 | 0.04 | 0.920 | O 75% |
| 63 | 6.26 to 6.42 | 0.80 | 0.05 | 0.917 | O 79% |
| 64 | 6.34 to 6.52 | 0.81 | 0.04 | 0.916 | O 78% |
| 65 | 6.38 to 6.57 | 0.82 | 0.06 | 0.914 | O 78% |
| 66 | 6.40 to 6.64 | 0.86 | 0.05 | 0.913 | O 77% |
| 67 | 6.48 to 6.78 | 0.78 | 0.03 | 0.910 | O 80% |
| 68 | 6.61 to 6.85 | 0.84 | 0.04 | 0.908 | O 77% |
| 69 | 6.71 to 6.99 | 0.87 | 0.04 | 0.905 | O 73% |
| 70 | 6.74 to 7.08 | 0.88 | 0.06 | 0.903 | O 69% |
| 71 | 6.78 to 7.21 | 0.87 | 0.05 | 0.901 | O 70% |
| 72 | 6.85 to 7.34 | 0.86 | 0.05 | 0.898 | O 66% |
| 73 | 7.13 to 7.42 | 0.88 | 0.06 | 0.895 | O 74% |
| 74 | 7.19 to 7.48 | 0.88 | 0.05 | 0.893 | O 76% |
| 75 | 7.22 to 7.55 | 0.89 | 0.05 | 0.891 | O 75% |
| 76 | 7.33 to 7.64 | 0.89 | 0.05 | 0.889 | O 74% |
| 77 | 7.40 to 7.70 | 0.87 | 0.06 | 0.887 | O 73% |
| 78 | 7.51 to 7.80 | 0.88 | 0.06 | 0.885 | O 75% |
| 79 | 7.64 to 7.87 | 0.86 | 0.08 | 0.882 | O 73% |
| 80 | 7.69 to 7.94 | 0.86 | 0.09 | 0.880 | O 74% |
| 81 | 7.85 to 7.99 | 0.77 | 0.04 | 0.877 | O 76% |
| 82 | 7.94 to 8.07 | 0.80 | 0.05 | 0.874 | O 74% |
| 83 | 8.01 to 8.23 | 0.85 | 0.08 | 0.871 | O 71% |
| 84 | 8.08 to 8.28 | 0.86 | 0.08 | 0.869 | O 72% |
| 85 | 8.12 to 8.38 | 0.81 | 0.07 | 0.867 | O 70% |
| 86 | 8.18 to 8.45 | 0.79 | 0.06 | 0.866 | O 65% |
| 87 | 8.23 to 8.53 | 0.79 | 0.09 | 0.864 | O 62% |
| 88 | 8.28 to 8.79 | 0.71 | 0.08 | 0.859 | O 66% |
| 89 | 8.33 to 9.13 | 0.60 | 0.09 | 0.855 | O 56% |
| 90 | 8.38 to 9.17 | 0.60 | 0.09 | 0.854 | O 54% |
| 91 | 8.43 to 9.25 | 0.57 | 0.09 | 0.852 | O 52% |
| 92 | 8.57 to 9.28 | 0.62 | 0.13 | 0.850 | O 55% |
| 93 | 8.68 to 9.32 | 0.56 | 0.04 | 0.843 | Sb 52% |
| 94 | 8.76 to 9.36 | 0.54 | 0.05 | 0.841 | Sb 53% |
| 95 | 8.81 to 9.39 | 0.54 | 0.04 | 0.839 | Sb 62% |
| 96 | 8.85 to 9.44 | 0.56 | 0.05 | 0.837 | Sb 63% |
| 97 | 9.54 to 10.18 | 0.39 | 0.03 | 0.816 | O 60% |
| 98 | 9.62 to 10.23 | 0.40 | 0.03 | 0.813 | O 62% |
| 99 | 9.66 to 10.34 | 0.39 | 0.02 | 0.809 | O 60% |
| 100 | 9.69 to 10.41 | 0.42 | 0.03 | 0.806 | O 62% |
| 101 | 9.75 to 10.57 | 0.40 | 0.03 | 0.801 | O 58% |
| 102 | 9.82 to 10.65 | 0.42 | 0.03 | 0.798 | O 60% |
| 103 | 9.88 to 11.04 | 0.48 | 0.01 | 0.788 | O 79% |
| 104 | 10.08 to 11.16 | 0.50 | 0.03 | 0.780 | O 85% |
| 105 | 11.15 to 11.42 | 0.51 | 0.02 | 0.768 | O 84% |
| 106 | 11.23 to 11.55 | 0.54 | 0.01 | 0.764 | O 82% |
| 107 | 11.45 to 11.74 | 0.57 | 0.02 | 0.757 | O 77% |
| 108 | 11.55 to 11.94 | 0.59 | 0.01 | 0.752 | O 76% |
| 109 | 14.45 to 14.76 | 1.16 | 0.02 | 0.646 | O 98% |
| 110 | 14.53 to 14.81 | 1.16 | 0.02 | 0.643 | O 98% |
| 111 | 14.61 to 14.90 | 1.17 | 0.04 | 0.641 | O 98% |
| 112 | 14.66 to 14.96 | 1.14 | 0.02 | 0.638 | O 98% |
| 113 | 14.91 to 15.06 | 1.10 | 0.02 | 0.632 | O 99% |
| 114 | 14.97 to 15.14 | 1.08 | 0.02 | 0.630 | O 98% |
| 115 | 15.11 to 15.51 | 1.05 | 0.03 | 0.620 | O 94% |
| 116 | 15.15 to 15.56 | 1.06 | 0.04 | 0.617 | O 95% |
| 117 | 15.33 to 15.62 | 1.01 | 0.04 | 0.612 | O 91% |
| 118 | 15.47 to 15.69 | 1.03 | 0.04 | 0.609 | O 91% |
| 119 | 15.57 to 15.77 | 1.02 | 0.03 | 0.606 | O 92% |
| 120 | 15.62 to 15.88 | 1.00 | 0.04 | 0.603 | O 92% |
| 121 | 15.80 to 15.97 | 1.00 | 0.04 | 0.600 | O 91% |
| 122 | 15.86 to 16.00 | 1.01 | 0.04 | 0.597 | O 90% |
| 123 | 15.95 to 16.11 | 0.99 | 0.03 | 0.595 | O 91% |
| 124 | 16.03 to 16.22 | 0.97 | 0.03 | 0.590 | O 91% |
| 125 | 16.10 to 16.29 | 0.97 | 0.03 | 0.588 | O 91% |
| 126 | 16.21 to 16.43 | 0.96 | 0.02 | 0.584 | O 91% |
| 127 | 16.25 to 16.45 | 0.96 | 0.03 | 0.582 | O 90% |
| 128 | 16.35 to 16.55 | 0.96 | 0.04 | 0.579 | O 91% |
| 129 | 16.40 to 16.58 | 0.98 | 0.05 | 0.577 | O 91% |
| 130 | 16.50 to 16.65 | 0.97 | 0.04 | 0.574 | O 90% |
| 131 | 16.57 to 16.72 | 0.95 | 0.04 | 0.572 | O 90% |
| 132 | 16.66 to 16.77 | 0.98 | 0.03 | 0.569 | O 91% |
| 133 | 16.72 to 16.85 | 0.94 | 0.03 | 0.567 | O 90% |
| 134 | 16.78 to 16.94 | 0.92 | 0.03 | 0.564 | O 90% |
| 135 | 16.90 to 17.01 | 0.96 | 0.03 | 0.561 | O 90% |
| 136 | 16.92 to 17.09 | 0.92 | 0.02 | 0.558 | O 90% |
| 137 | 17.08 to 17.19 | 0.92 | 0.02 | 0.554 | O 90% |
| 138 | 17.13 to 17.34 | 0.89 | 0.03 | 0.549 | O 90% |
| 139 | 17.24 to 17.52 | 0.84 | 0.04 | 0.544 | O 90% |
| 140 | 17.35 to 17.74 | 0.80 | 0.03 | 0.538 | O 91% |
| 141 | 17.57 to 17.85 | 0.80 | 0.02 | 0.534 | O 91% |
| 142 | 17.68 to 18.05 | 0.80 | 0.02 | 0.529 | O 92% |
| 143 | 17.74 to 18.12 | 0.80 | 0.02 | 0.525 | O 92% |
| 144 | 17.81 to 18.20 | 0.81 | 0.02 | 0.521 | O 92% |
| 145 | 17.91 to 18.40 | 0.81 | 0.02 | 0.517 | O 94% |
| 146 | 18.02 to 18.48 | 0.81 | 0.02 | 0.512 | O 95% |
| 147 | 18.09 to 18.60 | 0.82 | 0.02 | 0.508 | O 95% |
| 148 | 18.13 to 18.68 | 0.82 | 0.01 | 0.505 | O 94% |
| 149 | 18.46 to 18.80 | 0.84 | 0.02 | 0.497 | O 94% |
| 150 | 18.76 to 18.96 | 0.80 | 0.02 | 0.492 | O 93% |
| 151 | 18.97 to 19.61 | 0.64 | 0.07 | 0.477 | O 90% |
| 152 | 19.20 to 19.67 | 0.61 | 0.05 | 0.472 | O 92% |
| 153 | 19.42 to 19.73 | 0.58 | 0.04 | 0.468 | O 93% |
| 154 | 19.59 to 19.76 | 0.56 | 0.03 | 0.464 | O 95% |
| 155 | 19.71 to 19.82 | 0.54 | 0.02 | 0.462 | O 96% |
| 156 | 19.81 to 19.88 | 0.54 | 0.01 | 0.459 | O 96% |
| 157 | 19.84 to 19.93 | 0.54 | 0.01 | 0.457 | O 96% |
| 158 | 19.91 to 19.99 | 0.55 | 0.02 | 0.455 | O 95% |
| 159 | 19.96 to 20.07 | 0.56 | 0.02 | 0.454 | O 95% |
| 160 | 20.01 to 20.10 | 0.56 | 0.02 | 0.452 | O 96% |
| 161 | 20.06 to 20.16 | 0.57 | 0.03 | 0.450 | O 95% |
| 162 | 20.10 to 20.19 | 0.54 | 0.03 | 0.449 | O 96% |
| 163 | 20.16 to 20.25 | 0.55 | 0.02 | 0.447 | O 96% |
| 164 | 20.19 to 20.30 | 0.57 | 0.02 | 0.446 | O 96% |
| 165 | 20.23 to 20.34 | 0.57 | 0.02 | 0.444 | O 96% |
| 166 | 20.28 to 20.40 | 0.60 | 0.02 | 0.442 | O 95% |
| 167 | 20.34 to 20.44 | 0.62 | 0.03 | 0.441 | O 95% |
| 168 | 20.39 to 20.48 | 0.64 | 0.03 | 0.440 | O 96% |
| 169 | 20.42 to 20.55 | 0.66 | 0.03 | 0.438 | O 95% |
| 170 | 20.49 to 20.62 | 0.69 | 0.02 | 0.435 | O 94% |
| 171 | 20.56 to 20.68 | 0.69 | 0.02 | 0.433 | O 94% |
| 172 | 20.61 to 20.75 | 0.70 | 0.01 | 0.431 | O 94% |
| 173 | 20.66 to 20.78 | 0.67 | 0.02 | 0.430 | O 94% |
| 174 | 20.74 to 20.87 | 0.68 | 0.02 | 0.427 | O 94% |
| 175 | 20.79 to 20.99 | 0.70 | 0.02 | 0.425 | O 94% |
| 176 | 20.96 to 21.34 | 0.67 | 0.01 | 0.420 | O 93% |
| 177 | 21.88 to 21.91 | 0.53 | 0.00 | 0.393 | O 98% |
| 178 | 22.00 to 22.06 | 0.55 | 0.00 | 0.389 | O 98% |
| 179 | 22.23 to 22.44 | 0.57 | 0.01 | 0.381 | O 97% |
| 180 | 22.40 to 22.73 | 0.53 | 0.01 | 0.375 | O 97% |

#### Expansion to first order

Warming at a fixed cell builds up a thermal pressure, positive in compression, whose slope with temperature is Σ c·γᵢ/V over the modes, where c is a mode's heat capacity. Letting the cell yield turns that into α = S·Σ c·γ/V. At 300 K, Cv = 2.2770 k per atom and V = 15.366 Å³ per atom, so Cv/V = 2.0458 MPa/K.

| Direction | γ, weighted by heat capacity | Thermal pressure's slope (MPa/K) | α (10⁻⁶/K) |
| --- | --- | --- | --- |
| xx | 0.958 | 1.959 | 5.91 |
| yy | 0.928 | 1.899 | 5.80 |
| zz | 0.960 | 1.965 | 14.68 |
| yz | −0.011 | −0.022 | 0.32 |
| xz | −0.022 | −0.046 | −2.20 |
| xy | 0.014 | 0.028 | 0.72 |

The first three add up to a volume coefficient of 26.4×10⁻⁶/K, and the shears are engineering strains. The tensor's principal values are 5.4, 6.2, 14.8×10⁻⁶/K. Zero-point motion alone swells the static cell by 0.68% in volume. The heat capacity at constant pressure adds T·V·α·C·α, which is 0.0172 k per atom at 300 K.

| T (K) | γ = αBV/Cv | α along a (10⁻⁶/K) | along b | along c | α volume | Volume over the static one (%) | Cp (J/(K mol of atoms)) |
| --- | --- | --- | --- | --- | --- | --- | --- |
| 30 | 1.143 | 0.45 | 0.38 | 1.92 | 2.92 | 0.687 | 1.748 |
| 40 | 1.175 | 0.68 | 0.61 | 3.29 | 4.89 | 0.691 | 2.845 |
| 50 | 1.200 | 0.95 | 0.90 | 4.68 | 6.95 | 0.697 | 3.956 |
| 75 | 1.194 | 1.65 | 1.68 | 7.53 | 11.42 | 0.720 | 6.540 |
| 100 | 1.153 | 2.31 | 2.39 | 9.39 | 14.71 | 0.753 | 8.731 |
| 125 | 1.109 | 2.92 | 3.04 | 10.61 | 17.20 | 0.793 | 10.616 |
| 150 | 1.071 | 3.49 | 3.64 | 11.46 | 19.22 | 0.839 | 12.297 |
| 200 | 1.013 | 4.51 | 4.70 | 12.57 | 22.38 | 0.943 | 15.160 |
| 250 | 0.976 | 5.30 | 5.52 | 13.28 | 24.70 | 1.061 | 17.392 |
| 300 | 0.952 | 5.90 | 6.13 | 13.77 | 26.38 | 1.189 | 19.075 |
| 350 | 0.936 | 6.34 | 6.59 | 14.11 | 27.61 | 1.324 | 20.335 |
| 400 | 0.925 | 6.67 | 6.92 | 14.36 | 28.51 | 1.464 | 21.285 |
| 450 | 0.917 | 6.92 | 7.18 | 14.54 | 29.19 | 1.609 | 22.013 |
| 500 | 0.911 | 7.11 | 7.37 | 14.69 | 29.71 | 1.756 | 22.581 |
| 600 | 0.903 | 7.37 | 7.64 | 14.88 | 30.43 | 2.057 | 23.398 |
| 700 | 0.899 | 7.54 | 7.81 | 15.01 | 30.90 | 2.364 | 23.950 |
| 800 | 0.895 | 7.66 | 7.93 | 15.09 | 31.21 | 2.674 | 24.347 |
| 900 | 0.893 | 7.74 | 8.01 | 15.15 | 31.43 | 2.988 | 24.649 |
| 1000 | 0.892 | 7.79 | 8.07 | 15.19 | 31.59 | 3.303 | 24.889 |

Under 30 K the mesh is too coarse for the few modes that count.

#### The quasi-harmonic approximation over volume

At each of these volumes the cell's shape and the atoms were relaxed in the static potential, and the phonons were calculated again. Energies are in meV per atom, the static one being measured from the static minimum.

| Change (%) | Volume (Å³/atom) | Static energy | Static pressure (GPa) | Lowest mode (THz) | Mean (THz) | Phonons' free energy at 0 K | 300 K | 600 K | 900 K | In the fit |
| --- | --- | --- | --- | --- | --- | --- | --- | --- | --- | --- |
| −3.5 | 14.829 | 4.75 | 2.953 | 0.37i | 11.003 | 68.26 | 36.97 | −52.72 | −179.02 | yes |
| −2.0 | 15.059 | 1.49 | 1.597 | 0.38i | 10.874 | 67.46 | 35.66 | −54.97 | −182.27 | yes |
| −1.0 | 15.213 | 0.36 | 0.769 | 0.38i | 10.791 | 66.94 | 34.79 | −56.44 | −184.40 | yes |
| 0.0 | 15.366 | 0.00 | 0.000 | 0.38i | 10.711 | 66.45 | 33.96 | −57.87 | −186.48 | yes |
| 1.0 | 15.520 | 0.34 | −0.708 | 0.40i | 10.634 | 65.97 | 33.12 | −59.33 | −188.59 | yes |
| 2.0 | 15.674 | 1.34 | −1.353 | 0.40i | 10.562 | 65.52 | 32.34 | −60.68 | −190.55 | yes |
| 3.5 | 15.904 | 3.91 | −2.195 | 0.42i | 10.463 | 64.91 | 31.22 | −62.63 | −193.39 | yes |
| 5.0 | 16.135 | 7.57 | −2.857 | 0.45i | 10.380 | 64.39 | 30.19 | −64.46 | −196.06 | yes |
| 7.0 | 16.442 | 13.60 | −3.346 | 0.49i | 10.315 | 63.99 | 29.34 | −65.96 | −198.23 | no |
| 9.5 | 16.826 | 21.31 | −2.804 | 0.80i | 10.379 | 64.39 | 29.92 | −64.95 | −196.70 | no |

Modes that are imaginary or under 0.1 THz are left out of the sums, and take their entropy with them. So the fit uses the longest run of volumes round the static one in which a real lowest mode keeps a third of its frequency, the share that is left out changes by under 0.05%, the cell relaxed, and the results lie on smooth curves.

The static energy is fitted by a third-order Birch–Murnaghan curve, which gives the calculated pressures within 0.06 GPa, and the phonons' free energy by a parabola, which misses it at 300 K by at most 0.018 meV per atom. Their sum F is least at the equilibrium volume. There B = V·∂²F/∂V², α = (∂s/∂V)/B with s the entropy, and Cp = Cv + T·V·B·α².

| T (K) | Volume (Å³/atom) | B (GPa) | α volume (10⁻⁶/K) | The same to first order | Cp (J/(K mol of atoms)) |
| --- | --- | --- | --- | --- | --- |
| 0 | 15.4689 | 71.8 | 0.0 | 0.0 | 0.000 |
| 50 | 15.4709 | 71.7 | 6.9 | 6.9 | 4.002 |
| 75 | 15.4745 | 71.5 | 11.4 | 11.4 | 6.594 |
| 100 | 15.4794 | 71.3 | 14.7 | 14.7 | 8.784 |
| 125 | 15.4856 | 71.1 | 17.2 | 17.2 | 10.671 |
| 150 | 15.4928 | 70.8 | 19.3 | 19.2 | 12.355 |
| 200 | 15.5091 | 70.3 | 22.5 | 22.4 | 15.223 |
| 250 | 15.5274 | 69.7 | 24.9 | 24.7 | 17.455 |
| 300 | 15.5476 | 69.1 | 26.7 | 26.4 | 19.135 |
| 350 | 15.5689 | 68.6 | 28.0 | 27.6 | 20.390 |
| 400 | 15.5911 | 68.0 | 29.1 | 28.5 | 21.335 |
| 450 | 15.6142 | 67.4 | 29.9 | 29.2 | 22.058 |
| 500 | 15.6378 | 66.8 | 30.5 | 29.7 | 22.621 |
| 600 | 15.6864 | 65.7 | 31.5 | 30.4 | 23.427 |
| 700 | 15.7364 | 64.5 | 32.2 | 30.9 | 23.971 |
| 800 | 15.7876 | 63.4 | 32.7 | 31.2 | 24.361 |
| 900 | 15.8396 | 62.3 | 33.2 | 31.4 | 24.656 |
| 1000 | 15.8924 | 61.3 | 33.6 | 31.6 | 24.889 |

#### Error bars

The first-order calculation was repeated with a supercell of 1080 atoms, a mesh of 6×6×4 and strains of ±1.0%. Its lowest mode is 0.15i THz. At 300 K the two runs give the following.

| Run | α along a (10⁻⁶/K) | along b | along c | α volume | γ = αBV/Cv | Static B (GPa) | Cp (J/(K mol of atoms)) | Entropy (J/(K mol of atoms)) |
| --- | --- | --- | --- | --- | --- | --- | --- | --- |
| Main | 5.90 | 6.13 | 13.77 | 26.38 | 0.95 | 73.82 | 19.07 | 21.56 |
| Repeated | 5.87 | 6.01 | 13.65 | 26.37 | 0.95 | 73.71 | 19.08 | 21.57 |

The fit over volume was repeated without an outer volume.

| Fit | B (GPa) | α volume (10⁻⁶/K) |
| --- | --- | --- |
| All volumes | 69.14 | 26.70 |
| Without the smallest | 69.88 | 26.51 |
| Without the largest | 69.53 | 26.66 |

The potential was tested against r²SCAN+rVV10 in a cell of 60 atoms of ordering F1-37, at rest and with every atom moved at random by about 0.06 Å along each axis, one way and then the opposite way. The part of the forces that changes sign is harmonic, and the part that keeps its sign is anharmonic.

| Part | DFT's rms force (eV/Å) | The potential's over DFT's, by least squares | Rms miss |
| --- | --- | --- | --- |
| Harmonic | 1.2327 | 0.99 | 3% |
| Anharmonic | 0.3128 | 0.99 | 2% |

Scaling each set of constants to match DFT gives a further row. The expansion goes as the cubic constants over the square of the harmonic ones, γ as their plain ratio, B as the harmonic ones, and the entropy as −1.5R times their logarithm.

| Value | Source | Arithmetic | Change |
| --- | --- | --- | --- |
| Volume expansion, first order (10⁻⁶/K) | supercell, mesh and strain | 26.37 − 26.38 | −0.01 |
| Volume expansion, first order (10⁻⁶/K) | the two theories | 26.70 − 26.38 | 0.32 |
| Volume expansion, first order (10⁻⁶/K) | the potential against DFT | 26.38 × (0.99²/0.99 − 1) | −0.26 |
| Volume expansion, quasi-harmonic over volume (10⁻⁶/K) | the two theories | 26.38 − 26.70 | −0.32 |
| Volume expansion, quasi-harmonic over volume (10⁻⁶/K) | the fit's range | 26.51 − 26.70 | −0.19 |
| Volume expansion, quasi-harmonic over volume (10⁻⁶/K) | the potential against DFT | 26.70 × (0.99²/0.99 − 1) | −0.27 |
| Grüneisen parameter, αBV/Cv | supercell, mesh and strain | 0.95 − 0.95 | 0.00 |
| Grüneisen parameter, αBV/Cv | the two theories | 0.32 × 0.0361, which is BV/Cv in 10⁶ K | 0.01 |
| Grüneisen parameter, αBV/Cv | the potential against DFT | 0.95 × (0.99/0.99 − 1) | 0.00 |
| Cp (J/(K mol of atoms)) | supercell, mesh and strain | 19.08 − 19.07 | 0.01 |
| Cp (J/(K mol of atoms)) | the expansion's bar | 2 × 0.41/26.38 × 0.14, which is Cp − Cv | 0.00 |
| Vibrational entropy (J/(K mol of atoms)) | supercell, mesh and strain | 21.57 − 21.56 | 0.01 |
| Vibrational entropy (J/(K mol of atoms)) | the potential against DFT | 1.5R × ln 0.99 | −0.13 |
| Static bulk modulus (GPa) | supercell, mesh and strain | 73.71 − 73.82 | −0.11 |
| Static bulk modulus (GPa) | the potential against DFT | 73.82 × (1/0.99 − 1) | 0.75 |
| Bulk modulus, quasi-harmonic over volume (GPa) | the fit's range | 69.88 − 69.14 | 0.74 |
| Bulk modulus, quasi-harmonic over volume (GPa) | the potential against DFT | 69.14 × (1/0.99 − 1) | 0.70 |

A value's bar is the root of the sum of the squares of its changes, and at least one in the last place that is printed.

### The polymorph's values

| At 300 K | Value | Error bar | The bar covers | Spread among orderings |
| --- | --- | --- | --- | --- |
| Volume expansion, first order (10⁻⁶/K) | 25.7 | ±1.1 | supercell, mesh and strain; the two theories; the potential against DFT | 0.2 |
| Volume expansion, quasi-harmonic over volume (10⁻⁶/K) | 26.8 | ±1.1 | the two theories; the fit's range; the potential against DFT | 0.2 |
| Grüneisen parameter, αBV/Cv | 0.98 | ±0.04 | supercell, mesh and strain; the two theories; the potential against DFT | 0.01 |
| Cp (J/(K mol of atoms)) | 19.06 | ±0.01 | supercell, mesh and strain; the expansion's bar | 0.01 |
| Vibrational entropy (J/(K mol of atoms)) | 21.54 | ±0.13 | supercell, mesh and strain; the potential against DFT | 0.02 |
| Static bulk modulus (GPa) | 77.9 | ±0.8 | supercell, mesh and strain; the potential against DFT | 1.3 |
| Bulk modulus, quasi-harmonic over volume (GPa) | 73.3 | ±1.1 | the fit's range; the potential against DFT | 1.3 |
| Cp (J/(g K)) | 0.363 | ±0.001 | supercell, mesh and strain; the expansion's bar | 0.000 |
| Debye temperature of the hot limit, from the mean square frequency (K) | 782 | not calculated | nothing | 0 |

The linear expansion of ordering F1-14 at 300 K, to first order and in 10⁻⁶/K, is:

| Run | Along a | Along b | Along c | Least principal value | Middle | Greatest |
| --- | --- | --- | --- | --- | --- | --- |
| Main | 5.2 | 6.1 | 13.2 | 5.0 | 6.2 | 14.5 |
| Repeated with other settings | 5.3 | 5.8 | 13.0 | 4.9 | 6.4 | 14.5 |

Each error bar is the weighted mean of the orderings' own. No bar covers anharmonicity beyond the quasi-harmonic level or the functional's error. The test against DFT enters only as overall ratios of the forces in a fixed cell, and strains nothing, so the potential's error can be far over these bars, most of all in the bulk modulus. With the force constants interpolated between the supercell's own wave vectors, ordering F1-14 has imaginary modes down to 0.49i THz, which are left out of any sum that meets them. At q = (0, 0, 1/2) in the conventional cell's reciprocal axes, interpolation gives 0.49i THz, and a supercell that holds that wave vector gives 0.67 THz. So that mode is an artefact of the interpolation. False softness tends to overstate the atoms' thermal motion, and makes other values that hang on the lowest modes less sure. With the force constants interpolated between the supercell's own wave vectors, ordering F1-3 has imaginary modes down to 0.75i THz, which are left out of any sum that meets them. At q = (0, 0, 1/2) in the conventional cell's reciprocal axes, interpolation gives 0.75i THz, and a supercell that holds that wave vector gives 0.68 THz. So that mode is an artefact of the interpolation. False softness tends to overstate the atoms' thermal motion, and makes other values that hang on the lowest modes less sure. With the force constants interpolated between the supercell's own wave vectors, ordering F1-37 has imaginary modes down to 0.77i THz, which are left out of any sum that meets them. At q = (0, 0, 1/2) in the conventional cell's reciprocal axes, interpolation gives 0.77i THz, and a supercell that holds that wave vector gives 0.65 THz. So that mode is an artefact of the interpolation. False softness tends to overstate the atoms' thermal motion, and makes other values that hang on the lowest modes less sure. No separate long-range electric term is added to the phonons, so the splitting of longitudinal from transverse optical modes is missing at Γ and rough near it. Values above room temperature assume that the phase survives.

## Thermal conductivity of the lattice of polymorph F1

The phonons here are calculated in the learned interatomic potential that was used for the structure search.

Phonons carry heat in two ways. Each mode travels as a particle until it is scattered, which gives κ = Σ c·v·v·τ/V from its heat capacity c, group velocity v and lifetime τ. Where branches lie closer together than their widths, heat also passes between them like a wave. That second part, the coherence, comes from the terms of the Green–Kubo formula that join two different branches at one wave vector, each weighted by a Lorentzian of their difference in frequency with the sum of their widths. It is negligible in simple crystals, but its share grows with temperature, and it can dominate in large or soft cells. Both need the modes' widths, and so the cubic part of the energy.

Polymorph F1 is an ensemble of orderings. The values are for ordering F1-14 (P1, 60 atoms), ordering F1-3 (P1, 60 atoms) and ordering F1-37 (P1, 60 atoms), which stand for 64%, 26% and 9% of its weight at 300 K, each for itself and for any uncalculated orderings that are assigned to it. Its values are their averages with those weights, scaled to add up to one, at every temperature, and a spread is their weighted standard deviation. Each is a periodic ordering, so disorder within a crystal isn't included.

### Ordering F1-14

The structure (60 atoms in the primitive cell) is at rest in the potential, and its harmonic constants come from a supercell of 2940 atoms.

#### How anharmonic it is

Six supercells were drawn at each temperature from the harmonic phonons' own distribution of displacements, with zero-point motion and without modes under 0.3 THz. The measure is the rms of the force that the harmonic constants miss, over the rms of the whole force. The test's supercell is smaller than the phonons', and has harmonic constants of its own. Perturbation theory is taken here to be rough where that passes 0.4.

| T (K) | All atoms | O | K | Sb | Au | Tl |
| --- | --- | --- | --- | --- | --- | --- |
| 100 | 0.167 | 0.161 | 0.182 | 0.175 | 0.153 | 0.169 |
| 300 | 0.193 | 0.185 | 0.294 | 0.191 | 0.221 | 0.317 |
| 600 | 0.244 | 0.236 | 0.370 | 0.239 | 0.226 | 0.376 |

#### Third-order force constants

Each atom of the primitive cell was moved by ±0.03 Å along each axis, together with each atom within 5.48 Å of it, in a supercell of 180 atoms. That took 107,064 supercells. From the force F on a third atom, Φ = −[F(+,+) − F(+,−) − F(−,+) + F(−,−)]/(4h²), where h is the step. The constants were kept for the 71,376 ordered sets of three atoms, the first in the primitive cell, that all lie within that range of one another. They should not depend on the order of the three, and averaging over the orders changed them by 0.42%. They should also sum to zero over any one atom, since moving the whole crystal costs nothing. The cut-off breaks that rule slightly, and restoring it changed them by 0.70%.

#### Widths

A mode decays into two others, or merges with one, at a rate given by the golden rule, and its width is that rate over 2π. The sum runs over a mesh of 60 wave vectors, of which 31 are distinct, with tetrahedra for the conservation of energy. Natural isotopes add a width that doesn't depend on temperature. Widths here are full widths in THz, and a lifetime is τ = 1/(2π × width). These are the optical modes at Γ. The rule fails for a mode that is wider than its frequency, and overstates the isotopes' width in a flat branch. No separate long-range electric term is added to the phonons, so the splitting of longitudinal from transverse optical modes is missing at Γ and rough near it.

| Mode | THz | Width at 100 K | 300 K | 600 K | From isotopes | Lifetime at 300 K (ps) |
| --- | --- | --- | --- | --- | --- | --- |
| 4 | 1.10 | 0.0125 | 0.0415 | 0.0841 | 0.0000 | 3.83 |
| 5 | 1.16 | 0.0059 | 0.0220 | 0.0451 | 0.0000 | 7.23 |
| 6 | 1.26 | 0.0064 | 0.0241 | 0.0494 | 0.0000 | 6.60 |
| 7 | 1.38 | 0.0082 | 0.0280 | 0.0570 | 0.0000 | 5.67 |
| 8 | 1.60 | 0.0066 | 0.0224 | 0.0456 | 0.0000 | 7.11 |
| 9 | 1.71 | 0.0078 | 0.0264 | 0.0537 | 0.0001 | 6.02 |
| 10 | 1.92 | 0.0034 | 0.0125 | 0.0259 | 0.0001 | 12.7 |
| 11 | 1.99 | 0.0036 | 0.0130 | 0.0270 | 0.0000 | 12.2 |
| 12 | 2.04 | 0.0073 | 0.0250 | 0.0512 | 0.0001 | 6.34 |
| 13 | 2.17 | 0.0034 | 0.0121 | 0.0251 | 0.0000 | 13.1 |
| 14 | 2.23 | 0.0072 | 0.0263 | 0.0545 | 0.0001 | 6.03 |
| 15 | 2.38 | 0.0138 | 0.0479 | 0.0984 | 0.0002 | 3.31 |
| 16 | 2.48 | 0.0109 | 0.0385 | 0.0796 | 0.0001 | 4.12 |
| 17 | 2.54 | 0.0129 | 0.0498 | 0.1039 | 0.0003 | 3.17 |
| 18 | 2.63 | 0.0205 | 0.0678 | 0.1379 | 0.0004 | 2.34 |
| 19 | 2.76 | 0.0104 | 0.0387 | 0.0806 | 0.0002 | 4.09 |
| 20 | 2.81 | 0.0182 | 0.0672 | 0.1388 | 0.0001 | 2.36 |
| 21 | 2.90 | 0.0155 | 0.0561 | 0.1161 | 0.0001 | 2.83 |
| 22 | 3.01 | 0.0167 | 0.0591 | 0.1219 | 0.0004 | 2.68 |
| 23 | 3.17 | 0.0198 | 0.0689 | 0.1425 | 0.0003 | 2.30 |
| 24 | 3.31 | 0.0227 | 0.0796 | 0.1639 | 0.0008 | 1.98 |
| 25 | 3.36 | 0.0176 | 0.0650 | 0.1349 | 0.0008 | 2.42 |
| 26 | 3.39 | 0.0121 | 0.0470 | 0.0989 | 0.0003 | 3.36 |
| 27 | 3.43 | 0.0052 | 0.0239 | 0.0532 | 0.0002 | 6.62 |
| 28 | 3.47 | 0.0041 | 0.0191 | 0.0426 | 0.0001 | 8.29 |
| 29 | 3.51 | 0.0070 | 0.0295 | 0.0637 | 0.0003 | 5.33 |
| 30 | 3.54 | 0.0117 | 0.0420 | 0.0879 | 0.0002 | 3.77 |
| 31 | 3.55 | 0.0053 | 0.0229 | 0.0504 | 0.0001 | 6.90 |
| 32 | 3.77 | 0.0140 | 0.0561 | 0.1182 | 0.0009 | 2.79 |
| 33 | 3.79 | 0.0478 | 0.1509 | 0.3056 | 0.0024 | 1.04 |
| 34 | 3.84 | 0.0165 | 0.0676 | 0.1420 | 0.0024 | 2.27 |
| 35 | 3.90 | 0.0148 | 0.0607 | 0.1278 | 0.0010 | 2.58 |
| 36 | 3.93 | 0.0151 | 0.0608 | 0.1279 | 0.0011 | 2.57 |
| 37 | 4.00 | 0.0177 | 0.0682 | 0.1423 | 0.0011 | 2.30 |
| 38 | 4.02 | 0.0163 | 0.0690 | 0.1456 | 0.0007 | 2.28 |
| 39 | 4.08 | 0.0177 | 0.0720 | 0.1515 | 0.0009 | 2.18 |
| 40 | 4.23 | 0.0270 | 0.0917 | 0.1882 | 0.0023 | 1.69 |
| 41 | 4.36 | 0.0230 | 0.0866 | 0.1807 | 0.0006 | 1.82 |
| 42 | 4.61 | 0.0137 | 0.0516 | 0.1091 | 0.0016 | 2.99 |
| 43 | 4.68 | 0.0166 | 0.0621 | 0.1293 | 0.0016 | 2.50 |
| 44 | 4.74 | 0.0124 | 0.0502 | 0.1095 | 0.0024 | 3.03 |
| 45 | 4.85 | 0.0114 | 0.0499 | 0.1114 | 0.0020 | 3.07 |
| 46 | 4.89 | 0.0212 | 0.0784 | 0.1636 | 0.0041 | 1.93 |
| 47 | 4.90 | 0.0184 | 0.0660 | 0.1370 | 0.0038 | 2.28 |
| 48 | 4.97 | 0.0129 | 0.0526 | 0.1144 | 0.0019 | 2.92 |
| 49 | 5.00 | 0.0217 | 0.0756 | 0.1561 | 0.0031 | 2.02 |
| 50 | 5.05 | 0.0151 | 0.0584 | 0.1247 | 0.0019 | 2.64 |
| 51 | 5.08 | 0.0189 | 0.0696 | 0.1453 | 0.0012 | 2.25 |
| 52 | 5.13 | 0.0226 | 0.0796 | 0.1636 | 0.0006 | 1.98 |
| 53 | 5.17 | 0.0222 | 0.0784 | 0.1615 | 0.0055 | 1.90 |
| 54 | 5.27 | 0.0202 | 0.0696 | 0.1448 | 0.0030 | 2.19 |
| 55 | 5.45 | 0.0265 | 0.0864 | 0.1773 | 0.0017 | 1.81 |
| 56 | 5.79 | 0.0162 | 0.0572 | 0.1200 | 0.0014 | 2.71 |
| 57 | 5.92 | 0.0180 | 0.0609 | 0.1269 | 0.0005 | 2.59 |
| 58 | 5.99 | 0.0160 | 0.0544 | 0.1140 | 0.0001 | 2.92 |
| 59 | 6.02 | 0.0152 | 0.0520 | 0.1085 | 0.0023 | 2.93 |
| 60 | 6.11 | 0.0177 | 0.0574 | 0.1185 | 0.0003 | 2.76 |
| 61 | 6.14 | 0.0177 | 0.0585 | 0.1217 | 0.0001 | 2.72 |
| 62 | 6.20 | 0.0200 | 0.0648 | 0.1344 | 0.0001 | 2.45 |
| 63 | 6.25 | 0.0209 | 0.0663 | 0.1365 | 0.0001 | 2.39 |
| 64 | 6.27 | 0.0315 | 0.0970 | 0.1990 | 0.0005 | 1.63 |
| 65 | 6.40 | 0.0223 | 0.0757 | 0.1583 | 0.0011 | 2.07 |
| 66 | 6.44 | 0.0297 | 0.0943 | 0.1947 | 0.0018 | 1.66 |
| 67 | 6.49 | 0.0219 | 0.0732 | 0.1523 | 0.0007 | 2.15 |
| 68 | 6.58 | 0.0216 | 0.0729 | 0.1529 | 0.0008 | 2.16 |
| 69 | 6.61 | 0.0241 | 0.0786 | 0.1635 | 0.0012 | 1.99 |
| 70 | 6.79 | 0.0275 | 0.0918 | 0.1915 | 0.0007 | 1.72 |
| 71 | 6.91 | 0.0330 | 0.1047 | 0.2170 | 0.0004 | 1.51 |
| 72 | 6.94 | 0.0443 | 0.1305 | 0.2668 | 0.0007 | 1.21 |
| 73 | 7.12 | 0.0431 | 0.1317 | 0.2722 | 0.0012 | 1.20 |
| 74 | 7.17 | 0.0413 | 0.1254 | 0.2581 | 0.0005 | 1.26 |
| 75 | 7.38 | 0.0376 | 0.1202 | 0.2494 | 0.0006 | 1.32 |
| 76 | 7.46 | 0.0421 | 0.1294 | 0.2669 | 0.0008 | 1.22 |
| 77 | 7.52 | 0.0383 | 0.1249 | 0.2607 | 0.0015 | 1.26 |
| 78 | 7.61 | 0.0471 | 0.1450 | 0.2999 | 0.0012 | 1.09 |
| 79 | 7.77 | 0.0386 | 0.1268 | 0.2656 | 0.0014 | 1.24 |
| 80 | 7.90 | 0.0406 | 0.1294 | 0.2694 | 0.0016 | 1.21 |
| 81 | 7.97 | 0.0522 | 0.1599 | 0.3310 | 0.0022 | 0.982 |
| 82 | 8.10 | 0.0299 | 0.0969 | 0.2025 | 0.0030 | 1.59 |
| 83 | 8.23 | 0.0353 | 0.1213 | 0.2573 | 0.0025 | 1.29 |
| 84 | 8.32 | 0.0267 | 0.0843 | 0.1757 | 0.0009 | 1.87 |
| 85 | 8.39 | 0.0282 | 0.0887 | 0.1849 | 0.0008 | 1.78 |
| 86 | 8.45 | 0.0459 | 0.1439 | 0.2997 | 0.0009 | 1.10 |
| 87 | 8.67 | 0.0280 | 0.0841 | 0.1740 | 0.0007 | 1.88 |
| 88 | 8.78 | 0.0289 | 0.0891 | 0.1851 | 0.0007 | 1.77 |
| 89 | 9.11 | 0.0194 | 0.0773 | 0.1688 | 0.0017 | 2.01 |
| 90 | 9.19 | 0.0165 | 0.0706 | 0.1555 | 0.0011 | 2.22 |
| 91 | 9.24 | 0.0191 | 0.0893 | 0.1982 | 0.0011 | 1.76 |
| 92 | 9.26 | 0.0201 | 0.0858 | 0.1882 | 0.0009 | 1.84 |
| 93 | 9.40 | 0.0212 | 0.0883 | 0.1933 | 0.0003 | 1.80 |
| 94 | 9.45 | 0.0244 | 0.0948 | 0.2056 | 0.0002 | 1.68 |
| 95 | 9.47 | 0.0232 | 0.0910 | 0.1981 | 0.0002 | 1.75 |
| 96 | 9.50 | 0.0215 | 0.0858 | 0.1874 | 0.0000 | 1.85 |
| 97 | 9.53 | 0.0291 | 0.1135 | 0.2457 | 0.0000 | 1.40 |
| 98 | 9.56 | 0.0247 | 0.0992 | 0.2160 | 0.0000 | 1.60 |
| 99 | 9.64 | 0.0282 | 0.1151 | 0.2516 | 0.0001 | 1.38 |
| 100 | 9.67 | 0.0289 | 0.1012 | 0.2160 | 0.0001 | 1.57 |
| 101 | 9.73 | 0.0286 | 0.1153 | 0.2505 | 0.0003 | 1.38 |
| 102 | 9.81 | 0.0326 | 0.1231 | 0.2663 | 0.0004 | 1.29 |
| 103 | 9.88 | 0.0301 | 0.1065 | 0.2292 | 0.0005 | 1.49 |
| 104 | 9.96 | 0.0282 | 0.1088 | 0.2355 | 0.0006 | 1.45 |
| 105 | 11.40 | 0.0304 | 0.1065 | 0.2278 | 0.0004 | 1.49 |
| 106 | 11.56 | 0.0356 | 0.1198 | 0.2551 | 0.0008 | 1.32 |
| 107 | 11.70 | 0.0293 | 0.1007 | 0.2141 | 0.0003 | 1.58 |
| 108 | 11.91 | 0.0288 | 0.0960 | 0.2037 | 0.0000 | 1.66 |
| 109 | 14.37 | 0.0779 | 0.2193 | 0.4482 | 0.0000 | 0.726 |
| 110 | 14.43 | 0.0744 | 0.2232 | 0.4611 | 0.0003 | 0.712 |
| 111 | 14.55 | 0.0650 | 0.1921 | 0.3948 | 0.0034 | 0.814 |
| 112 | 14.61 | 0.0648 | 0.1944 | 0.4008 | 0.0012 | 0.814 |
| 113 | 14.88 | 0.0705 | 0.2025 | 0.4156 | 0.0022 | 0.777 |
| 114 | 14.95 | 0.0869 | 0.2400 | 0.4908 | 0.0023 | 0.657 |
| 115 | 15.07 | 0.0782 | 0.2128 | 0.4334 | 0.0011 | 0.744 |
| 116 | 15.15 | 0.0727 | 0.2137 | 0.4415 | 0.0005 | 0.743 |
| 117 | 15.42 | 0.0876 | 0.2138 | 0.4253 | 0.0007 | 0.742 |
| 118 | 15.50 | 0.0965 | 0.2318 | 0.4598 | 0.0022 | 0.680 |
| 119 | 15.56 | 0.0880 | 0.2217 | 0.4437 | 0.0014 | 0.714 |
| 120 | 15.64 | 0.0805 | 0.2006 | 0.4013 | 0.0015 | 0.788 |
| 121 | 16.02 | 0.0774 | 0.1948 | 0.3891 | 0.0062 | 0.792 |
| 122 | 16.11 | 0.0647 | 0.1722 | 0.3475 | 0.0037 | 0.905 |
| 123 | 16.21 | 0.0770 | 0.1962 | 0.3925 | 0.0032 | 0.798 |
| 124 | 16.24 | 0.0946 | 0.2233 | 0.4412 | 0.0055 | 0.696 |
| 125 | 16.26 | 0.0994 | 0.2264 | 0.4442 | 0.0030 | 0.694 |
| 126 | 16.44 | 0.1221 | 0.2623 | 0.5076 | 0.0024 | 0.601 |
| 127 | 16.46 | 0.0944 | 0.2270 | 0.4496 | 0.0030 | 0.692 |
| 128 | 16.54 | 0.0983 | 0.2347 | 0.4639 | 0.0033 | 0.668 |
| 129 | 16.61 | 0.1182 | 0.2619 | 0.5105 | 0.0046 | 0.597 |
| 130 | 16.68 | 0.0970 | 0.2335 | 0.4627 | 0.0045 | 0.669 |
| 131 | 16.70 | 0.1211 | 0.2629 | 0.5096 | 0.0018 | 0.601 |
| 132 | 16.73 | 0.1059 | 0.2394 | 0.4681 | 0.0067 | 0.647 |
| 133 | 16.84 | 0.0833 | 0.1952 | 0.3828 | 0.0055 | 0.793 |
| 134 | 16.88 | 0.0807 | 0.1978 | 0.3916 | 0.0019 | 0.797 |
| 135 | 16.97 | 0.0843 | 0.2052 | 0.4061 | 0.0052 | 0.756 |
| 136 | 17.01 | 0.0845 | 0.2019 | 0.3978 | 0.0018 | 0.781 |
| 137 | 17.03 | 0.1000 | 0.2311 | 0.4522 | 0.0022 | 0.682 |
| 138 | 17.12 | 0.0895 | 0.2203 | 0.4358 | 0.0083 | 0.696 |
| 139 | 17.24 | 0.0975 | 0.2189 | 0.4253 | 0.0019 | 0.721 |
| 140 | 17.35 | 0.0885 | 0.2033 | 0.3964 | 0.0012 | 0.778 |
| 141 | 17.55 | 0.0851 | 0.2147 | 0.4262 | 0.0019 | 0.735 |
| 142 | 17.71 | 0.0827 | 0.2113 | 0.4197 | 0.0019 | 0.747 |
| 143 | 17.78 | 0.0774 | 0.1905 | 0.3755 | 0.0011 | 0.831 |
| 144 | 17.79 | 0.0909 | 0.2137 | 0.4180 | 0.0016 | 0.739 |
| 145 | 17.90 | 0.0852 | 0.2121 | 0.4187 | 0.0017 | 0.744 |
| 146 | 18.01 | 0.0687 | 0.1719 | 0.3394 | 0.0024 | 0.913 |
| 147 | 18.08 | 0.0697 | 0.1695 | 0.3322 | 0.0032 | 0.921 |
| 148 | 18.13 | 0.0733 | 0.1789 | 0.3511 | 0.0022 | 0.879 |
| 149 | 18.27 | 0.0844 | 0.2039 | 0.3996 | 0.0028 | 0.770 |
| 150 | 18.78 | 0.0656 | 0.1654 | 0.3250 | 0.0015 | 0.954 |
| 151 | 18.95 | 0.0640 | 0.1528 | 0.2967 | 0.0000 | 1.04 |
| 152 | 19.71 | 0.1102 | 0.2143 | 0.3976 | 0.0056 | 0.724 |
| 153 | 19.75 | 0.0874 | 0.1670 | 0.3084 | 0.0109 | 0.895 |
| 154 | 19.83 | 0.1037 | 0.1997 | 0.3693 | 0.0218 | 0.719 |
| 155 | 19.86 | 0.1047 | 0.1991 | 0.3673 | 0.0124 | 0.752 |
| 156 | 19.89 | 0.1065 | 0.2026 | 0.3738 | 0.0066 | 0.761 |
| 157 | 19.95 | 0.1081 | 0.2021 | 0.3713 | 0.0211 | 0.713 |
| 158 | 19.97 | 0.0894 | 0.1712 | 0.3162 | 0.0140 | 0.860 |
| 159 | 20.04 | 0.1296 | 0.2379 | 0.4354 | 0.0194 | 0.619 |
| 160 | 20.10 | 0.1052 | 0.1988 | 0.3661 | 0.0132 | 0.750 |
| 161 | 20.14 | 0.1078 | 0.1991 | 0.3648 | 0.0028 | 0.788 |
| 162 | 20.23 | 0.1333 | 0.2431 | 0.4442 | 0.0151 | 0.616 |
| 163 | 20.24 | 0.0946 | 0.1784 | 0.3281 | 0.0120 | 0.836 |
| 164 | 20.28 | 0.0911 | 0.1700 | 0.3119 | 0.0406 | 0.756 |
| 165 | 20.29 | 0.1165 | 0.2146 | 0.3926 | 0.0128 | 0.700 |
| 166 | 20.33 | 0.0987 | 0.1847 | 0.3391 | 0.0013 | 0.855 |
| 167 | 20.48 | 0.0886 | 0.1657 | 0.3042 | 0.0086 | 0.913 |
| 168 | 20.49 | 0.0991 | 0.1876 | 0.3452 | 0.0130 | 0.793 |
| 169 | 20.54 | 0.1009 | 0.1903 | 0.3497 | 0.0090 | 0.799 |
| 170 | 20.59 | 0.1113 | 0.2067 | 0.3786 | 0.0056 | 0.750 |
| 171 | 20.65 | 0.0969 | 0.1821 | 0.3344 | 0.0025 | 0.862 |
| 172 | 20.69 | 0.0963 | 0.1832 | 0.3370 | 0.0247 | 0.766 |
| 173 | 20.70 | 0.0955 | 0.1788 | 0.3281 | 0.0226 | 0.790 |
| 174 | 20.75 | 0.0979 | 0.1867 | 0.3437 | 0.0069 | 0.822 |
| 175 | 20.86 | 0.0944 | 0.1794 | 0.3299 | 0.0175 | 0.808 |
| 176 | 20.97 | 0.0954 | 0.1803 | 0.3311 | 0.0017 | 0.874 |
| 177 | 21.63 | 0.1423 | 0.2454 | 0.4410 | 0.0287 | 0.581 |
| 178 | 21.86 | 0.1418 | 0.2402 | 0.4296 | 0.0593 | 0.531 |
| 179 | 22.12 | 0.1120 | 0.1896 | 0.3388 | 0.1244 | 0.507 |
| 180 | 22.31 | 0.1161 | 0.1959 | 0.3497 | 0.0330 | 0.695 |

Over the whole mesh at 300 K, with the branches numbered by frequency and the means weighted by heat capacity:

| Branch | Mean THz | Heat capacity (kJ/(m³ K)) | Mean speed (km/s) | Mean width (THz) | Particle conductivity (mW/(m K)) |
| --- | --- | --- | --- | --- | --- |
| 1 | 0.93 | 14.3 | 0.963 | 0.0234 | 226.1 |
| 2 | 1.07 | 14.7 | 1.174 | 0.0165 | 354.3 |
| 3 | 1.23 | 14.7 | 0.969 | 0.0193 | 63.9 |
| 4 | 1.36 | 15.0 | 0.673 | 0.0191 | 26.7 |
| 5 | 1.45 | 15.0 | 0.653 | 0.0180 | 31.4 |
| 6 | 1.54 | 15.0 | 0.488 | 0.0200 | 17.3 |
| 7 | 1.64 | 14.9 | 0.551 | 0.0189 | 19.0 |
| 8 | 1.73 | 14.9 | 0.567 | 0.0186 | 17.6 |
| 9 | 1.81 | 14.9 | 0.485 | 0.0176 | 17.0 |
| 10 | 1.90 | 14.9 | 0.662 | 0.0184 | 35.6 |
| 11 | 1.99 | 14.9 | 0.578 | 0.0215 | 17.8 |
| 12 | 2.07 | 14.9 | 0.701 | 0.0212 | 25.8 |
| 13 | 2.15 | 14.9 | 0.482 | 0.0231 | 12.9 |
| 14 | 2.23 | 14.9 | 0.652 | 0.0259 | 24.9 |
| 15 | 2.32 | 14.9 | 0.589 | 0.0304 | 14.2 |
| 16 | 2.38 | 14.9 | 0.470 | 0.0348 | 7.4 |
| 17 | 2.45 | 14.8 | 0.517 | 0.0360 | 9.1 |
| 18 | 2.52 | 14.8 | 0.474 | 0.0422 | 5.8 |
| 19 | 2.60 | 14.8 | 0.462 | 0.0409 | 7.4 |
| 20 | 2.68 | 14.8 | 0.470 | 0.0433 | 6.2 |
| 21 | 2.77 | 14.8 | 0.469 | 0.0540 | 5.9 |
| 22 | 2.87 | 14.8 | 0.520 | 0.0427 | 8.8 |
| 23 | 2.99 | 14.8 | 0.912 | 0.0486 | 24.4 |
| 24 | 3.09 | 14.7 | 1.082 | 0.0516 | 30.7 |
| 25 | 3.17 | 14.7 | 0.850 | 0.0562 | 15.8 |
| 26 | 3.24 | 14.7 | 0.714 | 0.0572 | 9.8 |
| 27 | 3.31 | 14.7 | 0.712 | 0.0616 | 11.5 |
| 28 | 3.40 | 14.7 | 0.513 | 0.0632 | 5.2 |
| 29 | 3.46 | 14.7 | 0.424 | 0.0678 | 2.5 |
| 30 | 3.55 | 14.6 | 0.418 | 0.0658 | 2.5 |
| 31 | 3.64 | 14.6 | 0.379 | 0.0691 | 2.3 |
| 32 | 3.71 | 14.6 | 0.377 | 0.0717 | 2.5 |
| 33 | 3.78 | 14.6 | 0.474 | 0.0717 | 4.9 |
| 34 | 3.84 | 14.6 | 0.396 | 0.0716 | 2.6 |
| 35 | 3.91 | 14.6 | 0.465 | 0.0662 | 3.5 |
| 36 | 3.98 | 14.5 | 0.365 | 0.0666 | 2.2 |
| 37 | 4.06 | 14.5 | 0.460 | 0.0621 | 3.7 |
| 38 | 4.18 | 14.5 | 0.452 | 0.0630 | 3.9 |
| 39 | 4.24 | 14.5 | 0.465 | 0.0676 | 3.5 |
| 40 | 4.32 | 14.4 | 0.443 | 0.0660 | 3.0 |
| 41 | 4.42 | 14.4 | 0.581 | 0.0616 | 6.1 |
| 42 | 4.50 | 14.4 | 0.628 | 0.0585 | 9.8 |
| 43 | 4.59 | 14.4 | 0.461 | 0.0605 | 3.9 |
| 44 | 4.68 | 14.4 | 0.433 | 0.0611 | 2.8 |
| 45 | 4.76 | 14.3 | 0.354 | 0.0674 | 1.9 |
| 46 | 4.81 | 14.3 | 0.352 | 0.0697 | 2.0 |
| 47 | 4.86 | 14.3 | 0.359 | 0.0701 | 1.8 |
| 48 | 4.91 | 14.3 | 0.348 | 0.0724 | 1.9 |
| 49 | 4.98 | 14.3 | 0.362 | 0.0761 | 1.8 |
| 50 | 5.03 | 14.2 | 0.279 | 0.0755 | 0.9 |
| 51 | 5.10 | 14.2 | 0.247 | 0.0742 | 0.8 |
| 52 | 5.16 | 14.2 | 0.224 | 0.0748 | 0.9 |
| 53 | 5.22 | 14.2 | 0.241 | 0.0762 | 0.7 |
| 54 | 5.27 | 14.2 | 0.205 | 0.0742 | 0.6 |
| 55 | 5.37 | 14.1 | 0.613 | 0.0712 | 6.2 |
| 56 | 5.49 | 14.1 | 0.771 | 0.0668 | 10.1 |
| 57 | 5.56 | 14.1 | 0.848 | 0.0682 | 10.9 |
| 58 | 5.73 | 14.0 | 0.957 | 0.0634 | 23.9 |
| 59 | 5.85 | 14.0 | 1.127 | 0.0613 | 21.2 |
| 60 | 6.06 | 13.9 | 0.307 | 0.0923 | 1.1 |
| 61 | 6.27 | 13.8 | 0.302 | 0.0697 | 1.7 |
| 62 | 6.34 | 13.8 | 0.166 | 0.0773 | 0.4 |
| 63 | 6.40 | 13.8 | 0.215 | 0.0768 | 0.8 |
| 64 | 6.46 | 13.8 | 0.268 | 0.0790 | 1.1 |
| 65 | 6.51 | 13.7 | 0.257 | 0.0750 | 0.9 |
| 66 | 6.58 | 13.7 | 0.246 | 0.0736 | 0.8 |
| 67 | 6.64 | 13.7 | 0.329 | 0.0760 | 1.4 |
| 68 | 6.76 | 13.7 | 0.392 | 0.0669 | 2.3 |
| 69 | 6.90 | 13.6 | 0.497 | 0.0791 | 3.7 |
| 70 | 6.97 | 13.6 | 0.377 | 0.0814 | 1.9 |
| 71 | 7.06 | 13.5 | 0.574 | 0.0867 | 3.8 |
| 72 | 7.14 | 13.5 | 0.571 | 0.0899 | 4.1 |
| 73 | 7.23 | 13.5 | 0.560 | 0.0902 | 4.4 |
| 74 | 7.31 | 13.4 | 0.629 | 0.0921 | 5.5 |
| 75 | 7.42 | 13.4 | 0.584 | 0.0920 | 4.9 |
| 76 | 7.50 | 13.4 | 0.489 | 0.0998 | 3.3 |
| 77 | 7.59 | 13.3 | 0.598 | 0.1069 | 4.8 |
| 78 | 7.68 | 13.3 | 0.574 | 0.1107 | 3.7 |
| 79 | 7.76 | 13.2 | 0.593 | 0.1165 | 4.1 |
| 80 | 7.89 | 13.2 | 0.369 | 0.1221 | 1.3 |
| 81 | 7.97 | 13.2 | 0.276 | 0.1205 | 0.6 |
| 82 | 8.09 | 13.1 | 0.178 | 0.1394 | 0.2 |
| 83 | 8.19 | 13.1 | 0.265 | 0.1672 | 0.4 |
| 84 | 8.23 | 13.0 | 0.245 | 0.1659 | 0.3 |
| 85 | 8.28 | 13.0 | 0.273 | 0.1686 | 0.4 |
| 86 | 8.32 | 13.0 | 0.266 | 0.1667 | 0.4 |
| 87 | 8.43 | 12.9 | 0.662 | 0.1507 | 2.6 |
| 88 | 8.52 | 12.9 | 0.885 | 0.1346 | 5.6 |
| 89 | 8.64 | 12.9 | 1.300 | 0.1282 | 12.6 |
| 90 | 8.69 | 12.8 | 1.362 | 0.1170 | 15.2 |
| 91 | 8.77 | 12.8 | 1.262 | 0.1269 | 12.2 |
| 92 | 8.85 | 12.8 | 1.168 | 0.1104 | 11.4 |
| 93 | 9.04 | 12.7 | 1.044 | 0.0998 | 10.1 |
| 94 | 9.10 | 12.6 | 0.996 | 0.0960 | 9.9 |
| 95 | 9.17 | 12.6 | 0.939 | 0.0889 | 9.3 |
| 96 | 9.25 | 12.6 | 0.996 | 0.0862 | 11.7 |
| 97 | 9.88 | 12.3 | 0.966 | 0.0999 | 7.1 |
| 98 | 9.98 | 12.2 | 0.908 | 0.1025 | 6.7 |
| 99 | 10.09 | 12.2 | 0.854 | 0.0998 | 5.7 |
| 100 | 10.16 | 12.1 | 0.919 | 0.0989 | 6.6 |
| 101 | 10.31 | 12.0 | 1.072 | 0.0939 | 9.8 |
| 102 | 10.39 | 12.0 | 1.129 | 0.0886 | 11.2 |
| 103 | 10.70 | 11.8 | 1.597 | 0.0859 | 24.0 |
| 104 | 10.92 | 11.7 | 1.078 | 0.0881 | 16.9 |
| 105 | 11.28 | 11.5 | 0.415 | 0.0993 | 1.4 |
| 106 | 11.41 | 11.5 | 0.535 | 0.1090 | 2.0 |
| 107 | 11.57 | 11.4 | 0.461 | 0.0977 | 1.6 |
| 108 | 11.73 | 11.3 | 0.506 | 0.0993 | 1.9 |
| 109 | 14.53 | 9.8 | 0.353 | 0.2289 | 0.3 |
| 110 | 14.63 | 9.7 | 0.409 | 0.2282 | 0.5 |
| 111 | 14.74 | 9.6 | 0.596 | 0.2216 | 1.0 |
| 112 | 14.81 | 9.6 | 0.515 | 0.2073 | 0.8 |
| 113 | 14.97 | 9.5 | 0.235 | 0.2219 | 0.2 |
| 114 | 15.03 | 9.5 | 0.229 | 0.2286 | 0.2 |
| 115 | 15.30 | 9.3 | 0.641 | 0.2167 | 1.2 |
| 116 | 15.40 | 9.3 | 0.746 | 0.2243 | 1.4 |
| 117 | 15.58 | 9.2 | 0.417 | 0.2215 | 0.4 |
| 118 | 15.66 | 9.1 | 0.355 | 0.2112 | 0.4 |
| 119 | 15.76 | 9.1 | 0.482 | 0.2006 | 0.7 |
| 120 | 15.84 | 9.0 | 0.390 | 0.2002 | 0.5 |
| 121 | 15.95 | 9.0 | 0.314 | 0.1960 | 0.3 |
| 122 | 16.03 | 8.9 | 0.343 | 0.1994 | 0.3 |
| 123 | 16.10 | 8.9 | 0.253 | 0.2014 | 0.2 |
| 124 | 16.17 | 8.9 | 0.278 | 0.2087 | 0.2 |
| 125 | 16.23 | 8.8 | 0.318 | 0.2238 | 0.2 |
| 126 | 16.31 | 8.8 | 0.362 | 0.2335 | 0.3 |
| 127 | 16.37 | 8.7 | 0.342 | 0.2348 | 0.3 |
| 128 | 16.46 | 8.7 | 0.346 | 0.2581 | 0.2 |
| 129 | 16.53 | 8.7 | 0.308 | 0.2421 | 0.2 |
| 130 | 16.60 | 8.6 | 0.279 | 0.2457 | 0.2 |
| 131 | 16.67 | 8.6 | 0.302 | 0.2443 | 0.2 |
| 132 | 16.75 | 8.5 | 0.206 | 0.2299 | 0.1 |
| 133 | 16.83 | 8.5 | 0.233 | 0.2083 | 0.2 |
| 134 | 16.91 | 8.4 | 0.260 | 0.2047 | 0.2 |
| 135 | 16.98 | 8.4 | 0.222 | 0.2032 | 0.1 |
| 136 | 17.05 | 8.4 | 0.259 | 0.2053 | 0.2 |
| 137 | 17.12 | 8.3 | 0.249 | 0.2029 | 0.2 |
| 138 | 17.21 | 8.3 | 0.290 | 0.2121 | 0.2 |
| 139 | 17.38 | 8.2 | 0.469 | 0.2249 | 0.6 |
| 140 | 17.52 | 8.1 | 0.430 | 0.2303 | 0.4 |
| 141 | 17.66 | 8.0 | 0.508 | 0.2218 | 0.6 |
| 142 | 17.84 | 7.9 | 0.688 | 0.2177 | 1.2 |
| 143 | 17.97 | 7.9 | 0.734 | 0.2135 | 1.3 |
| 144 | 18.09 | 7.8 | 0.656 | 0.2009 | 1.1 |
| 145 | 18.20 | 7.7 | 0.682 | 0.1987 | 1.2 |
| 146 | 18.30 | 7.7 | 0.677 | 0.1840 | 1.2 |
| 147 | 18.40 | 7.6 | 0.699 | 0.1799 | 1.3 |
| 148 | 18.51 | 7.6 | 0.626 | 0.1766 | 1.2 |
| 149 | 18.71 | 7.5 | 0.288 | 0.1657 | 0.3 |
| 150 | 18.88 | 7.4 | 0.355 | 0.1598 | 0.5 |
| 151 | 19.36 | 7.1 | 1.273 | 0.1929 | 3.8 |
| 152 | 19.53 | 7.1 | 0.803 | 0.1947 | 1.6 |
| 153 | 19.68 | 7.0 | 0.435 | 0.1958 | 0.4 |
| 154 | 19.78 | 6.9 | 0.339 | 0.2109 | 0.3 |
| 155 | 19.85 | 6.9 | 0.285 | 0.2077 | 0.2 |
| 156 | 19.91 | 6.9 | 0.148 | 0.2232 | 0.1 |
| 157 | 19.95 | 6.8 | 0.162 | 0.2141 | 0.1 |
| 158 | 20.00 | 6.8 | 0.129 | 0.2217 | 0.0 |
| 159 | 20.05 | 6.8 | 0.163 | 0.2292 | 0.1 |
| 160 | 20.10 | 6.8 | 0.133 | 0.2180 | 0.0 |
| 161 | 20.16 | 6.7 | 0.198 | 0.2466 | 0.2 |
| 162 | 20.20 | 6.7 | 0.170 | 0.2324 | 0.1 |
| 163 | 20.24 | 6.7 | 0.129 | 0.2231 | 0.0 |
| 164 | 20.27 | 6.7 | 0.154 | 0.2378 | 0.1 |
| 165 | 20.30 | 6.7 | 0.133 | 0.2397 | 0.0 |
| 166 | 20.36 | 6.6 | 0.213 | 0.2153 | 0.1 |
| 167 | 20.42 | 6.6 | 0.186 | 0.2142 | 0.1 |
| 168 | 20.48 | 6.6 | 0.272 | 0.2065 | 0.2 |
| 169 | 20.55 | 6.5 | 0.473 | 0.2061 | 0.7 |
| 170 | 20.61 | 6.5 | 0.287 | 0.2036 | 0.2 |
| 171 | 20.69 | 6.5 | 0.193 | 0.1996 | 0.1 |
| 172 | 20.73 | 6.5 | 0.241 | 0.1974 | 0.2 |
| 173 | 20.78 | 6.4 | 0.210 | 0.2072 | 0.1 |
| 174 | 20.84 | 6.4 | 0.331 | 0.2135 | 0.3 |
| 175 | 20.91 | 6.4 | 0.383 | 0.2086 | 0.4 |
| 176 | 21.00 | 6.3 | 0.533 | 0.2401 | 1.0 |
| 177 | 21.64 | 6.0 | 0.051 | 0.8662 | 0.0 |
| 178 | 21.89 | 5.9 | 0.119 | 0.3412 | 0.0 |
| 179 | 22.14 | 5.8 | 0.251 | 0.2759 | 0.1 |
| 180 | 22.28 | 5.7 | 0.475 | 0.2476 | 0.8 |

The heat capacity comes to 2.05 MJ/(m³ K), and the last column to 1.48 W/(m K). The mean mode moves at 0.53 km/s and has a width of 0.11 THz, against a mean spacing between branches of 22.58/180 = 0.13 THz. Weighted by the particle conductivity, the median speed is 1.77 km/s, the median lifetime 9.0 ps and the median mean free path 10 nm.

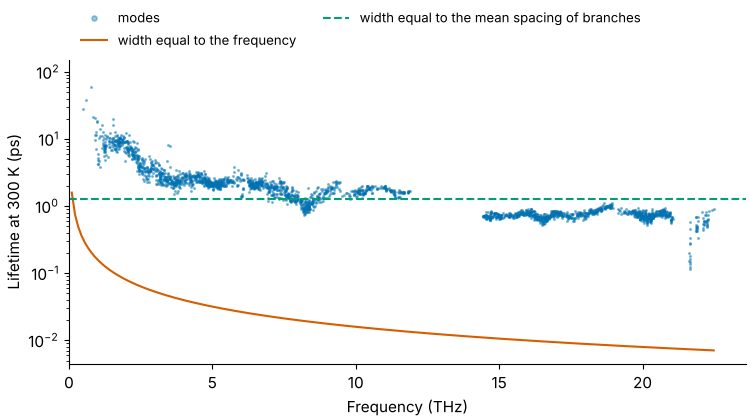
The lifetimes at 300 K of 2,500 modes of ordering F1-14, picked at random from the mesh's distinct wave vectors. Modes below the dashed line overlap their neighbours, as do some above it where branches crowd. Below the solid line a mode would hardly oscillate, and none of those drawn lies there.

#### The conductivity

Conductivities are in W/(m K). x, y and z are the Cartesian axes in which the conventional cell's unit vectors are a = (1.000, 0.000, 0.000), b = (0.497, 0.868, 0.001), c = (0.224, −0.008, 0.975).

| T (K) | xx | yy | zz | yz | xz | xy | Mean as particles | Mean between branches | Mean in total | Width ÷ frequency, capped at 100%, mean by heat capacity |
| --- | --- | --- | --- | --- | --- | --- | --- | --- | --- | --- |
| 50 | 8.950 | 15.190 | 5.700 | 0.132 | −0.371 | 1.916 | 9.921 | 0.026 | 9.946 | 0.2% |
| 100 | 4.492 | 6.652 | 2.133 | 0.064 | −0.106 | 0.499 | 4.308 | 0.118 | 4.426 | 0.4% |
| 150 | 3.344 | 4.642 | 1.373 | 0.044 | −0.061 | 0.239 | 2.904 | 0.215 | 3.120 | 0.6% |
| 200 | 2.767 | 3.684 | 1.065 | 0.035 | −0.043 | 0.148 | 2.204 | 0.301 | 2.505 | 0.9% |
| 300 | 2.178 | 2.743 | 0.808 | 0.026 | −0.027 | 0.081 | 1.485 | 0.425 | 1.910 | 1.3% |
| 400 | 1.878 | 2.279 | 0.698 | 0.022 | −0.020 | 0.056 | 1.118 | 0.500 | 1.618 | 1.8% |
| 500 | 1.692 | 2.000 | 0.636 | 0.019 | −0.016 | 0.042 | 0.897 | 0.546 | 1.443 | 2.2% |
| 600 | 1.564 | 1.812 | 0.597 | 0.017 | −0.013 | 0.034 | 0.749 | 0.576 | 1.325 | 2.6% |
| 750 | 1.431 | 1.622 | 0.560 | 0.016 | −0.010 | 0.027 | 0.600 | 0.605 | 1.204 | 3.3% |
| 900 | 1.338 | 1.493 | 0.538 | 0.014 | −0.009 | 0.022 | 0.500 | 0.623 | 1.123 | 3.9% |

At 300 K the principal values are 0.808, 2.17 and 2.75, and the terms between branches give 22% of the mean. From 300 to 600 K the mean goes as T to the power −0.53, where particles with a classical heat capacity would give −1. The value at 50 K hangs on few modes, and is the least sure.

With the heat capacity C, the mean conductivity gives the diffusivity κ/C, which sets how fast a change of temperature spreads, and the effusivity √(κC), which sets how much heat a surface takes up.

| T (K) | κ (W/(m K)) | C (MJ/(m³ K)) | Diffusivity (mm²/s) | Effusivity (W √s/(m² K)) |
| --- | --- | --- | --- | --- |
| 100 | 4.43 | 0.942 | 4.70 | 2040 |
| 300 | 1.91 | 2.05 | 0.931 | 1980 |
| 600 | 1.32 | 2.50 | 0.531 | 1820 |

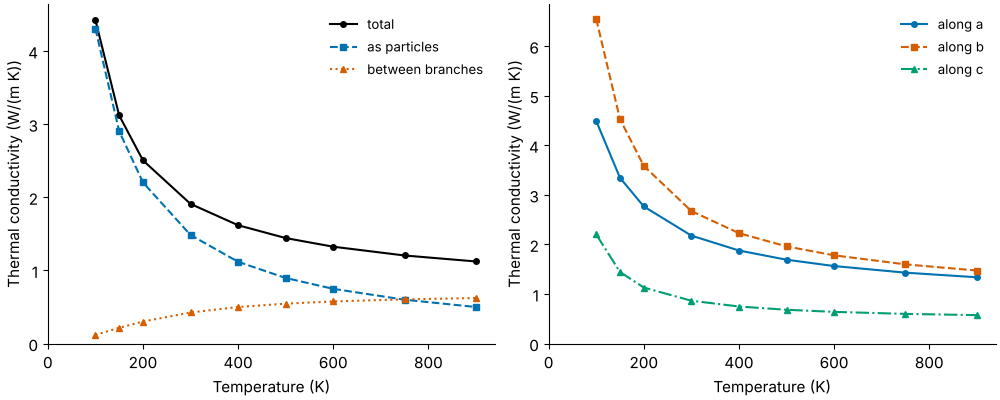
The lattice's thermal conductivity of ordering F1-14, from the first run (on a mesh, with Lorentzian lines), as the mean over directions with its two parts (left), and in total along the conventional cell's axes (right).

#### Which phonons carry it

| Frequency (THz) | Particle conductivity at 300 K (mW/(m K)) |
| --- | --- |
| 0.00 to 1.12 | 575.7 |
| 1.12 to 2.25 | 299.6 |
| 2.25 to 3.37 | 172.6 |
| 3.37 to 4.50 | 56.4 |
| 4.50 to 5.62 | 44.6 |
| 5.62 to 6.75 | 58.4 |
| 6.75 to 7.87 | 45.1 |
| 7.87 to 8.99 | 69.8 |
| 8.99 to 10.12 | 50.9 |
| 10.12 to 11.24 | 72.0 |
| 11.24 to 12.37 | 6.0 |
| 12.37 to 13.49 | 0.0 |
| 13.49 to 14.61 | 0.7 |
| 14.61 to 15.74 | 5.9 |
| 15.74 to 16.86 | 4.1 |
| 16.86 to 17.99 | 4.5 |
| 17.99 to 19.11 | 7.1 |
| 19.11 to 20.24 | 6.8 |
| 20.24 to 21.36 | 3.3 |
| 21.36 to 22.48 | 0.9 |

| Mean free path up to (nm) | Share of the particle conductivity |
| --- | --- |
| 0.24 | 0.2% |
| 0.48 | 1.2% |
| 0.96 | 4.1% |
| 1.9 | 11.0% |
| 3.9 | 28.9% |
| 7.7 | 43.4% |
| 15 | 56.2% |
| 31 | 64.3% |
| 62 | 72.2% |
| 124 | 84.2% |

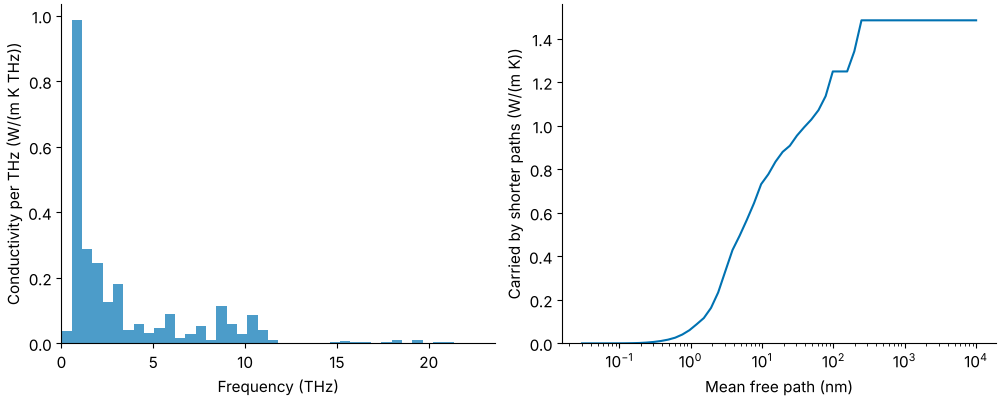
Which phonons of ordering F1-14 carry the particle part of the conductivity at 300 K, by frequency (left) and accumulated over mean free path (right). Half of it comes from under 1.7 THz, and half from paths shorter than 10 nm.

Walls a distance L apart add a rate of about v/L to each mode. This is the mean conductivity with them, taking the terms between branches as unchanged, beside that of an isotopically pure crystal.

| T (K) | Large crystal | L = 10 nm | L = 30 nm | L = 100 nm | L = 1,000 nm | No isotopes |
| --- | --- | --- | --- | --- | --- | --- |
| 100 | 4.43 | 0.963 | 1.59 | 2.38 | 3.76 | 4.48 |
| 300 | 1.91 | 1.10 | 1.34 | 1.58 | 1.85 | 1.92 |
| 600 | 1.32 | 1.01 | 1.12 | 1.22 | 1.31 | 1.33 |

#### Convergence

At 300 K, as means over directions in W/(m K):

| Run | Wave vectors | Range of the constants (Å) | As particles | Between branches | Total |
| --- | --- | --- | --- | --- | --- |
| Main | 60 | 5.48 | 1.485 | 0.425 | 1.910 |
| Coarser mesh | 24 | 5.48 | 0.882 | 0.448 | 1.331 |
| Coarser mesh and shorter range | 24 | 4.49 | 0.870 | 0.450 | 1.320 |

The bar below also uses the test against r²SCAN+rVV10 that was made for the thermal expansion, in which the potential's harmonic forces were 0.99 times DFT's, and its anharmonic ones 0.99 times.

The runs' differences give an error bar on the mean at 300 K. Where the finer mesh gives more, what a mesh misses is taken to go as its spacing. The particle part goes as the harmonic constants to the power 3.5, over the square of the cubic ones, and the coherence roughly as the root of the harmonic ones. Scaling each set to match DFT's forces gives the last two rows.

| Source | Arithmetic | Change (W/(m K)) |
| --- | --- | --- |
| Mesh, carried on to an endless one | (1.910 − 1.331)/(∛(60/24) − 1) | 1.621 |
| Range of the constants | 1.320 − 1.331 | −0.011 |
| The potential against DFT, in the particle part | 1.485 × (0.99²/0.99^3.5 − 1) | 0.023 |
| The potential against DFT, in the coherence | 0.425 × (1/√0.99 − 1) | 0.002 |

The root of the sum of their squares is 1.621 W/(m K).

A finite mesh misses the longest sound waves, and relaxation times treat collisions that keep the crystal momentum as if they resisted the flow. Both tend to make the value too low, and leaving out four-phonon scattering and defects makes it too high.

### Ordering F1-3

The structure (60 atoms in the primitive cell) is at rest in the potential, and its harmonic constants come from a supercell of 2940 atoms.

#### How anharmonic it is

Six supercells were drawn at each temperature from the harmonic phonons' own distribution of displacements, with zero-point motion and without modes under 0.3 THz. The measure is the rms of the force that the harmonic constants miss, over the rms of the whole force. The test's supercell is smaller than the phonons', and has harmonic constants of its own. Perturbation theory is taken here to be rough where that passes 0.4.

| T (K) | All atoms | O | K | Sb | Au | Tl |
| --- | --- | --- | --- | --- | --- | --- |
| 100 | 0.171 | 0.164 | 0.189 | 0.183 | 0.160 | 0.177 |
| 300 | 0.193 | 0.187 | 0.273 | 0.196 | 0.163 | 0.293 |
| 600 | 0.246 | 0.241 | 0.381 | 0.238 | 0.261 | 0.312 |

#### Third-order force constants

Each atom of the primitive cell was moved by ±0.03 Å along each axis, together with each atom within 5.50 Å of it, in a supercell of 180 atoms. That took 107,784 supercells. From the force F on a third atom, Φ = −[F(+,+) − F(+,−) − F(−,+) + F(−,−)]/(4h²), where h is the step. The constants were kept for the 72,270 ordered sets of three atoms, the first in the primitive cell, that all lie within that range of one another. They should not depend on the order of the three, and averaging over the orders changed them by 0.44%. They should also sum to zero over any one atom, since moving the whole crystal costs nothing. The cut-off breaks that rule slightly, and restoring it changed them by 0.68%.

#### Widths

A mode decays into two others, or merges with one, at a rate given by the golden rule, and its width is that rate over 2π. The sum runs over a mesh of 60 wave vectors, of which 31 are distinct, with tetrahedra for the conservation of energy. Natural isotopes add a width that doesn't depend on temperature. Widths here are full widths in THz, and a lifetime is τ = 1/(2π × width). These are the optical modes at Γ. The rule fails for a mode that is wider than its frequency, and overstates the isotopes' width in a flat branch. No separate long-range electric term is added to the phonons, so the splitting of longitudinal from transverse optical modes is missing at Γ and rough near it.

| Mode | THz | Width at 100 K | 300 K | 600 K | From isotopes | Lifetime at 300 K (ps) |
| --- | --- | --- | --- | --- | --- | --- |
| 4 | 1.07 | 0.0071 | 0.0247 | 0.0502 | 0.0000 | 6.45 |
| 5 | 1.24 | 0.0052 | 0.0207 | 0.0427 | 0.0000 | 7.69 |
| 6 | 1.38 | 0.0101 | 0.0338 | 0.0686 | 0.0000 | 4.70 |
| 7 | 1.48 | 0.0082 | 0.0292 | 0.0596 | 0.0001 | 5.44 |
| 8 | 1.57 | 0.0057 | 0.0194 | 0.0395 | 0.0001 | 8.19 |
| 9 | 1.72 | 0.0063 | 0.0218 | 0.0444 | 0.0001 | 7.28 |
| 10 | 1.84 | 0.0040 | 0.0146 | 0.0302 | 0.0000 | 10.9 |
| 11 | 1.99 | 0.0055 | 0.0200 | 0.0412 | 0.0001 | 7.92 |
| 12 | 2.02 | 0.0043 | 0.0158 | 0.0327 | 0.0001 | 10.1 |
| 13 | 2.11 | 0.0054 | 0.0194 | 0.0400 | 0.0000 | 8.20 |
| 14 | 2.17 | 0.0033 | 0.0123 | 0.0255 | 0.0000 | 12.9 |
| 15 | 2.24 | 0.0048 | 0.0170 | 0.0351 | 0.0001 | 9.33 |
| 16 | 2.49 | 0.0138 | 0.0514 | 0.1067 | 0.0004 | 3.07 |
| 17 | 2.58 | 0.0181 | 0.0656 | 0.1357 | 0.0003 | 2.41 |
| 18 | 2.60 | 0.0138 | 0.0498 | 0.1026 | 0.0006 | 3.16 |
| 19 | 2.68 | 0.0145 | 0.0494 | 0.1015 | 0.0001 | 3.22 |
| 20 | 2.80 | 0.0137 | 0.0524 | 0.1092 | 0.0003 | 3.02 |
| 21 | 2.89 | 0.0109 | 0.0383 | 0.0790 | 0.0007 | 4.08 |
| 22 | 2.92 | 0.0125 | 0.0484 | 0.1010 | 0.0003 | 3.27 |
| 23 | 3.03 | 0.0151 | 0.0520 | 0.1070 | 0.0002 | 3.05 |
| 24 | 3.12 | 0.0128 | 0.0449 | 0.0933 | 0.0002 | 3.53 |
| 25 | 3.34 | 0.0147 | 0.0600 | 0.1263 | 0.0003 | 2.64 |
| 26 | 3.42 | 0.0081 | 0.0335 | 0.0722 | 0.0002 | 4.72 |
| 27 | 3.44 | 0.0067 | 0.0290 | 0.0632 | 0.0002 | 5.46 |
| 28 | 3.45 | 0.0063 | 0.0266 | 0.0577 | 0.0002 | 5.94 |
| 29 | 3.52 | 0.0035 | 0.0169 | 0.0386 | 0.0002 | 9.28 |
| 30 | 3.52 | 0.0055 | 0.0234 | 0.0517 | 0.0003 | 6.70 |
| 31 | 3.60 | 0.0106 | 0.0414 | 0.0881 | 0.0001 | 3.83 |
| 32 | 3.71 | 0.0195 | 0.0698 | 0.1447 | 0.0012 | 2.24 |
| 33 | 3.80 | 0.0173 | 0.0706 | 0.1484 | 0.0015 | 2.20 |
| 34 | 3.88 | 0.0180 | 0.0728 | 0.1527 | 0.0010 | 2.16 |
| 35 | 3.91 | 0.0201 | 0.0750 | 0.1559 | 0.0006 | 2.11 |
| 36 | 3.93 | 0.0255 | 0.0908 | 0.1877 | 0.0014 | 1.72 |
| 37 | 4.01 | 0.0187 | 0.0792 | 0.1667 | 0.0009 | 1.99 |
| 38 | 4.04 | 0.0199 | 0.0795 | 0.1665 | 0.0005 | 1.99 |
| 39 | 4.08 | 0.0420 | 0.1302 | 0.2642 | 0.0033 | 1.19 |
| 40 | 4.24 | 0.0218 | 0.0792 | 0.1646 | 0.0014 | 1.98 |
| 41 | 4.35 | 0.0225 | 0.0864 | 0.1807 | 0.0015 | 1.81 |
| 42 | 4.63 | 0.0112 | 0.0451 | 0.0962 | 0.0006 | 3.48 |
| 43 | 4.73 | 0.0181 | 0.0675 | 0.1420 | 0.0018 | 2.30 |
| 44 | 4.83 | 0.0092 | 0.0443 | 0.1015 | 0.0014 | 3.48 |
| 45 | 4.91 | 0.0175 | 0.0631 | 0.1320 | 0.0017 | 2.45 |
| 46 | 4.93 | 0.0191 | 0.0715 | 0.1502 | 0.0025 | 2.15 |
| 47 | 4.96 | 0.0133 | 0.0570 | 0.1264 | 0.0036 | 2.63 |
| 48 | 4.98 | 0.0206 | 0.0714 | 0.1476 | 0.0024 | 2.16 |
| 49 | 5.01 | 0.0163 | 0.0620 | 0.1310 | 0.0028 | 2.45 |
| 50 | 5.09 | 0.0207 | 0.0755 | 0.1571 | 0.0038 | 2.01 |
| 51 | 5.13 | 0.0243 | 0.0852 | 0.1750 | 0.0022 | 1.82 |
| 52 | 5.15 | 0.0229 | 0.0798 | 0.1640 | 0.0049 | 1.88 |
| 53 | 5.22 | 0.0224 | 0.0771 | 0.1597 | 0.0030 | 1.99 |
| 54 | 5.41 | 0.0282 | 0.0929 | 0.1904 | 0.0015 | 1.69 |
| 55 | 5.60 | 0.0348 | 0.1089 | 0.2210 | 0.0023 | 1.43 |
| 56 | 5.87 | 0.0191 | 0.0660 | 0.1376 | 0.0026 | 2.32 |
| 57 | 5.96 | 0.0186 | 0.0615 | 0.1276 | 0.0004 | 2.57 |
| 58 | 6.03 | 0.0182 | 0.0612 | 0.1275 | 0.0002 | 2.59 |
| 59 | 6.06 | 0.0162 | 0.0560 | 0.1182 | 0.0007 | 2.81 |
| 60 | 6.10 | 0.0168 | 0.0561 | 0.1165 | 0.0003 | 2.82 |
| 61 | 6.15 | 0.0150 | 0.0513 | 0.1073 | 0.0004 | 3.08 |
| 62 | 6.19 | 0.0159 | 0.0529 | 0.1098 | 0.0000 | 3.01 |
| 63 | 6.25 | 0.0200 | 0.0666 | 0.1386 | 0.0001 | 2.39 |
| 64 | 6.33 | 0.0207 | 0.0686 | 0.1429 | 0.0010 | 2.29 |
| 65 | 6.46 | 0.0238 | 0.0772 | 0.1597 | 0.0006 | 2.05 |
| 66 | 6.48 | 0.0265 | 0.0853 | 0.1764 | 0.0009 | 1.85 |
| 67 | 6.50 | 0.0229 | 0.0773 | 0.1615 | 0.0014 | 2.02 |
| 68 | 6.61 | 0.0233 | 0.0745 | 0.1541 | 0.0005 | 2.12 |
| 69 | 6.67 | 0.0269 | 0.0857 | 0.1772 | 0.0010 | 1.84 |
| 70 | 6.83 | 0.0285 | 0.0938 | 0.1955 | 0.0005 | 1.69 |
| 71 | 6.92 | 0.0411 | 0.1251 | 0.2589 | 0.0004 | 1.27 |
| 72 | 6.97 | 0.0338 | 0.1069 | 0.2213 | 0.0006 | 1.48 |
| 73 | 7.20 | 0.0296 | 0.0983 | 0.2064 | 0.0004 | 1.61 |
| 74 | 7.28 | 0.0348 | 0.1153 | 0.2413 | 0.0018 | 1.36 |
| 75 | 7.44 | 0.0436 | 0.1434 | 0.2993 | 0.0007 | 1.10 |
| 76 | 7.50 | 0.0428 | 0.1306 | 0.2691 | 0.0013 | 1.21 |
| 77 | 7.61 | 0.0391 | 0.1235 | 0.2563 | 0.0012 | 1.28 |
| 78 | 7.67 | 0.0427 | 0.1378 | 0.2873 | 0.0015 | 1.14 |
| 79 | 7.77 | 0.0440 | 0.1356 | 0.2798 | 0.0021 | 1.16 |
| 80 | 7.96 | 0.0443 | 0.1402 | 0.2916 | 0.0012 | 1.13 |
| 81 | 8.00 | 0.0403 | 0.1341 | 0.2822 | 0.0025 | 1.16 |
| 82 | 8.13 | 0.0321 | 0.1020 | 0.2125 | 0.0019 | 1.53 |
| 83 | 8.24 | 0.0320 | 0.1178 | 0.2532 | 0.0022 | 1.33 |
| 84 | 8.34 | 0.0278 | 0.0905 | 0.1900 | 0.0010 | 1.74 |
| 85 | 8.43 | 0.0261 | 0.0823 | 0.1713 | 0.0008 | 1.92 |
| 86 | 8.46 | 0.0499 | 0.1480 | 0.3046 | 0.0007 | 1.07 |
| 87 | 8.64 | 0.0276 | 0.0856 | 0.1779 | 0.0009 | 1.84 |
| 88 | 8.83 | 0.0288 | 0.0901 | 0.1880 | 0.0007 | 1.75 |
| 89 | 9.15 | 0.0157 | 0.0640 | 0.1404 | 0.0018 | 2.42 |
| 90 | 9.22 | 0.0150 | 0.0663 | 0.1468 | 0.0014 | 2.35 |
| 91 | 9.27 | 0.0197 | 0.0848 | 0.1865 | 0.0010 | 1.86 |
| 92 | 9.28 | 0.0176 | 0.0773 | 0.1709 | 0.0007 | 2.04 |
| 93 | 9.40 | 0.0205 | 0.0856 | 0.1879 | 0.0004 | 1.85 |
| 94 | 9.45 | 0.0247 | 0.0930 | 0.2007 | 0.0002 | 1.71 |
| 95 | 9.47 | 0.0218 | 0.0883 | 0.1929 | 0.0002 | 1.80 |
| 96 | 9.52 | 0.0252 | 0.0973 | 0.2114 | 0.0000 | 1.63 |
| 97 | 9.54 | 0.0277 | 0.1011 | 0.2168 | 0.0000 | 1.57 |
| 98 | 9.59 | 0.0258 | 0.1035 | 0.2255 | 0.0001 | 1.54 |
| 99 | 9.64 | 0.0262 | 0.1066 | 0.2329 | 0.0001 | 1.49 |
| 100 | 9.70 | 0.0304 | 0.1075 | 0.2299 | 0.0002 | 1.48 |
| 101 | 9.77 | 0.0301 | 0.1185 | 0.2574 | 0.0002 | 1.34 |
| 102 | 9.82 | 0.0350 | 0.1327 | 0.2868 | 0.0003 | 1.20 |
| 103 | 9.96 | 0.0343 | 0.1211 | 0.2609 | 0.0007 | 1.31 |
| 104 | 9.99 | 0.0285 | 0.1045 | 0.2245 | 0.0007 | 1.51 |
| 105 | 11.45 | 0.0290 | 0.1014 | 0.2169 | 0.0004 | 1.56 |
| 106 | 11.56 | 0.0359 | 0.1138 | 0.2396 | 0.0016 | 1.38 |
| 107 | 11.72 | 0.0283 | 0.0992 | 0.2120 | 0.0005 | 1.60 |
| 108 | 11.92 | 0.0316 | 0.1002 | 0.2103 | 0.0002 | 1.59 |
| 109 | 14.36 | 0.0824 | 0.2307 | 0.4718 | 0.0000 | 0.690 |
| 110 | 14.48 | 0.0660 | 0.1930 | 0.3962 | 0.0005 | 0.823 |
| 111 | 14.58 | 0.0681 | 0.2046 | 0.4217 | 0.0042 | 0.762 |
| 112 | 14.65 | 0.0663 | 0.1932 | 0.3964 | 0.0015 | 0.817 |
| 113 | 14.86 | 0.0739 | 0.2036 | 0.4147 | 0.0027 | 0.772 |
| 114 | 14.99 | 0.1046 | 0.2684 | 0.5411 | 0.0026 | 0.587 |
| 115 | 15.08 | 0.0749 | 0.2067 | 0.4218 | 0.0037 | 0.757 |
| 116 | 15.15 | 0.0852 | 0.2427 | 0.4983 | 0.0005 | 0.655 |
| 117 | 15.45 | 0.0885 | 0.2182 | 0.4350 | 0.0010 | 0.726 |
| 118 | 15.53 | 0.0970 | 0.2270 | 0.4478 | 0.0012 | 0.697 |
| 119 | 15.63 | 0.0752 | 0.2001 | 0.4050 | 0.0022 | 0.787 |
| 120 | 15.69 | 0.0787 | 0.1984 | 0.3974 | 0.0007 | 0.799 |
| 121 | 16.05 | 0.0707 | 0.1838 | 0.3695 | 0.0041 | 0.847 |
| 122 | 16.17 | 0.0831 | 0.2070 | 0.4127 | 0.0024 | 0.760 |
| 123 | 16.24 | 0.0885 | 0.2101 | 0.4149 | 0.0037 | 0.744 |
| 124 | 16.29 | 0.1000 | 0.2345 | 0.4624 | 0.0059 | 0.662 |
| 125 | 16.31 | 0.0853 | 0.1995 | 0.3927 | 0.0049 | 0.779 |
| 126 | 16.39 | 0.1342 | 0.2936 | 0.5704 | 0.0040 | 0.535 |
| 127 | 16.45 | 0.1046 | 0.2389 | 0.4680 | 0.0033 | 0.657 |
| 128 | 16.50 | 0.1105 | 0.2519 | 0.4937 | 0.0028 | 0.625 |
| 129 | 16.55 | 0.1051 | 0.2381 | 0.4655 | 0.0070 | 0.649 |
| 130 | 16.61 | 0.1048 | 0.2407 | 0.4723 | 0.0046 | 0.649 |
| 131 | 16.77 | 0.1053 | 0.2457 | 0.4841 | 0.0034 | 0.639 |
| 132 | 16.79 | 0.0879 | 0.2037 | 0.3995 | 0.0058 | 0.759 |
| 133 | 16.80 | 0.0857 | 0.1998 | 0.3924 | 0.0027 | 0.786 |
| 134 | 16.85 | 0.0905 | 0.2067 | 0.4042 | 0.0024 | 0.761 |
| 135 | 16.96 | 0.0894 | 0.2113 | 0.4153 | 0.0027 | 0.744 |
| 136 | 16.98 | 0.0995 | 0.2255 | 0.4393 | 0.0059 | 0.688 |
| 137 | 17.02 | 0.0784 | 0.1885 | 0.3712 | 0.0010 | 0.840 |
| 138 | 17.14 | 0.0962 | 0.2260 | 0.4441 | 0.0077 | 0.681 |
| 139 | 17.17 | 0.0943 | 0.2300 | 0.4547 | 0.0004 | 0.691 |
| 140 | 17.30 | 0.0724 | 0.1797 | 0.3559 | 0.0014 | 0.879 |
| 141 | 17.60 | 0.0900 | 0.2186 | 0.4300 | 0.0027 | 0.719 |
| 142 | 17.70 | 0.0742 | 0.2007 | 0.4025 | 0.0026 | 0.783 |
| 143 | 17.82 | 0.0755 | 0.1966 | 0.3914 | 0.0018 | 0.802 |
| 144 | 17.85 | 0.0748 | 0.1835 | 0.3610 | 0.0026 | 0.855 |
| 145 | 17.93 | 0.0774 | 0.1925 | 0.3795 | 0.0018 | 0.819 |
| 146 | 17.99 | 0.0848 | 0.1989 | 0.3875 | 0.0026 | 0.790 |
| 147 | 18.12 | 0.0763 | 0.1893 | 0.3728 | 0.0017 | 0.833 |
| 148 | 18.14 | 0.0895 | 0.2023 | 0.3913 | 0.0024 | 0.778 |
| 149 | 18.25 | 0.0804 | 0.1956 | 0.3836 | 0.0027 | 0.802 |
| 150 | 18.83 | 0.0649 | 0.1611 | 0.3154 | 0.0049 | 0.958 |
| 151 | 18.92 | 0.0618 | 0.1536 | 0.3007 | 0.0000 | 1.04 |
| 152 | 19.69 | 0.1226 | 0.2324 | 0.4290 | 0.0060 | 0.668 |
| 153 | 19.81 | 0.0962 | 0.1822 | 0.3359 | 0.0088 | 0.833 |
| 154 | 19.82 | 0.0950 | 0.1813 | 0.3347 | 0.0154 | 0.809 |
| 155 | 19.88 | 0.0954 | 0.1801 | 0.3317 | 0.0150 | 0.816 |
| 156 | 19.89 | 0.1133 | 0.2145 | 0.3954 | 0.0148 | 0.694 |
| 157 | 19.90 | 0.1056 | 0.2008 | 0.3703 | 0.0238 | 0.709 |
| 158 | 19.95 | 0.1215 | 0.2265 | 0.4160 | 0.0279 | 0.626 |
| 159 | 19.98 | 0.1181 | 0.2182 | 0.4000 | 0.0443 | 0.606 |
| 160 | 20.07 | 0.0969 | 0.1843 | 0.3398 | 0.0122 | 0.810 |
| 161 | 20.13 | 0.1052 | 0.1937 | 0.3547 | 0.0157 | 0.760 |
| 162 | 20.19 | 0.1178 | 0.2153 | 0.3936 | 0.0365 | 0.632 |
| 163 | 20.25 | 0.1028 | 0.1895 | 0.3470 | 0.0173 | 0.769 |
| 164 | 20.29 | 0.1127 | 0.2083 | 0.3815 | 0.0101 | 0.728 |
| 165 | 20.34 | 0.0849 | 0.1601 | 0.2944 | 0.0136 | 0.916 |
| 166 | 20.36 | 0.0938 | 0.1754 | 0.3218 | 0.0204 | 0.813 |
| 167 | 20.45 | 0.1001 | 0.1884 | 0.3462 | 0.0067 | 0.816 |
| 168 | 20.49 | 0.1112 | 0.2092 | 0.3844 | 0.0104 | 0.725 |
| 169 | 20.51 | 0.0927 | 0.1756 | 0.3231 | 0.0059 | 0.877 |
| 170 | 20.58 | 0.1145 | 0.2140 | 0.3925 | 0.0064 | 0.722 |
| 171 | 20.63 | 0.0814 | 0.1538 | 0.2827 | 0.0069 | 0.991 |
| 172 | 20.70 | 0.0971 | 0.1819 | 0.3338 | 0.0085 | 0.836 |
| 173 | 20.73 | 0.1037 | 0.1963 | 0.3609 | 0.0212 | 0.732 |
| 174 | 20.79 | 0.1050 | 0.2021 | 0.3727 | 0.0206 | 0.715 |
| 175 | 20.86 | 0.0850 | 0.1606 | 0.2951 | 0.0149 | 0.906 |
| 176 | 21.00 | 0.0983 | 0.1888 | 0.3478 | 0.0417 | 0.691 |
| 177 | 21.58 | 0.1573 | 0.2714 | 0.4878 | 0.2699 | 0.294 |
| 178 | 21.91 | 0.1447 | 0.2442 | 0.4363 | 0.0089 | 0.629 |
| 179 | 22.13 | 0.1145 | 0.1935 | 0.3457 | 0.0432 | 0.672 |
| 180 | 22.31 | 0.1196 | 0.2016 | 0.3597 | 0.0161 | 0.731 |

Over the whole mesh at 300 K, with the branches numbered by frequency and the means weighted by heat capacity:

| Branch | Mean THz | Heat capacity (kJ/(m³ K)) | Mean speed (km/s) | Mean width (THz) | Particle conductivity (mW/(m K)) |
| --- | --- | --- | --- | --- | --- |
| 1 | 1.02 | 13.8 | 1.419 | 0.0147 | 329.4 |
| 2 | 1.12 | 14.8 | 1.080 | 0.0154 | 305.8 |
| 3 | 1.26 | 14.7 | 0.764 | 0.0196 | 51.1 |
| 4 | 1.37 | 15.0 | 0.564 | 0.0194 | 20.8 |
| 5 | 1.46 | 15.0 | 0.595 | 0.0198 | 27.7 |
| 6 | 1.55 | 15.0 | 0.443 | 0.0187 | 11.9 |
| 7 | 1.63 | 15.0 | 0.415 | 0.0168 | 13.0 |
| 8 | 1.70 | 15.0 | 0.442 | 0.0149 | 14.2 |
| 9 | 1.80 | 14.9 | 0.574 | 0.0160 | 28.2 |
| 10 | 1.90 | 14.9 | 0.491 | 0.0158 | 16.1 |
| 11 | 1.98 | 14.9 | 0.581 | 0.0179 | 23.4 |
| 12 | 2.05 | 14.9 | 0.479 | 0.0175 | 14.5 |
| 13 | 2.13 | 14.9 | 0.601 | 0.0165 | 25.0 |
| 14 | 2.20 | 14.9 | 0.613 | 0.0197 | 21.8 |
| 15 | 2.27 | 14.9 | 0.608 | 0.0223 | 18.1 |
| 16 | 2.36 | 14.9 | 0.571 | 0.0287 | 13.7 |
| 17 | 2.44 | 14.9 | 0.483 | 0.0324 | 9.9 |
| 18 | 2.50 | 14.8 | 0.423 | 0.0406 | 5.3 |
| 19 | 2.57 | 14.8 | 0.653 | 0.0419 | 10.8 |
| 20 | 2.63 | 14.8 | 0.422 | 0.0502 | 5.4 |
| 21 | 2.73 | 14.8 | 0.491 | 0.0437 | 6.8 |
| 22 | 2.82 | 14.8 | 0.540 | 0.0396 | 14.0 |
| 23 | 2.92 | 14.8 | 0.681 | 0.0411 | 14.1 |
| 24 | 3.03 | 14.8 | 0.904 | 0.0443 | 24.8 |
| 25 | 3.13 | 14.7 | 1.088 | 0.0475 | 28.2 |
| 26 | 3.20 | 14.7 | 0.887 | 0.0485 | 18.1 |
| 27 | 3.28 | 14.7 | 0.736 | 0.0487 | 12.5 |
| 28 | 3.35 | 14.7 | 0.655 | 0.0487 | 11.6 |
| 29 | 3.44 | 14.7 | 0.616 | 0.0526 | 9.3 |
| 30 | 3.54 | 14.7 | 0.443 | 0.0583 | 3.4 |
| 31 | 3.64 | 14.6 | 0.384 | 0.0641 | 2.2 |
| 32 | 3.71 | 14.6 | 0.355 | 0.0686 | 1.8 |
| 33 | 3.78 | 14.6 | 0.483 | 0.0707 | 4.6 |
| 34 | 3.83 | 14.6 | 0.514 | 0.0720 | 4.7 |
| 35 | 3.90 | 14.6 | 0.453 | 0.0793 | 4.1 |
| 36 | 3.98 | 14.5 | 0.392 | 0.0776 | 2.2 |
| 37 | 4.09 | 14.5 | 0.476 | 0.0868 | 3.5 |
| 38 | 4.17 | 14.5 | 0.540 | 0.0719 | 5.2 |
| 39 | 4.25 | 14.5 | 0.534 | 0.0669 | 4.6 |
| 40 | 4.32 | 14.5 | 0.567 | 0.0638 | 5.4 |
| 41 | 4.43 | 14.4 | 0.481 | 0.0657 | 4.6 |
| 42 | 4.52 | 14.4 | 0.600 | 0.0632 | 8.2 |
| 43 | 4.63 | 14.4 | 0.493 | 0.0607 | 4.4 |
| 44 | 4.70 | 14.4 | 0.471 | 0.0608 | 4.3 |
| 45 | 4.79 | 14.3 | 0.380 | 0.0684 | 2.2 |
| 46 | 4.85 | 14.3 | 0.416 | 0.0712 | 2.8 |
| 47 | 4.90 | 14.3 | 0.357 | 0.0702 | 1.8 |
| 48 | 4.96 | 14.3 | 0.361 | 0.0743 | 2.6 |
| 49 | 5.02 | 14.3 | 0.307 | 0.0767 | 1.1 |
| 50 | 5.08 | 14.2 | 0.271 | 0.0759 | 1.0 |
| 51 | 5.15 | 14.2 | 0.252 | 0.0773 | 0.9 |
| 52 | 5.21 | 14.2 | 0.236 | 0.0772 | 0.7 |
| 53 | 5.26 | 14.2 | 0.281 | 0.0750 | 1.2 |
| 54 | 5.35 | 14.2 | 0.552 | 0.0770 | 5.5 |
| 55 | 5.44 | 14.1 | 0.547 | 0.0803 | 4.3 |
| 56 | 5.54 | 14.1 | 0.883 | 0.0704 | 11.4 |
| 57 | 5.67 | 14.1 | 0.684 | 0.0861 | 6.6 |
| 58 | 5.79 | 14.0 | 0.945 | 0.0702 | 17.2 |
| 59 | 5.92 | 14.0 | 0.571 | 0.0827 | 6.0 |
| 60 | 6.11 | 13.9 | 0.347 | 0.0903 | 1.4 |
| 61 | 6.30 | 13.8 | 0.207 | 0.0664 | 0.8 |
| 62 | 6.35 | 13.8 | 0.226 | 0.0632 | 0.9 |
| 63 | 6.40 | 13.8 | 0.285 | 0.0669 | 1.3 |
| 64 | 6.47 | 13.8 | 0.343 | 0.0658 | 2.1 |
| 65 | 6.54 | 13.7 | 0.210 | 0.0688 | 0.6 |
| 66 | 6.62 | 13.7 | 0.249 | 0.0667 | 1.1 |
| 67 | 6.68 | 13.7 | 0.296 | 0.0690 | 1.2 |
| 68 | 6.78 | 13.7 | 0.437 | 0.0668 | 2.9 |
| 69 | 6.94 | 13.6 | 0.580 | 0.0743 | 4.6 |
| 70 | 7.01 | 13.6 | 0.530 | 0.0820 | 3.5 |
| 71 | 7.11 | 13.5 | 0.593 | 0.0866 | 4.3 |
| 72 | 7.19 | 13.5 | 0.600 | 0.0885 | 4.5 |
| 73 | 7.30 | 13.4 | 0.586 | 0.0900 | 5.8 |
| 74 | 7.37 | 13.4 | 0.591 | 0.0929 | 4.4 |
| 75 | 7.48 | 13.4 | 0.494 | 0.1096 | 3.3 |
| 76 | 7.55 | 13.3 | 0.580 | 0.1091 | 3.9 |
| 77 | 7.64 | 13.3 | 0.425 | 0.1094 | 2.1 |
| 78 | 7.72 | 13.3 | 0.649 | 0.1112 | 4.7 |
| 79 | 7.81 | 13.2 | 0.616 | 0.1207 | 3.8 |
| 80 | 7.94 | 13.2 | 0.287 | 0.1234 | 0.7 |
| 81 | 8.01 | 13.1 | 0.275 | 0.1300 | 0.8 |
| 82 | 8.12 | 13.1 | 0.159 | 0.1427 | 0.2 |
| 83 | 8.20 | 13.1 | 0.288 | 0.1637 | 0.4 |
| 84 | 8.24 | 13.0 | 0.231 | 0.1713 | 0.3 |
| 85 | 8.29 | 13.0 | 0.315 | 0.1700 | 0.5 |
| 86 | 8.34 | 13.0 | 0.399 | 0.1637 | 0.9 |
| 87 | 8.43 | 13.0 | 0.546 | 0.1486 | 1.8 |
| 88 | 8.55 | 12.9 | 0.873 | 0.1388 | 5.1 |
| 89 | 8.67 | 12.8 | 1.376 | 0.1150 | 14.3 |
| 90 | 8.72 | 12.8 | 1.315 | 0.1152 | 14.5 |
| 91 | 8.80 | 12.8 | 1.164 | 0.1178 | 10.4 |
| 92 | 8.88 | 12.8 | 1.144 | 0.1182 | 10.2 |
| 93 | 9.06 | 12.7 | 0.853 | 0.0977 | 7.0 |
| 94 | 9.12 | 12.6 | 0.968 | 0.0936 | 9.2 |
| 95 | 9.19 | 12.6 | 0.865 | 0.0879 | 8.2 |
| 96 | 9.26 | 12.6 | 1.051 | 0.0835 | 12.7 |
| 97 | 9.89 | 12.3 | 0.816 | 0.1017 | 5.1 |
| 98 | 9.99 | 12.2 | 0.860 | 0.1022 | 6.3 |
| 99 | 10.10 | 12.2 | 0.884 | 0.1021 | 6.0 |
| 100 | 10.18 | 12.1 | 0.915 | 0.0988 | 6.7 |
| 101 | 10.34 | 12.0 | 1.010 | 0.0943 | 8.4 |
| 102 | 10.42 | 12.0 | 1.162 | 0.0909 | 11.6 |
| 103 | 10.73 | 11.8 | 1.592 | 0.0890 | 23.1 |
| 104 | 10.95 | 11.7 | 1.080 | 0.0888 | 15.9 |
| 105 | 11.31 | 11.5 | 0.477 | 0.0987 | 1.8 |
| 106 | 11.41 | 11.5 | 0.532 | 0.1062 | 2.1 |
| 107 | 11.59 | 11.4 | 0.428 | 0.0978 | 1.3 |
| 108 | 11.76 | 11.3 | 0.472 | 0.1044 | 1.5 |
| 109 | 14.54 | 9.8 | 0.356 | 0.2357 | 0.4 |
| 110 | 14.68 | 9.7 | 0.408 | 0.2243 | 0.5 |
| 111 | 14.77 | 9.6 | 0.556 | 0.2195 | 0.9 |
| 112 | 14.84 | 9.6 | 0.423 | 0.2169 | 0.6 |
| 113 | 14.98 | 9.5 | 0.294 | 0.2277 | 0.2 |
| 114 | 15.05 | 9.5 | 0.251 | 0.2387 | 0.2 |
| 115 | 15.34 | 9.3 | 0.724 | 0.2179 | 1.6 |
| 116 | 15.41 | 9.3 | 0.780 | 0.2238 | 1.6 |
| 117 | 15.62 | 9.2 | 0.407 | 0.2207 | 0.5 |
| 118 | 15.72 | 9.1 | 0.434 | 0.2120 | 0.6 |
| 119 | 15.81 | 9.1 | 0.433 | 0.2005 | 0.6 |
| 120 | 15.89 | 9.0 | 0.405 | 0.1986 | 0.5 |
| 121 | 15.98 | 9.0 | 0.317 | 0.2054 | 0.3 |
| 122 | 16.05 | 8.9 | 0.346 | 0.2031 | 0.3 |
| 123 | 16.11 | 8.9 | 0.312 | 0.2054 | 0.3 |
| 124 | 16.18 | 8.9 | 0.315 | 0.2157 | 0.3 |
| 125 | 16.24 | 8.8 | 0.316 | 0.2222 | 0.3 |
| 126 | 16.31 | 8.8 | 0.285 | 0.2351 | 0.2 |
| 127 | 16.37 | 8.8 | 0.304 | 0.2383 | 0.2 |
| 128 | 16.43 | 8.7 | 0.329 | 0.2496 | 0.3 |
| 129 | 16.51 | 8.7 | 0.345 | 0.2412 | 0.3 |
| 130 | 16.58 | 8.6 | 0.217 | 0.2472 | 0.1 |
| 131 | 16.65 | 8.6 | 0.323 | 0.2388 | 0.2 |
| 132 | 16.73 | 8.6 | 0.302 | 0.2331 | 0.2 |
| 133 | 16.79 | 8.5 | 0.271 | 0.2184 | 0.2 |
| 134 | 16.86 | 8.5 | 0.307 | 0.2118 | 0.2 |
| 135 | 16.96 | 8.4 | 0.258 | 0.2026 | 0.2 |
| 136 | 17.07 | 8.4 | 0.274 | 0.2093 | 0.2 |
| 137 | 17.12 | 8.3 | 0.209 | 0.2069 | 0.1 |
| 138 | 17.24 | 8.3 | 0.325 | 0.2180 | 0.3 |
| 139 | 17.37 | 8.2 | 0.558 | 0.2268 | 0.9 |
| 140 | 17.53 | 8.1 | 0.489 | 0.2128 | 0.6 |
| 141 | 17.68 | 8.0 | 0.434 | 0.2354 | 0.5 |
| 142 | 17.87 | 7.9 | 0.717 | 0.2129 | 1.2 |
| 143 | 18.00 | 7.9 | 0.625 | 0.2140 | 1.0 |
| 144 | 18.12 | 7.8 | 0.741 | 0.2049 | 1.4 |
| 145 | 18.21 | 7.8 | 0.679 | 0.1990 | 1.1 |
| 146 | 18.31 | 7.7 | 0.684 | 0.1893 | 1.2 |
| 147 | 18.42 | 7.6 | 0.673 | 0.1786 | 1.2 |
| 148 | 18.52 | 7.6 | 0.660 | 0.1753 | 1.3 |
| 149 | 18.73 | 7.5 | 0.333 | 0.1718 | 0.3 |
| 150 | 18.85 | 7.4 | 0.411 | 0.1670 | 0.6 |
| 151 | 19.34 | 7.2 | 1.190 | 0.1957 | 3.3 |
| 152 | 19.53 | 7.1 | 0.865 | 0.1933 | 1.8 |
| 153 | 19.68 | 7.0 | 0.405 | 0.2002 | 0.4 |
| 154 | 19.77 | 6.9 | 0.301 | 0.2038 | 0.2 |
| 155 | 19.85 | 6.9 | 0.228 | 0.2091 | 0.2 |
| 156 | 19.91 | 6.9 | 0.156 | 0.2239 | 0.1 |
| 157 | 19.94 | 6.9 | 0.144 | 0.2241 | 0.0 |
| 158 | 19.98 | 6.8 | 0.131 | 0.2367 | 0.0 |
| 159 | 20.02 | 6.8 | 0.180 | 0.2300 | 0.1 |
| 160 | 20.08 | 6.8 | 0.192 | 0.2269 | 0.1 |
| 161 | 20.13 | 6.8 | 0.144 | 0.2294 | 0.1 |
| 162 | 20.19 | 6.7 | 0.189 | 0.2252 | 0.1 |
| 163 | 20.24 | 6.7 | 0.265 | 0.2167 | 0.3 |
| 164 | 20.27 | 6.7 | 0.208 | 0.2278 | 0.1 |
| 165 | 20.33 | 6.7 | 0.183 | 0.2240 | 0.1 |
| 166 | 20.38 | 6.6 | 0.160 | 0.2206 | 0.1 |
| 167 | 20.42 | 6.6 | 0.189 | 0.2205 | 0.1 |
| 168 | 20.48 | 6.6 | 0.228 | 0.2163 | 0.1 |
| 169 | 20.54 | 6.6 | 0.337 | 0.1993 | 0.3 |
| 170 | 20.61 | 6.5 | 0.378 | 0.1985 | 0.6 |
| 171 | 20.68 | 6.5 | 0.221 | 0.1954 | 0.1 |
| 172 | 20.73 | 6.5 | 0.263 | 0.2012 | 0.2 |
| 173 | 20.79 | 6.4 | 0.288 | 0.2195 | 0.2 |
| 174 | 20.85 | 6.4 | 0.330 | 0.2226 | 0.4 |
| 175 | 20.91 | 6.4 | 0.239 | 0.2247 | 0.1 |
| 176 | 21.01 | 6.3 | 0.404 | 0.2455 | 0.7 |
| 177 | 21.59 | 6.1 | 0.045 | 1.1720 | 0.0 |
| 178 | 21.94 | 5.9 | 0.117 | 0.3399 | 0.0 |
| 179 | 22.16 | 5.8 | 0.219 | 0.2732 | 0.1 |
| 180 | 22.26 | 5.7 | 0.513 | 0.2512 | 0.9 |

The heat capacity comes to 2.05 MJ/(m³ K), and the last column to 1.51 W/(m K). The mean mode moves at 0.53 km/s and has a width of 0.12 THz, against a mean spacing between branches of 22.53/180 = 0.13 THz. Weighted by the particle conductivity, the median speed is 1.84 km/s, the median lifetime 10 ps and the median mean free path 12 nm.

#### The conductivity

Conductivities are in W/(m K). x, y and z are the Cartesian axes in which the conventional cell's unit vectors are a = (1.000, 0.000, 0.000), b = (0.498, 0.867, 0.000), c = (0.222, 0.010, 0.975).

| T (K) | xx | yy | zz | yz | xz | xy | Mean as particles | Mean between branches | Mean in total | Width ÷ frequency, capped at 100%, mean by heat capacity |
| --- | --- | --- | --- | --- | --- | --- | --- | --- | --- | --- |
| 50 | 12.126 | 14.256 | 5.140 | −1.331 | −0.206 | −1.167 | 10.484 | 0.024 | 10.508 | 0.1% |
| 100 | 5.601 | 6.291 | 1.909 | −0.446 | −0.040 | −0.498 | 4.487 | 0.114 | 4.600 | 0.4% |
| 150 | 3.984 | 4.385 | 1.227 | −0.266 | −0.021 | −0.338 | 2.989 | 0.210 | 3.199 | 0.6% |
| 200 | 3.210 | 3.487 | 0.955 | −0.191 | −0.014 | −0.257 | 2.255 | 0.296 | 2.551 | 0.8% |
| 300 | 2.449 | 2.613 | 0.733 | −0.123 | −0.009 | −0.174 | 1.512 | 0.419 | 1.932 | 1.3% |
| 400 | 2.070 | 2.183 | 0.640 | −0.092 | −0.007 | −0.132 | 1.138 | 0.494 | 1.631 | 1.7% |
| 500 | 1.841 | 1.925 | 0.589 | −0.074 | −0.005 | −0.106 | 0.912 | 0.540 | 1.452 | 2.2% |
| 600 | 1.685 | 1.751 | 0.558 | −0.062 | −0.004 | −0.089 | 0.761 | 0.571 | 1.331 | 2.6% |
| 750 | 1.525 | 1.574 | 0.528 | −0.051 | −0.004 | −0.070 | 0.609 | 0.600 | 1.209 | 3.2% |
| 900 | 1.415 | 1.454 | 0.511 | −0.043 | −0.003 | −0.058 | 0.508 | 0.619 | 1.126 | 3.9% |

At 300 K the principal values are 0.725, 2.34 and 2.73, and the terms between branches give 22% of the mean. From 300 to 600 K the mean goes as T to the power −0.54, where particles with a classical heat capacity would give −1. The value at 50 K hangs on few modes, and is the least sure.

With the heat capacity C, the mean conductivity gives the diffusivity κ/C, which sets how fast a change of temperature spreads, and the effusivity √(κC), which sets how much heat a surface takes up.

| T (K) | κ (W/(m K)) | C (MJ/(m³ K)) | Diffusivity (mm²/s) | Effusivity (W √s/(m² K)) |
| --- | --- | --- | --- | --- |
| 100 | 4.60 | 0.940 | 4.90 | 2080 |
| 300 | 1.93 | 2.05 | 0.941 | 1990 |
| 600 | 1.33 | 2.50 | 0.533 | 1820 |

#### Which phonons carry it

| Frequency (THz) | Particle conductivity at 300 K (mW/(m K)) |
| --- | --- |
| 0.00 to 1.12 | 611.1 |
| 1.12 to 2.24 | 295.7 |
| 2.24 to 3.37 | 183.3 |
| 3.37 to 4.49 | 65.1 |
| 4.49 to 5.61 | 48.4 |
| 5.61 to 6.73 | 40.9 |
| 6.73 to 7.86 | 44.5 |
| 7.86 to 8.98 | 60.7 |
| 8.98 to 10.10 | 52.8 |
| 10.10 to 11.22 | 69.0 |
| 11.22 to 12.34 | 6.6 |
| 12.34 to 13.47 | 0.0 |
| 13.47 to 14.59 | 0.4 |
| 14.59 to 15.71 | 6.3 |
| 15.71 to 16.83 | 4.7 |
| 16.83 to 17.95 | 4.3 |
| 17.95 to 19.08 | 8.0 |
| 19.08 to 20.20 | 6.3 |
| 20.20 to 21.32 | 3.4 |
| 21.32 to 22.44 | 0.9 |

| Mean free path up to (nm) | Share of the particle conductivity |
| --- | --- |
| 0.24 | 0.2% |
| 0.48 | 1.1% |
| 0.96 | 4.0% |
| 1.9 | 11.6% |
| 3.9 | 27.9% |
| 7.7 | 42.8% |
| 15 | 54.2% |
| 31 | 60.1% |
| 62 | 69.9% |
| 124 | 88.7% |

Walls a distance L apart add a rate of about v/L to each mode. This is the mean conductivity with them, taking the terms between branches as unchanged, beside that of an isotopically pure crystal.

| T (K) | Large crystal | L = 10 nm | L = 30 nm | L = 100 nm | L = 1,000 nm | No isotopes |
| --- | --- | --- | --- | --- | --- | --- |
| 100 | 4.60 | 0.970 | 1.62 | 2.45 | 3.94 | 4.66 |
| 300 | 1.93 | 1.10 | 1.34 | 1.59 | 1.87 | 1.94 |
| 600 | 1.33 | 1.01 | 1.12 | 1.23 | 1.32 | 1.33 |

#### Convergence

At 300 K, as means over directions in W/(m K):

| Run | Wave vectors | Range of the constants (Å) | As particles | Between branches | Total |
| --- | --- | --- | --- | --- | --- |
| Main | 60 | 5.50 | 1.512 | 0.419 | 1.932 |
| Coarser mesh | 24 | 5.50 | 2.401 | 0.444 | 2.845 |
| Coarser mesh and shorter range | 24 | 4.51 | 2.608 | 0.445 | 3.053 |

The bar below also uses the test against r²SCAN+rVV10 that was made for the thermal expansion, in which the potential's harmonic forces were 0.99 times DFT's, and its anharmonic ones 0.99 times.

The runs' differences give an error bar on the mean at 300 K. Where the finer mesh gives more, what a mesh misses is taken to go as its spacing. The particle part goes as the harmonic constants to the power 3.5, over the square of the cubic ones, and the coherence roughly as the root of the harmonic ones. Scaling each set to match DFT's forces gives the last two rows.

| Source | Arithmetic | Change (W/(m K)) |
| --- | --- | --- |
| Mesh | 2.845 − 1.932 | 0.913 |
| Range of the constants | 3.053 − 2.845 | 0.208 |
| The potential against DFT, in the particle part | 1.512 × (0.99²/0.99^3.5 − 1) | 0.023 |
| The potential against DFT, in the coherence | 0.419 × (1/√0.99 − 1) | 0.002 |

The root of the sum of their squares is 0.937 W/(m K).

A finite mesh misses the longest sound waves, and relaxation times treat collisions that keep the crystal momentum as if they resisted the flow. Both tend to make the value too low, and leaving out four-phonon scattering and defects makes it too high.

### Ordering F1-37

The structure (60 atoms in the primitive cell) is at rest in the potential, and its harmonic constants come from a supercell of 2940 atoms.

#### How anharmonic it is

Six supercells were drawn at each temperature from the harmonic phonons' own distribution of displacements, with zero-point motion and without modes under 0.3 THz. The measure is the rms of the force that the harmonic constants miss, over the rms of the whole force. The test's supercell is smaller than the phonons', and has harmonic constants of its own. Perturbation theory is taken here to be rough where that passes 0.4.

| T (K) | All atoms | O | K | Au | Sb | Tl |
| --- | --- | --- | --- | --- | --- | --- |
| 100 | 0.169 | 0.162 | 0.189 | 0.179 | 0.177 | 0.162 |
| 300 | 0.190 | 0.184 | 0.275 | 0.192 | 0.190 | 0.317 |
| 600 | 0.250 | 0.246 | 0.353 | 0.245 | 0.243 | 0.394 |

#### Third-order force constants

Each atom of the primitive cell was moved by ±0.03 Å along each axis, together with each atom within 5.58 Å of it, in a supercell of 180 atoms. That took 110,808 supercells. From the force F on a third atom, Φ = −[F(+,+) − F(+,−) − F(−,+) + F(−,−)]/(4h²), where h is the step. The constants were kept for the 76,218 ordered sets of three atoms, the first in the primitive cell, that all lie within that range of one another. They should not depend on the order of the three, and averaging over the orders changed them by 0.48%. They should also sum to zero over any one atom, since moving the whole crystal costs nothing. The cut-off breaks that rule slightly, and restoring it changed them by 0.65%.

#### Widths

A mode decays into two others, or merges with one, at a rate given by the golden rule, and its width is that rate over 2π. The sum runs over a mesh of 60 wave vectors, of which 31 are distinct, with tetrahedra for the conservation of energy. Natural isotopes add a width that doesn't depend on temperature. Widths here are full widths in THz, and a lifetime is τ = 1/(2π × width). These are the optical modes at Γ. The rule fails for a mode that is wider than its frequency, and overstates the isotopes' width in a flat branch. No separate long-range electric term is added to the phonons, so the splitting of longitudinal from transverse optical modes is missing at Γ and rough near it.

| Mode | THz | Width at 100 K | 300 K | 600 K | From isotopes | Lifetime at 300 K (ps) |
| --- | --- | --- | --- | --- | --- | --- |
| 4 | 0.94 | 0.0157 | 0.0504 | 0.1017 | 0.0000 | 3.16 |
| 5 | 1.16 | 0.0049 | 0.0187 | 0.0385 | 0.0000 | 8.49 |
| 6 | 1.26 | 0.0056 | 0.0218 | 0.0450 | 0.0000 | 7.29 |
| 7 | 1.58 | 0.0097 | 0.0333 | 0.0680 | 0.0000 | 4.77 |
| 8 | 1.73 | 0.0057 | 0.0216 | 0.0448 | 0.0001 | 7.33 |
| 9 | 1.79 | 0.0074 | 0.0278 | 0.0575 | 0.0002 | 5.69 |
| 10 | 1.92 | 0.0050 | 0.0188 | 0.0388 | 0.0001 | 8.42 |
| 11 | 2.00 | 0.0051 | 0.0182 | 0.0375 | 0.0000 | 8.72 |
| 12 | 2.16 | 0.0087 | 0.0283 | 0.0576 | 0.0000 | 5.63 |
| 13 | 2.19 | 0.0059 | 0.0212 | 0.0438 | 0.0000 | 7.50 |
| 14 | 2.22 | 0.0084 | 0.0289 | 0.0593 | 0.0000 | 5.50 |
| 15 | 2.34 | 0.0233 | 0.0706 | 0.1418 | 0.0000 | 2.25 |
| 16 | 2.57 | 0.0083 | 0.0326 | 0.0684 | 0.0001 | 4.87 |
| 17 | 2.63 | 0.0059 | 0.0239 | 0.0509 | 0.0001 | 6.65 |
| 18 | 2.78 | 0.0079 | 0.0300 | 0.0626 | 0.0004 | 5.24 |
| 19 | 2.85 | 0.0122 | 0.0462 | 0.0963 | 0.0005 | 3.41 |
| 20 | 2.90 | 0.0099 | 0.0390 | 0.0820 | 0.0006 | 4.02 |
| 21 | 2.97 | 0.0142 | 0.0502 | 0.1039 | 0.0002 | 3.16 |
| 22 | 3.01 | 0.0124 | 0.0460 | 0.0959 | 0.0006 | 3.41 |
| 23 | 3.11 | 0.0129 | 0.0492 | 0.1023 | 0.0009 | 3.17 |
| 24 | 3.14 | 0.0267 | 0.0916 | 0.1870 | 0.0022 | 1.70 |
| 25 | 3.36 | 0.0114 | 0.0452 | 0.0956 | 0.0004 | 3.49 |
| 26 | 3.41 | 0.0066 | 0.0284 | 0.0618 | 0.0002 | 5.55 |
| 27 | 3.46 | 0.0090 | 0.0370 | 0.0788 | 0.0004 | 4.26 |
| 28 | 3.46 | 0.0061 | 0.0264 | 0.0573 | 0.0002 | 5.98 |
| 29 | 3.52 | 0.0066 | 0.0287 | 0.0623 | 0.0002 | 5.50 |
| 30 | 3.55 | 0.0115 | 0.0463 | 0.0976 | 0.0005 | 3.40 |
| 31 | 3.59 | 0.0098 | 0.0411 | 0.0875 | 0.0005 | 3.83 |
| 32 | 3.65 | 0.0184 | 0.0708 | 0.1476 | 0.0007 | 2.23 |
| 33 | 3.67 | 0.0120 | 0.0481 | 0.1016 | 0.0004 | 3.28 |
| 34 | 3.77 | 0.0211 | 0.0860 | 0.1799 | 0.0024 | 1.80 |
| 35 | 3.83 | 0.0190 | 0.0699 | 0.1449 | 0.0012 | 2.24 |
| 36 | 3.90 | 0.0180 | 0.0659 | 0.1366 | 0.0008 | 2.39 |
| 37 | 3.94 | 0.0210 | 0.0828 | 0.1731 | 0.0014 | 1.89 |
| 38 | 4.16 | 0.0175 | 0.0663 | 0.1382 | 0.0013 | 2.35 |
| 39 | 4.26 | 0.0277 | 0.0953 | 0.1956 | 0.0014 | 1.64 |
| 40 | 4.35 | 0.0208 | 0.0729 | 0.1502 | 0.0041 | 2.07 |
| 41 | 4.48 | 0.0201 | 0.0714 | 0.1481 | 0.0016 | 2.18 |
| 42 | 4.57 | 0.0128 | 0.0491 | 0.1034 | 0.0014 | 3.15 |
| 43 | 4.62 | 0.0197 | 0.0700 | 0.1452 | 0.0035 | 2.17 |
| 44 | 4.67 | 0.0190 | 0.0680 | 0.1411 | 0.0027 | 2.25 |
| 45 | 4.72 | 0.0175 | 0.0631 | 0.1319 | 0.0028 | 2.41 |
| 46 | 4.78 | 0.0132 | 0.0559 | 0.1233 | 0.0028 | 2.71 |
| 47 | 4.79 | 0.0196 | 0.0706 | 0.1463 | 0.0031 | 2.16 |
| 48 | 4.83 | 0.0194 | 0.0713 | 0.1497 | 0.0031 | 2.14 |
| 49 | 4.88 | 0.0196 | 0.0706 | 0.1488 | 0.0019 | 2.20 |
| 50 | 4.91 | 0.0179 | 0.0631 | 0.1314 | 0.0024 | 2.43 |
| 51 | 4.94 | 0.0230 | 0.0821 | 0.1697 | 0.0050 | 1.83 |
| 52 | 4.98 | 0.0169 | 0.0616 | 0.1292 | 0.0025 | 2.48 |
| 53 | 5.07 | 0.0156 | 0.0573 | 0.1224 | 0.0006 | 2.75 |
| 54 | 5.29 | 0.0206 | 0.0721 | 0.1516 | 0.0014 | 2.17 |
| 55 | 5.30 | 0.0223 | 0.0754 | 0.1566 | 0.0013 | 2.08 |
| 56 | 5.79 | 0.0267 | 0.0852 | 0.1745 | 0.0011 | 1.84 |
| 57 | 5.96 | 0.0193 | 0.0627 | 0.1294 | 0.0002 | 2.53 |
| 58 | 5.99 | 0.0208 | 0.0666 | 0.1377 | 0.0002 | 2.38 |
| 59 | 6.02 | 0.0220 | 0.0693 | 0.1425 | 0.0000 | 2.30 |
| 60 | 6.11 | 0.0228 | 0.0710 | 0.1454 | 0.0019 | 2.18 |
| 61 | 6.14 | 0.0232 | 0.0715 | 0.1455 | 0.0003 | 2.21 |
| 62 | 6.18 | 0.0396 | 0.1157 | 0.2341 | 0.0001 | 1.38 |
| 63 | 6.28 | 0.0337 | 0.1058 | 0.2182 | 0.0013 | 1.49 |
| 64 | 6.29 | 0.0252 | 0.0793 | 0.1633 | 0.0010 | 1.98 |
| 65 | 6.35 | 0.0302 | 0.0926 | 0.1888 | 0.0002 | 1.71 |
| 66 | 6.39 | 0.0245 | 0.0849 | 0.1786 | 0.0012 | 1.85 |
| 67 | 6.47 | 0.0243 | 0.0796 | 0.1652 | 0.0007 | 1.98 |
| 68 | 6.60 | 0.0263 | 0.0835 | 0.1728 | 0.0010 | 1.88 |
| 69 | 6.70 | 0.0320 | 0.1044 | 0.2172 | 0.0006 | 1.52 |
| 70 | 6.74 | 0.0326 | 0.1022 | 0.2111 | 0.0009 | 1.54 |
| 71 | 6.79 | 0.0382 | 0.1203 | 0.2489 | 0.0008 | 1.31 |
| 72 | 6.86 | 0.0370 | 0.1151 | 0.2375 | 0.0004 | 1.38 |
| 73 | 7.17 | 0.0352 | 0.1129 | 0.2346 | 0.0009 | 1.40 |
| 74 | 7.21 | 0.0384 | 0.1224 | 0.2554 | 0.0013 | 1.29 |
| 75 | 7.22 | 0.0387 | 0.1253 | 0.2609 | 0.0013 | 1.26 |
| 76 | 7.40 | 0.0380 | 0.1192 | 0.2471 | 0.0006 | 1.33 |
| 77 | 7.45 | 0.0499 | 0.1588 | 0.3296 | 0.0012 | 0.994 |
| 78 | 7.57 | 0.0438 | 0.1378 | 0.2857 | 0.0011 | 1.15 |
| 79 | 7.70 | 0.0413 | 0.1286 | 0.2658 | 0.0010 | 1.23 |
| 80 | 7.80 | 0.0256 | 0.0899 | 0.1905 | 0.0007 | 1.76 |
| 81 | 7.89 | 0.0278 | 0.1002 | 0.2139 | 0.0012 | 1.57 |
| 82 | 8.07 | 0.0355 | 0.1107 | 0.2296 | 0.0006 | 1.43 |
| 83 | 8.16 | 0.0303 | 0.1014 | 0.2129 | 0.0012 | 1.55 |
| 84 | 8.25 | 0.0234 | 0.0730 | 0.1516 | 0.0009 | 2.15 |
| 85 | 8.40 | 0.0501 | 0.1484 | 0.3047 | 0.0007 | 1.07 |
| 86 | 8.44 | 0.0296 | 0.0918 | 0.1907 | 0.0008 | 1.72 |
| 87 | 8.52 | 0.0301 | 0.0994 | 0.2092 | 0.0009 | 1.59 |
| 88 | 8.79 | 0.0267 | 0.0855 | 0.1789 | 0.0007 | 1.85 |
| 89 | 9.14 | 0.0209 | 0.0727 | 0.1555 | 0.0018 | 2.14 |
| 90 | 9.20 | 0.0177 | 0.0734 | 0.1607 | 0.0013 | 2.13 |
| 91 | 9.25 | 0.0166 | 0.0726 | 0.1606 | 0.0008 | 2.17 |
| 92 | 9.28 | 0.0183 | 0.0735 | 0.1607 | 0.0009 | 2.14 |
| 93 | 9.37 | 0.0211 | 0.0877 | 0.1919 | 0.0005 | 1.80 |
| 94 | 9.41 | 0.0220 | 0.0854 | 0.1852 | 0.0003 | 1.86 |
| 95 | 9.44 | 0.0262 | 0.1011 | 0.2188 | 0.0001 | 1.57 |
| 96 | 9.47 | 0.0240 | 0.0996 | 0.2177 | 0.0000 | 1.60 |
| 97 | 9.51 | 0.0265 | 0.0978 | 0.2105 | 0.0000 | 1.63 |
| 98 | 9.53 | 0.0259 | 0.1034 | 0.2250 | 0.0000 | 1.54 |
| 99 | 9.61 | 0.0281 | 0.1077 | 0.2333 | 0.0001 | 1.48 |
| 100 | 9.64 | 0.0302 | 0.1097 | 0.2355 | 0.0001 | 1.45 |
| 101 | 9.69 | 0.0282 | 0.1056 | 0.2272 | 0.0002 | 1.50 |
| 102 | 9.77 | 0.0327 | 0.1206 | 0.2588 | 0.0003 | 1.32 |
| 103 | 9.82 | 0.0351 | 0.1200 | 0.2548 | 0.0005 | 1.32 |
| 104 | 9.97 | 0.0277 | 0.0962 | 0.2036 | 0.0006 | 1.64 |
| 105 | 11.41 | 0.0263 | 0.1069 | 0.2337 | 0.0003 | 1.48 |
| 106 | 11.53 | 0.0305 | 0.1089 | 0.2333 | 0.0013 | 1.44 |
| 107 | 11.73 | 0.0253 | 0.0895 | 0.1917 | 0.0003 | 1.77 |
| 108 | 11.93 | 0.0283 | 0.0928 | 0.1960 | 0.0003 | 1.71 |
| 109 | 14.45 | 0.0786 | 0.2240 | 0.4592 | 0.0000 | 0.711 |
| 110 | 14.52 | 0.0747 | 0.2133 | 0.4371 | 0.0003 | 0.745 |
| 111 | 14.60 | 0.0738 | 0.2216 | 0.4578 | 0.0018 | 0.712 |
| 112 | 14.66 | 0.0670 | 0.1970 | 0.4048 | 0.0039 | 0.792 |
| 113 | 14.91 | 0.0679 | 0.1983 | 0.4081 | 0.0026 | 0.792 |
| 114 | 14.96 | 0.1048 | 0.2623 | 0.5259 | 0.0016 | 0.603 |
| 115 | 15.14 | 0.0732 | 0.2092 | 0.4297 | 0.0003 | 0.760 |
| 116 | 15.15 | 0.0828 | 0.2237 | 0.4554 | 0.0004 | 0.710 |
| 117 | 15.33 | 0.0929 | 0.2254 | 0.4492 | 0.0010 | 0.703 |
| 118 | 15.44 | 0.0882 | 0.2265 | 0.4561 | 0.0019 | 0.697 |
| 119 | 15.55 | 0.0822 | 0.2117 | 0.4259 | 0.0022 | 0.744 |
| 120 | 15.60 | 0.0837 | 0.2173 | 0.4386 | 0.0025 | 0.724 |
| 121 | 15.91 | 0.0726 | 0.1854 | 0.3715 | 0.0040 | 0.840 |
| 122 | 15.99 | 0.0567 | 0.1598 | 0.3258 | 0.0070 | 0.954 |
| 123 | 16.05 | 0.0742 | 0.1813 | 0.3601 | 0.0023 | 0.867 |
| 124 | 16.21 | 0.0987 | 0.2223 | 0.4349 | 0.0051 | 0.700 |
| 125 | 16.29 | 0.0835 | 0.1995 | 0.3943 | 0.0016 | 0.791 |
| 126 | 16.39 | 0.1164 | 0.2622 | 0.5125 | 0.0063 | 0.593 |
| 127 | 16.44 | 0.0985 | 0.2292 | 0.4507 | 0.0036 | 0.684 |
| 128 | 16.50 | 0.0757 | 0.1896 | 0.3776 | 0.0025 | 0.828 |
| 129 | 16.55 | 0.1135 | 0.2594 | 0.5084 | 0.0044 | 0.603 |
| 130 | 16.59 | 0.0914 | 0.2159 | 0.4255 | 0.0038 | 0.724 |
| 131 | 16.64 | 0.0736 | 0.1844 | 0.3670 | 0.0042 | 0.844 |
| 132 | 16.76 | 0.0883 | 0.2069 | 0.4063 | 0.0027 | 0.759 |
| 133 | 16.80 | 0.0898 | 0.2116 | 0.4157 | 0.0050 | 0.735 |
| 134 | 16.82 | 0.0784 | 0.1856 | 0.3647 | 0.0024 | 0.847 |
| 135 | 16.94 | 0.0770 | 0.1902 | 0.3767 | 0.0034 | 0.822 |
| 136 | 16.97 | 0.0707 | 0.1810 | 0.3611 | 0.0047 | 0.857 |
| 137 | 17.10 | 0.0865 | 0.2025 | 0.3974 | 0.0001 | 0.785 |
| 138 | 17.14 | 0.0843 | 0.2068 | 0.4093 | 0.0057 | 0.749 |
| 139 | 17.23 | 0.0999 | 0.2300 | 0.4496 | 0.0008 | 0.689 |
| 140 | 17.33 | 0.0727 | 0.1878 | 0.3738 | 0.0010 | 0.843 |
| 141 | 17.54 | 0.0903 | 0.2154 | 0.4225 | 0.0013 | 0.734 |
| 142 | 17.68 | 0.0728 | 0.1911 | 0.3807 | 0.0027 | 0.821 |
| 143 | 17.78 | 0.0768 | 0.1904 | 0.3756 | 0.0029 | 0.823 |
| 144 | 17.81 | 0.0853 | 0.2077 | 0.4085 | 0.0028 | 0.756 |
| 145 | 17.91 | 0.0763 | 0.1954 | 0.3876 | 0.0027 | 0.803 |
| 146 | 18.02 | 0.0797 | 0.1985 | 0.3913 | 0.0026 | 0.791 |
| 147 | 18.08 | 0.0777 | 0.1993 | 0.3950 | 0.0030 | 0.787 |
| 148 | 18.09 | 0.0744 | 0.1889 | 0.3737 | 0.0023 | 0.832 |
| 149 | 18.27 | 0.0852 | 0.1955 | 0.3788 | 0.0019 | 0.806 |
| 150 | 18.80 | 0.0637 | 0.1589 | 0.3115 | 0.0009 | 0.996 |
| 151 | 18.98 | 0.0681 | 0.1696 | 0.3321 | 0.0000 | 0.938 |
| 152 | 19.61 | 0.0987 | 0.1885 | 0.3484 | 0.0087 | 0.807 |
| 153 | 19.67 | 0.0901 | 0.1766 | 0.3278 | 0.0159 | 0.827 |
| 154 | 19.75 | 0.1036 | 0.1982 | 0.3661 | 0.0072 | 0.775 |
| 155 | 19.78 | 0.0897 | 0.1718 | 0.3175 | 0.0081 | 0.885 |
| 156 | 19.81 | 0.1180 | 0.2226 | 0.4101 | 0.0111 | 0.681 |
| 157 | 19.87 | 0.1317 | 0.2445 | 0.4489 | 0.0000 | 0.651 |
| 158 | 19.91 | 0.1291 | 0.2447 | 0.4510 | 0.0189 | 0.604 |
| 159 | 19.98 | 0.1262 | 0.2366 | 0.4350 | 0.0071 | 0.653 |
| 160 | 20.06 | 0.1159 | 0.2176 | 0.4001 | 0.0219 | 0.665 |
| 161 | 20.11 | 0.1001 | 0.1885 | 0.3468 | 0.0131 | 0.790 |
| 162 | 20.14 | 0.1043 | 0.1983 | 0.3656 | 0.0153 | 0.745 |
| 163 | 20.23 | 0.1198 | 0.2207 | 0.4042 | 0.0282 | 0.639 |
| 164 | 20.26 | 0.0959 | 0.1798 | 0.3304 | 0.0162 | 0.812 |
| 165 | 20.31 | 0.1046 | 0.1945 | 0.3568 | 0.0121 | 0.770 |
| 166 | 20.37 | 0.0984 | 0.1863 | 0.3428 | 0.0176 | 0.781 |
| 167 | 20.43 | 0.0879 | 0.1682 | 0.3101 | 0.0396 | 0.766 |
| 168 | 20.45 | 0.0956 | 0.1808 | 0.3328 | 0.0147 | 0.814 |
| 169 | 20.46 | 0.0986 | 0.1855 | 0.3408 | 0.0115 | 0.808 |
| 170 | 20.51 | 0.1020 | 0.1914 | 0.3514 | 0.0007 | 0.828 |
| 171 | 20.57 | 0.1095 | 0.2095 | 0.3862 | 0.0072 | 0.734 |
| 172 | 20.61 | 0.0866 | 0.1648 | 0.3034 | 0.0120 | 0.901 |
| 173 | 20.70 | 0.1030 | 0.1922 | 0.3524 | 0.0112 | 0.783 |
| 174 | 20.75 | 0.0930 | 0.1792 | 0.3306 | 0.0145 | 0.822 |
| 175 | 20.79 | 0.0982 | 0.1906 | 0.3519 | 0.0188 | 0.760 |
| 176 | 20.98 | 0.1084 | 0.2038 | 0.3739 | 0.0077 | 0.752 |
| 177 | 21.88 | 0.1566 | 0.2652 | 0.4745 | 0.0000 | 0.600 |
| 178 | 22.00 | 0.1237 | 0.2070 | 0.3691 | 0.1509 | 0.445 |
| 179 | 22.28 | 0.1001 | 0.1673 | 0.2980 | 0.0680 | 0.676 |
| 180 | 22.50 | 0.1347 | 0.2234 | 0.3969 | 0.0359 | 0.614 |

Over the whole mesh at 300 K, with the branches numbered by frequency and the means weighted by heat capacity:

| Branch | Mean THz | Heat capacity (kJ/(m³ K)) | Mean speed (km/s) | Mean width (THz) | Particle conductivity (mW/(m K)) |
| --- | --- | --- | --- | --- | --- |
| 1 | 0.85 | 13.7 | 0.843 | 0.0304 | 193.8 |
| 2 | 1.06 | 14.7 | 1.224 | 0.0169 | 180.7 |
| 3 | 1.23 | 14.7 | 1.038 | 0.0189 | 67.9 |
| 4 | 1.38 | 14.9 | 0.881 | 0.0212 | 73.6 |
| 5 | 1.50 | 14.9 | 0.736 | 0.0207 | 31.8 |
| 6 | 1.60 | 14.9 | 0.778 | 0.0192 | 41.9 |
| 7 | 1.70 | 14.9 | 0.442 | 0.0233 | 9.4 |
| 8 | 1.78 | 14.9 | 0.404 | 0.0304 | 7.2 |
| 9 | 1.84 | 14.9 | 0.430 | 0.0254 | 8.4 |
| 10 | 1.93 | 14.9 | 0.442 | 0.0267 | 8.4 |
| 11 | 2.01 | 14.8 | 0.519 | 0.0258 | 19.1 |
| 12 | 2.09 | 14.8 | 0.545 | 0.0228 | 15.5 |
| 13 | 2.18 | 14.8 | 0.503 | 0.0234 | 14.0 |
| 14 | 2.27 | 14.8 | 0.503 | 0.0297 | 10.9 |
| 15 | 2.34 | 14.8 | 0.490 | 0.0330 | 8.9 |
| 16 | 2.42 | 14.8 | 0.573 | 0.0291 | 13.8 |
| 17 | 2.51 | 14.8 | 0.452 | 0.0272 | 7.6 |
| 18 | 2.58 | 14.8 | 0.553 | 0.0311 | 11.6 |
| 19 | 2.66 | 14.8 | 0.562 | 0.0300 | 11.1 |
| 20 | 2.75 | 14.7 | 0.474 | 0.0334 | 8.0 |
| 21 | 2.83 | 14.7 | 0.496 | 0.0361 | 9.9 |
| 22 | 2.91 | 14.7 | 0.489 | 0.0436 | 9.1 |
| 23 | 3.00 | 14.7 | 0.623 | 0.0466 | 13.2 |
| 24 | 3.08 | 14.7 | 0.965 | 0.0488 | 24.3 |
| 25 | 3.16 | 14.7 | 0.792 | 0.0521 | 15.2 |
| 26 | 3.23 | 14.6 | 0.841 | 0.0543 | 16.6 |
| 27 | 3.31 | 14.6 | 0.671 | 0.0561 | 12.0 |
| 28 | 3.37 | 14.6 | 0.531 | 0.0580 | 5.6 |
| 29 | 3.46 | 14.6 | 0.461 | 0.0612 | 3.8 |
| 30 | 3.55 | 14.6 | 0.414 | 0.0632 | 2.5 |
| 31 | 3.62 | 14.6 | 0.442 | 0.0628 | 4.5 |
| 32 | 3.70 | 14.5 | 0.460 | 0.0645 | 3.9 |
| 33 | 3.77 | 14.5 | 0.434 | 0.0632 | 3.6 |
| 34 | 3.84 | 14.5 | 0.470 | 0.0626 | 3.9 |
| 35 | 3.93 | 14.5 | 0.379 | 0.0643 | 2.5 |
| 36 | 4.01 | 14.5 | 0.378 | 0.0616 | 2.3 |
| 37 | 4.09 | 14.5 | 0.469 | 0.0641 | 3.2 |
| 38 | 4.18 | 14.4 | 0.350 | 0.0672 | 2.2 |
| 39 | 4.26 | 14.4 | 0.360 | 0.0662 | 2.3 |
| 40 | 4.33 | 14.4 | 0.424 | 0.0648 | 3.1 |
| 41 | 4.39 | 14.4 | 0.348 | 0.0641 | 1.9 |
| 42 | 4.48 | 14.4 | 0.390 | 0.0643 | 2.2 |
| 43 | 4.55 | 14.3 | 0.451 | 0.0658 | 3.0 |
| 44 | 4.61 | 14.3 | 0.396 | 0.0670 | 2.8 |
| 45 | 4.66 | 14.3 | 0.333 | 0.0685 | 1.5 |
| 46 | 4.73 | 14.3 | 0.250 | 0.0711 | 0.9 |
| 47 | 4.78 | 14.3 | 0.294 | 0.0728 | 1.2 |
| 48 | 4.83 | 14.3 | 0.233 | 0.0774 | 0.7 |
| 49 | 4.88 | 14.2 | 0.222 | 0.0760 | 0.6 |
| 50 | 4.94 | 14.2 | 0.230 | 0.0795 | 0.7 |
| 51 | 5.00 | 14.2 | 0.275 | 0.0775 | 0.8 |
| 52 | 5.05 | 14.2 | 0.211 | 0.0785 | 0.6 |
| 53 | 5.10 | 14.2 | 0.253 | 0.0773 | 0.9 |
| 54 | 5.18 | 14.1 | 0.344 | 0.0746 | 1.9 |
| 55 | 5.27 | 14.1 | 0.555 | 0.0741 | 4.9 |
| 56 | 5.42 | 14.1 | 0.892 | 0.0676 | 12.6 |
| 57 | 5.52 | 14.0 | 0.877 | 0.0725 | 11.0 |
| 58 | 5.72 | 14.0 | 1.095 | 0.0674 | 27.5 |
| 59 | 5.82 | 13.9 | 1.132 | 0.0755 | 17.7 |
| 60 | 6.10 | 13.8 | 0.382 | 0.1128 | 1.6 |
| 61 | 6.26 | 13.8 | 0.181 | 0.0752 | 0.4 |
| 62 | 6.30 | 13.8 | 0.197 | 0.0805 | 0.6 |
| 63 | 6.39 | 13.7 | 0.175 | 0.0809 | 0.4 |
| 64 | 6.45 | 13.7 | 0.252 | 0.0811 | 1.0 |
| 65 | 6.51 | 13.7 | 0.233 | 0.0838 | 0.7 |
| 66 | 6.57 | 13.7 | 0.252 | 0.0841 | 0.9 |
| 67 | 6.68 | 13.6 | 0.359 | 0.0761 | 1.6 |
| 68 | 6.76 | 13.6 | 0.313 | 0.0882 | 1.2 |
| 69 | 6.88 | 13.5 | 0.425 | 0.0925 | 2.1 |
| 70 | 6.95 | 13.5 | 0.584 | 0.0936 | 4.1 |
| 71 | 7.04 | 13.5 | 0.721 | 0.0907 | 6.1 |
| 72 | 7.13 | 13.5 | 0.824 | 0.0934 | 7.7 |
| 73 | 7.24 | 13.4 | 0.585 | 0.1009 | 4.7 |
| 74 | 7.32 | 13.4 | 0.506 | 0.1024 | 2.5 |
| 75 | 7.39 | 13.3 | 0.497 | 0.1082 | 2.9 |
| 76 | 7.46 | 13.3 | 0.493 | 0.1086 | 2.7 |
| 77 | 7.53 | 13.3 | 0.569 | 0.1103 | 3.8 |
| 78 | 7.62 | 13.3 | 0.580 | 0.1147 | 3.3 |
| 79 | 7.73 | 13.2 | 0.637 | 0.1087 | 5.3 |
| 80 | 7.79 | 13.2 | 0.591 | 0.1127 | 3.1 |
| 81 | 7.91 | 13.1 | 0.298 | 0.1179 | 1.1 |
| 82 | 8.01 | 13.1 | 0.302 | 0.1277 | 0.7 |
| 83 | 8.10 | 13.0 | 0.330 | 0.1370 | 0.7 |
| 84 | 8.16 | 13.0 | 0.334 | 0.1446 | 0.7 |
| 85 | 8.23 | 13.0 | 0.396 | 0.1572 | 1.1 |
| 86 | 8.28 | 13.0 | 0.456 | 0.1425 | 1.2 |
| 87 | 8.35 | 12.9 | 0.403 | 0.1395 | 1.1 |
| 88 | 8.50 | 12.9 | 0.803 | 0.1302 | 4.3 |
| 89 | 8.62 | 12.8 | 1.476 | 0.1171 | 16.2 |
| 90 | 8.68 | 12.8 | 1.477 | 0.1133 | 15.6 |
| 91 | 8.74 | 12.8 | 1.407 | 0.1082 | 16.4 |
| 92 | 8.80 | 12.7 | 1.181 | 0.1091 | 13.4 |
| 93 | 9.01 | 12.6 | 0.933 | 0.0979 | 8.8 |
| 94 | 9.08 | 12.6 | 0.951 | 0.0925 | 9.7 |
| 95 | 9.16 | 12.6 | 0.988 | 0.0870 | 11.4 |
| 96 | 9.21 | 12.5 | 1.039 | 0.0875 | 12.0 |
| 97 | 9.85 | 12.2 | 0.829 | 0.1016 | 5.3 |
| 98 | 9.96 | 12.2 | 0.881 | 0.1017 | 6.7 |
| 99 | 10.06 | 12.1 | 0.874 | 0.0950 | 6.7 |
| 100 | 10.15 | 12.1 | 0.961 | 0.0926 | 8.0 |
| 101 | 10.30 | 12.0 | 1.110 | 0.0928 | 10.1 |
| 102 | 10.39 | 12.0 | 1.207 | 0.0943 | 12.6 |
| 103 | 10.68 | 11.8 | 1.630 | 0.0863 | 25.6 |
| 104 | 10.94 | 11.7 | 1.145 | 0.0903 | 17.8 |
| 105 | 11.28 | 11.5 | 0.411 | 0.1000 | 1.2 |
| 106 | 11.39 | 11.4 | 0.515 | 0.1065 | 2.0 |
| 107 | 11.58 | 11.3 | 0.461 | 0.0940 | 1.6 |
| 108 | 11.74 | 11.3 | 0.616 | 0.1007 | 2.7 |
| 109 | 14.63 | 9.7 | 0.410 | 0.2302 | 0.5 |
| 110 | 14.71 | 9.6 | 0.428 | 0.2229 | 0.5 |
| 111 | 14.77 | 9.6 | 0.462 | 0.2364 | 0.5 |
| 112 | 14.83 | 9.6 | 0.465 | 0.2247 | 0.6 |
| 113 | 14.99 | 9.5 | 0.195 | 0.2332 | 0.1 |
| 114 | 15.06 | 9.4 | 0.267 | 0.2322 | 0.2 |
| 115 | 15.33 | 9.3 | 0.654 | 0.2262 | 1.1 |
| 116 | 15.40 | 9.2 | 0.673 | 0.2275 | 1.3 |
| 117 | 15.53 | 9.2 | 0.400 | 0.2285 | 0.5 |
| 118 | 15.62 | 9.1 | 0.351 | 0.2225 | 0.3 |
| 119 | 15.70 | 9.1 | 0.380 | 0.2148 | 0.4 |
| 120 | 15.78 | 9.0 | 0.378 | 0.2062 | 0.5 |
| 121 | 15.88 | 9.0 | 0.299 | 0.1955 | 0.3 |
| 122 | 15.94 | 8.9 | 0.348 | 0.1969 | 0.4 |
| 123 | 16.01 | 8.9 | 0.224 | 0.1919 | 0.2 |
| 124 | 16.13 | 8.8 | 0.323 | 0.2006 | 0.3 |
| 125 | 16.20 | 8.8 | 0.298 | 0.1976 | 0.3 |
| 126 | 16.30 | 8.7 | 0.315 | 0.2207 | 0.3 |
| 127 | 16.35 | 8.7 | 0.319 | 0.2243 | 0.3 |
| 128 | 16.43 | 8.7 | 0.319 | 0.2250 | 0.2 |
| 129 | 16.48 | 8.6 | 0.331 | 0.2232 | 0.3 |
| 130 | 16.57 | 8.6 | 0.235 | 0.2253 | 0.1 |
| 131 | 16.63 | 8.6 | 0.247 | 0.2127 | 0.2 |
| 132 | 16.71 | 8.5 | 0.240 | 0.2081 | 0.2 |
| 133 | 16.78 | 8.5 | 0.231 | 0.2013 | 0.1 |
| 134 | 16.85 | 8.4 | 0.314 | 0.1960 | 0.3 |
| 135 | 16.95 | 8.4 | 0.258 | 0.1989 | 0.2 |
| 136 | 17.01 | 8.4 | 0.249 | 0.2029 | 0.2 |
| 137 | 17.13 | 8.3 | 0.184 | 0.2013 | 0.1 |
| 138 | 17.27 | 8.2 | 0.309 | 0.2087 | 0.3 |
| 139 | 17.40 | 8.2 | 0.558 | 0.2144 | 1.1 |
| 140 | 17.57 | 8.1 | 0.562 | 0.2248 | 0.8 |
| 141 | 17.70 | 8.0 | 0.451 | 0.2334 | 0.5 |
| 142 | 17.82 | 7.9 | 0.644 | 0.2328 | 1.0 |
| 143 | 17.94 | 7.9 | 0.638 | 0.2202 | 0.9 |
| 144 | 18.04 | 7.8 | 0.675 | 0.2108 | 1.0 |
| 145 | 18.17 | 7.7 | 0.591 | 0.2002 | 0.9 |
| 146 | 18.30 | 7.7 | 0.725 | 0.1857 | 1.4 |
| 147 | 18.42 | 7.6 | 0.730 | 0.1826 | 1.4 |
| 148 | 18.49 | 7.6 | 0.737 | 0.1752 | 1.5 |
| 149 | 18.73 | 7.4 | 0.221 | 0.1718 | 0.1 |
| 150 | 18.87 | 7.4 | 0.388 | 0.1708 | 0.5 |
| 151 | 19.33 | 7.1 | 1.109 | 0.1817 | 3.2 |
| 152 | 19.46 | 7.1 | 0.737 | 0.1935 | 1.3 |
| 153 | 19.59 | 7.0 | 0.502 | 0.2026 | 0.6 |
| 154 | 19.70 | 6.9 | 0.294 | 0.2055 | 0.2 |
| 155 | 19.76 | 6.9 | 0.256 | 0.2196 | 0.2 |
| 156 | 19.84 | 6.9 | 0.187 | 0.2294 | 0.1 |
| 157 | 19.90 | 6.8 | 0.129 | 0.2392 | 0.0 |
| 158 | 19.95 | 6.8 | 0.233 | 0.2383 | 0.2 |
| 159 | 20.00 | 6.8 | 0.386 | 0.2293 | 0.9 |
| 160 | 20.05 | 6.8 | 0.196 | 0.2355 | 0.1 |
| 161 | 20.11 | 6.7 | 0.254 | 0.2236 | 0.2 |
| 162 | 20.15 | 6.7 | 0.209 | 0.2180 | 0.1 |
| 163 | 20.20 | 6.7 | 0.185 | 0.2232 | 0.1 |
| 164 | 20.24 | 6.7 | 0.207 | 0.2179 | 0.1 |
| 165 | 20.29 | 6.7 | 0.216 | 0.2213 | 0.1 |
| 166 | 20.34 | 6.6 | 0.287 | 0.2105 | 0.2 |
| 167 | 20.38 | 6.6 | 0.218 | 0.2061 | 0.1 |
| 168 | 20.43 | 6.6 | 0.168 | 0.2089 | 0.1 |
| 169 | 20.47 | 6.6 | 0.254 | 0.2069 | 0.2 |
| 170 | 20.55 | 6.5 | 0.264 | 0.1997 | 0.2 |
| 171 | 20.61 | 6.5 | 0.253 | 0.1994 | 0.2 |
| 172 | 20.68 | 6.5 | 0.218 | 0.1952 | 0.1 |
| 173 | 20.74 | 6.4 | 0.287 | 0.1989 | 0.2 |
| 174 | 20.80 | 6.4 | 0.316 | 0.2090 | 0.3 |
| 175 | 20.87 | 6.4 | 0.365 | 0.2142 | 0.4 |
| 176 | 21.01 | 6.3 | 0.469 | 0.2746 | 0.7 |
| 177 | 21.90 | 5.9 | 0.065 | 0.7542 | 0.0 |
| 178 | 22.03 | 5.8 | 0.103 | 0.3488 | 0.0 |
| 179 | 22.29 | 5.7 | 0.283 | 0.2810 | 0.1 |
| 180 | 22.47 | 5.6 | 0.446 | 0.2727 | 0.6 |

The heat capacity comes to 2.04 MJ/(m³ K), and the last column to 1.28 W/(m K). The mean mode moves at 0.53 km/s and has a width of 0.11 THz, against a mean spacing between branches of 22.73/180 = 0.13 THz. Weighted by the particle conductivity, the median speed is 1.67 km/s, the median lifetime 6.7 ps and the median mean free path 7.6 nm.

#### The conductivity

Conductivities are in W/(m K). x, y and z are the Cartesian axes in which the conventional cell's unit vectors are a = (1.000, 0.000, 0.002), b = (0.498, 0.867, 0.000), c = (0.223, 0.009, 0.975).

| T (K) | xx | yy | zz | yz | xz | xy | Mean as particles | Mean between branches | Mean in total | Width ÷ frequency, capped at 100%, mean by heat capacity |
| --- | --- | --- | --- | --- | --- | --- | --- | --- | --- | --- |
| 50 | 9.799 | 9.275 | 4.442 | −1.063 | 0.230 | 0.198 | 7.818 | 0.021 | 7.839 | 0.2% |
| 100 | 4.769 | 4.551 | 1.588 | −0.306 | 0.068 | −0.058 | 3.530 | 0.106 | 3.636 | 0.4% |
| 150 | 3.517 | 3.383 | 1.035 | −0.177 | 0.039 | −0.085 | 2.445 | 0.200 | 2.645 | 0.6% |
| 200 | 2.890 | 2.788 | 0.821 | −0.126 | 0.027 | −0.081 | 1.881 | 0.285 | 2.166 | 0.9% |
| 300 | 2.250 | 2.173 | 0.651 | −0.081 | 0.016 | −0.063 | 1.284 | 0.407 | 1.691 | 1.3% |
| 400 | 1.922 | 1.858 | 0.581 | −0.061 | 0.011 | −0.049 | 0.973 | 0.481 | 1.454 | 1.8% |
| 500 | 1.720 | 1.664 | 0.542 | −0.050 | 0.008 | −0.039 | 0.782 | 0.527 | 1.309 | 2.2% |
| 600 | 1.582 | 1.532 | 0.518 | −0.042 | 0.007 | −0.031 | 0.654 | 0.557 | 1.211 | 2.6% |
| 750 | 1.438 | 1.397 | 0.496 | −0.035 | 0.005 | −0.023 | 0.525 | 0.586 | 1.110 | 3.3% |
| 900 | 1.339 | 1.304 | 0.483 | −0.030 | 0.004 | −0.017 | 0.438 | 0.604 | 1.042 | 3.9% |

At 300 K the principal values are 0.646, 2.14 and 2.29, and the terms between branches give 24% of the mean. From 300 to 600 K the mean goes as T to the power −0.48, where particles with a classical heat capacity would give −1. The value at 50 K hangs on few modes, and is the least sure.

With the heat capacity C, the mean conductivity gives the diffusivity κ/C, which sets how fast a change of temperature spreads, and the effusivity √(κC), which sets how much heat a surface takes up.

| T (K) | κ (W/(m K)) | C (MJ/(m³ K)) | Diffusivity (mm²/s) | Effusivity (W √s/(m² K)) |
| --- | --- | --- | --- | --- |
| 100 | 3.64 | 0.941 | 3.87 | 1850 |
| 300 | 1.69 | 2.04 | 0.827 | 1860 |
| 600 | 1.21 | 2.49 | 0.487 | 1730 |

#### Which phonons carry it

| Frequency (THz) | Particle conductivity at 300 K (mW/(m K)) |
| --- | --- |
| 0.00 to 1.13 | 376.0 |
| 1.13 to 2.26 | 298.3 |
| 2.26 to 3.40 | 170.8 |
| 3.40 to 4.53 | 47.3 |
| 4.53 to 5.66 | 56.7 |
| 5.66 to 6.79 | 39.8 |
| 6.79 to 7.92 | 47.9 |
| 7.92 to 9.05 | 96.0 |
| 9.05 to 10.19 | 47.7 |
| 10.19 to 11.32 | 64.4 |
| 11.32 to 12.45 | 6.4 |
| 12.45 to 13.58 | 0.0 |
| 13.58 to 14.71 | 0.8 |
| 14.71 to 15.84 | 5.5 |
| 15.84 to 16.98 | 3.7 |
| 16.98 to 18.11 | 6.0 |
| 18.11 to 19.24 | 6.8 |
| 19.24 to 20.37 | 6.4 |
| 20.37 to 21.50 | 2.5 |
| 21.50 to 22.63 | 0.8 |

| Mean free path up to (nm) | Share of the particle conductivity |
| --- | --- |
| 0.24 | 0.3% |
| 0.48 | 1.4% |
| 0.96 | 4.7% |
| 1.9 | 12.6% |
| 3.9 | 32.9% |
| 7.7 | 50.3% |
| 15 | 63.6% |
| 31 | 73.5% |
| 62 | 83.0% |

Walls a distance L apart add a rate of about v/L to each mode. This is the mean conductivity with them, taking the terms between branches as unchanged, beside that of an isotopically pure crystal.

| T (K) | Large crystal | L = 10 nm | L = 30 nm | L = 100 nm | L = 1,000 nm | No isotopes |
| --- | --- | --- | --- | --- | --- | --- |
| 100 | 3.64 | 0.921 | 1.52 | 2.24 | 3.29 | 3.69 |
| 300 | 1.69 | 1.07 | 1.29 | 1.49 | 1.66 | 1.70 |
| 600 | 1.21 | 0.979 | 1.08 | 1.15 | 1.20 | 1.21 |

#### Convergence

At 300 K, as means over directions in W/(m K):

| Run | Wave vectors | Range of the constants (Å) | As particles | Between branches | Total |
| --- | --- | --- | --- | --- | --- |
| Main | 60 | 5.58 | 1.284 | 0.407 | 1.691 |
| Coarser mesh | 24 | 5.58 | 0.896 | 0.407 | 1.303 |
| Coarser mesh and shorter range | 24 | 4.58 | 0.892 | 0.408 | 1.300 |

The bar below also uses the test against r²SCAN+rVV10 that was made for the thermal expansion, in which the potential's harmonic forces were 0.99 times DFT's, and its anharmonic ones 0.99 times.

The runs' differences give an error bar on the mean at 300 K. Where the finer mesh gives more, what a mesh misses is taken to go as its spacing. The particle part goes as the harmonic constants to the power 3.5, over the square of the cubic ones, and the coherence roughly as the root of the harmonic ones. Scaling each set to match DFT's forces gives the last two rows.

| Source | Arithmetic | Change (W/(m K)) |
| --- | --- | --- |
| Mesh, carried on to an endless one | (1.691 − 1.303)/(∛(60/24) − 1) | 1.086 |
| Range of the constants | 1.300 − 1.303 | −0.003 |
| The potential against DFT, in the particle part | 1.284 × (0.99²/0.99^3.5 − 1) | 0.020 |
| The potential against DFT, in the coherence | 0.407 × (1/√0.99 − 1) | 0.002 |

The root of the sum of their squares is 1.086 W/(m K).

A finite mesh misses the longest sound waves, and relaxation times treat collisions that keep the crystal momentum as if they resisted the flow. Both tend to make the value too low, and leaving out four-phonon scattering and defects makes it too high.

### The polymorph's values

| T (K) | Mean over directions (W/(m K)) | Share from coherence between branches | Spread among orderings |
| --- | --- | --- | --- |
| 100 | 4.40 | 3% | 0.25 |
| 200 | 2.49 | 12% | 0.10 |
| 300 | 1.90 | 22% | 0.066 |
| 600 | 1.32 | 44% | 0.034 |
| 900 | 1.12 | 56% | 0.024 |

At 300 K the mean is 1.9 ± 1.4 W/(m K). That bar is the mean's alone, and covers the mesh and the range of the third-order constants, and the potential's difference from DFT. It doesn't cover the harmonic supercell's size, four-phonon scattering, the shift of frequencies with temperature or defects, which may matter more.

At 300 K ordering F1-14 conducts 2.18, 2.67 and 0.865 W/(m K) along its conventional axes a, b and c. Half of its particle part comes from mean free paths under 10 nm, and grains of 30 nm would bring the average over the orderings down to 1.34 W/(m K).

The error bar is the weighted mean of the orderings' own, which are 1.621 for ordering F1-14, 0.937 for ordering F1-3 and 1.086 for ordering F1-37. In ordering F1-14 a coarser mesh changes the value at 300 K by −30%, so it isn't converged to better than that. In ordering F1-3 a coarser mesh changes the value at 300 K by 47%, so it isn't converged to better than that. In ordering F1-37 a coarser mesh changes the value at 300 K by −23%, so it isn't converged to better than that. With the force constants interpolated between the supercell's own wave vectors, ordering F1-14 has imaginary modes down to 0.49i THz, which are left out of any sum that meets them. At q = (0, 0, 1/2) in the conventional cell's reciprocal axes, interpolation gives 0.49i THz, and a supercell that holds that wave vector gives 0.67 THz. So that mode is an artefact of the interpolation. False softness tends to overstate the atoms' thermal motion, and makes other values that hang on the lowest modes less sure. With the force constants interpolated between the supercell's own wave vectors, ordering F1-3 has imaginary modes down to 0.75i THz, which are left out of any sum that meets them. At q = (0, 0, 1/2) in the conventional cell's reciprocal axes, interpolation gives 0.75i THz, and a supercell that holds that wave vector gives 0.68 THz. So that mode is an artefact of the interpolation. False softness tends to overstate the atoms' thermal motion, and makes other values that hang on the lowest modes less sure. With the force constants interpolated between the supercell's own wave vectors, ordering F1-37 has imaginary modes down to 0.77i THz, which are left out of any sum that meets them. At q = (0, 0, 1/2) in the conventional cell's reciprocal axes, interpolation gives 0.77i THz, and a supercell that holds that wave vector gives 0.65 THz. So that mode is an artefact of the interpolation. False softness tends to overstate the atoms' thermal motion, and makes other values that hang on the lowest modes less sure. No separate long-range electric term is added to the phonons, so the splitting of longitudinal from transverse optical modes is missing at Γ and rough near it. The values are for a perfect crystal, and assume that the phase survives at each temperature.



## Local structure and the atoms' vibrations of polymorph F1

The phonons here are calculated in the learned interatomic potential that was used for the structure search.

Total scattering and X-ray absorption fine structure see distances between atoms, blurred by vibration. Neighbours tend to move together, so the blur is less than their separate motions would give. For two atoms joined by the unit vector d, the mean square relative displacement is σ² = d·U₁·d + d·U₂·d − 2⟨(d·u₁)(d·u₂)⟩, where U is an atom's own mean square displacement and the last term is summed over all the phonons with their phases.

Polymorph F1 is an ensemble of orderings. This covers ordering F1-14 (P1, 60 atoms), ordering F1-3 (P1, 60 atoms) and ordering F1-37 (P1, 60 atoms), which stand for 64%, 26% and 9% of its weight at 300 K, each for itself and for any uncalculated orderings that are assigned to it.

### Ordering F1-14

The phonons are the learned potential's, from a supercell of 2940 atoms and a mesh of 8×8×4 wave vectors. Distances are those of its static structure, with no thermal expansion.

#### Near contacts

Each row is a set of contacts that symmetry makes equal, in the first shell of its two elements. Two elements are listed if their shortest distance is within 1.25 times the larger of their nearest-neighbour distances. A shell ends at the widest gap in their distances that begins within 1.35 times the shortest. σ² is in Å². The last column is the share of the two atoms' separate motion at 300 K that their moving together removes.

| Pair | Length (Å) | In the primitive cell | σ² at 20 K | σ² at 100 K | σ² at 200 K | σ² at 300 K | σ² at 450 K | σ² at 600 K | Correlation |
| --- | --- | --- | --- | --- | --- | --- | --- | --- | --- |
| K–O | 2.550 | 1 | 0.0045 | 0.0051 | 0.0070 | 0.0093 | 0.0131 | 0.0170 | 49% |
| K–O | 2.553 | 1 | 0.0045 | 0.0050 | 0.0068 | 0.0090 | 0.0126 | 0.0164 | 49% |
| K–O | 2.554 | 1 | 0.0045 | 0.0051 | 0.0070 | 0.0094 | 0.0132 | 0.0171 | 49% |
| K–O | 2.554 | 1 | 0.0045 | 0.0051 | 0.0069 | 0.0092 | 0.0129 | 0.0168 | 51% |
| K–O | 2.555 | 1 | 0.0046 | 0.0052 | 0.0070 | 0.0094 | 0.0132 | 0.0171 | 54% |
| K–O | 2.556 | 1 | 0.0045 | 0.0051 | 0.0070 | 0.0093 | 0.0131 | 0.0170 | 56% |
| K–O | 2.557 | 1 | 0.0045 | 0.0051 | 0.0070 | 0.0094 | 0.0132 | 0.0172 | 51% |
| K–O | 2.558 | 1 | 0.0045 | 0.0052 | 0.0071 | 0.0094 | 0.0133 | 0.0172 | 51% |
| K–O | 2.559 | 1 | 0.0046 | 0.0053 | 0.0073 | 0.0098 | 0.0138 | 0.0180 | 52% |
| K–O | 2.560 | 1 | 0.0045 | 0.0051 | 0.0071 | 0.0094 | 0.0132 | 0.0172 | 50% |
| K–O | 2.570 | 1 | 0.0046 | 0.0053 | 0.0073 | 0.0098 | 0.0138 | 0.0180 | 52% |
| K–O | 2.571 | 1 | 0.0046 | 0.0054 | 0.0075 | 0.0100 | 0.0142 | 0.0184 | 47% |
| K–O | 2.575 | 1 | 0.0047 | 0.0053 | 0.0074 | 0.0099 | 0.0139 | 0.0181 | 48% |
| K–O | 2.576 | 1 | 0.0042 | 0.0050 | 0.0070 | 0.0094 | 0.0132 | 0.0171 | 43% |
| K–O | 2.584 | 1 | 0.0047 | 0.0054 | 0.0075 | 0.0100 | 0.0142 | 0.0185 | 49% |
| K–O | 2.586 | 1 | 0.0047 | 0.0055 | 0.0077 | 0.0103 | 0.0146 | 0.0190 | 50% |
| K–O | 2.587 | 1 | 0.0047 | 0.0055 | 0.0076 | 0.0103 | 0.0145 | 0.0189 | 48% |
| K–O | 2.596 | 1 | 0.0048 | 0.0055 | 0.0077 | 0.0104 | 0.0147 | 0.0191 | 47% |
| K–O | 2.606 | 1 | 0.0049 | 0.0057 | 0.0081 | 0.0110 | 0.0156 | 0.0204 | 42% |
| K–O | 2.639 | 1 | 0.0053 | 0.0067 | 0.0102 | 0.0142 | 0.0204 | 0.0267 | 41% |
| K–O | 2.645 | 1 | 0.0051 | 0.0056 | 0.0074 | 0.0097 | 0.0137 | 0.0178 | 45% |
| K–O | 2.652 | 1 | 0.0049 | 0.0059 | 0.0086 | 0.0117 | 0.0167 | 0.0218 | 41% |
| K–O | 2.718 | 1 | 0.0054 | 0.0069 | 0.0104 | 0.0144 | 0.0208 | 0.0273 | 32% |
| K–O | 2.722 | 1 | 0.0059 | 0.0069 | 0.0098 | 0.0133 | 0.0191 | 0.0250 | 41% |
| K–O | 2.735 | 1 | 0.0053 | 0.0071 | 0.0110 | 0.0154 | 0.0222 | 0.0291 | 28% |
| K–O | 2.766 | 1 | 0.0053 | 0.0064 | 0.0093 | 0.0127 | 0.0182 | 0.0239 | 33% |
| K–O | 2.776 | 1 | 0.0056 | 0.0071 | 0.0107 | 0.0149 | 0.0214 | 0.0281 | 29% |
| K–O | 2.793 | 1 | 0.0053 | 0.0065 | 0.0095 | 0.0130 | 0.0186 | 0.0244 | 28% |
| K–O | 2.809 | 1 | 0.0054 | 0.0066 | 0.0098 | 0.0134 | 0.0192 | 0.0252 | 26% |
| K–O | 2.815 | 1 | 0.0056 | 0.0069 | 0.0102 | 0.0141 | 0.0202 | 0.0266 | 28% |
| K–O | 2.830 | 1 | 0.0056 | 0.0069 | 0.0102 | 0.0140 | 0.0202 | 0.0264 | 27% |
| K–O | 2.841 | 1 | 0.0057 | 0.0071 | 0.0106 | 0.0147 | 0.0211 | 0.0277 | 26% |
| K–O | 2.841 | 1 | 0.0056 | 0.0070 | 0.0106 | 0.0146 | 0.0210 | 0.0276 | 26% |
| K–O | 2.848 | 1 | 0.0057 | 0.0071 | 0.0107 | 0.0148 | 0.0213 | 0.0279 | 25% |
| K–O | 2.852 | 1 | 0.0058 | 0.0072 | 0.0109 | 0.0151 | 0.0218 | 0.0286 | 23% |
| K–O | 2.852 | 1 | 0.0057 | 0.0071 | 0.0107 | 0.0148 | 0.0213 | 0.0280 | 22% |
| K–O | 2.864 | 1 | 0.0057 | 0.0072 | 0.0108 | 0.0150 | 0.0216 | 0.0284 | 25% |
| K–O | 2.871 | 1 | 0.0059 | 0.0075 | 0.0115 | 0.0160 | 0.0230 | 0.0303 | 23% |
| K–O | 2.874 | 1 | 0.0057 | 0.0071 | 0.0106 | 0.0147 | 0.0212 | 0.0278 | 25% |
| K–O | 2.875 | 1 | 0.0057 | 0.0071 | 0.0106 | 0.0147 | 0.0212 | 0.0278 | 24% |
| K–O | 2.876 | 1 | 0.0056 | 0.0070 | 0.0105 | 0.0145 | 0.0209 | 0.0274 | 23% |
| K–O | 2.896 | 1 | 0.0060 | 0.0076 | 0.0116 | 0.0162 | 0.0234 | 0.0307 | 22% |
| K–O | 2.908 | 1 | 0.0071 | 0.0125 | 0.0216 | 0.0311 | 0.0458 | 0.0607 | 12% |
| K–O | 2.915 | 1 | 0.0057 | 0.0073 | 0.0111 | 0.0155 | 0.0224 | 0.0294 | 21% |
| K–O | 2.941 | 1 | 0.0064 | 0.0085 | 0.0133 | 0.0187 | 0.0271 | 0.0357 | 18% |
| K–O | 2.992 | 1 | 0.0076 | 0.0137 | 0.0240 | 0.0348 | 0.0513 | 0.0679 | 8% |
| K–O | 2.994 | 1 | 0.0061 | 0.0080 | 0.0123 | 0.0173 | 0.0250 | 0.0329 | 15% |
| K–O | 3.047 | 1 | 0.0064 | 0.0086 | 0.0136 | 0.0192 | 0.0279 | 0.0368 | 12% |
| Sb–O | 1.959 | 1 | 0.0020 | 0.0020 | 0.0021 | 0.0023 | 0.0028 | 0.0034 | 83% |
| Sb–O | 1.961 | 1 | 0.0020 | 0.0020 | 0.0021 | 0.0023 | 0.0028 | 0.0034 | 83% |
| Sb–O | 1.961 | 1 | 0.0020 | 0.0020 | 0.0021 | 0.0023 | 0.0029 | 0.0035 | 79% |
| Sb–O | 1.962 | 1 | 0.0020 | 0.0020 | 0.0021 | 0.0023 | 0.0028 | 0.0035 | 78% |
| Sb–O | 1.962 | 1 | 0.0020 | 0.0020 | 0.0021 | 0.0024 | 0.0029 | 0.0035 | 82% |
| Sb–O | 1.966 | 1 | 0.0020 | 0.0020 | 0.0021 | 0.0024 | 0.0029 | 0.0035 | 77% |
| Sb–O | 1.967 | 1 | 0.0020 | 0.0020 | 0.0022 | 0.0024 | 0.0029 | 0.0036 | 79% |
| Sb–O | 1.967 | 1 | 0.0020 | 0.0020 | 0.0021 | 0.0024 | 0.0029 | 0.0035 | 79% |
| Sb–O | 1.970 | 1 | 0.0020 | 0.0020 | 0.0021 | 0.0024 | 0.0029 | 0.0036 | 80% |
| Sb–O | 1.971 | 1 | 0.0020 | 0.0020 | 0.0022 | 0.0024 | 0.0030 | 0.0036 | 77% |
| Sb–O | 1.972 | 1 | 0.0020 | 0.0021 | 0.0022 | 0.0024 | 0.0030 | 0.0036 | 79% |
| Sb–O | 1.972 | 1 | 0.0020 | 0.0020 | 0.0022 | 0.0024 | 0.0030 | 0.0037 | 80% |
| Sb–O | 1.972 | 1 | 0.0020 | 0.0020 | 0.0022 | 0.0024 | 0.0030 | 0.0036 | 79% |
| Sb–O | 1.973 | 1 | 0.0020 | 0.0020 | 0.0022 | 0.0024 | 0.0030 | 0.0037 | 79% |
| Sb–O | 1.973 | 1 | 0.0020 | 0.0020 | 0.0022 | 0.0024 | 0.0030 | 0.0036 | 79% |
| Sb–O | 1.975 | 1 | 0.0020 | 0.0020 | 0.0022 | 0.0024 | 0.0030 | 0.0037 | 78% |
| Sb–O | 1.977 | 1 | 0.0020 | 0.0021 | 0.0022 | 0.0025 | 0.0030 | 0.0037 | 81% |
| Sb–O | 1.977 | 1 | 0.0021 | 0.0021 | 0.0022 | 0.0025 | 0.0031 | 0.0038 | 78% |
| Sb–O | 1.978 | 1 | 0.0021 | 0.0021 | 0.0022 | 0.0025 | 0.0031 | 0.0038 | 78% |
| Sb–O | 1.978 | 1 | 0.0020 | 0.0021 | 0.0022 | 0.0025 | 0.0030 | 0.0037 | 78% |
| Sb–O | 1.978 | 1 | 0.0021 | 0.0021 | 0.0022 | 0.0025 | 0.0031 | 0.0038 | 77% |
| Sb–O | 1.979 | 1 | 0.0020 | 0.0021 | 0.0022 | 0.0025 | 0.0031 | 0.0037 | 80% |
| Sb–O | 1.980 | 1 | 0.0021 | 0.0021 | 0.0022 | 0.0025 | 0.0031 | 0.0038 | 78% |
| Sb–O | 1.980 | 1 | 0.0021 | 0.0021 | 0.0022 | 0.0025 | 0.0031 | 0.0037 | 78% |
| Sb–O | 1.980 | 1 | 0.0021 | 0.0021 | 0.0022 | 0.0025 | 0.0031 | 0.0038 | 77% |
| Sb–O | 1.982 | 1 | 0.0021 | 0.0021 | 0.0023 | 0.0025 | 0.0031 | 0.0038 | 80% |
| Sb–O | 1.982 | 1 | 0.0021 | 0.0021 | 0.0022 | 0.0025 | 0.0031 | 0.0038 | 76% |
| Sb–O | 1.982 | 1 | 0.0021 | 0.0021 | 0.0022 | 0.0025 | 0.0031 | 0.0038 | 79% |
| Sb–O | 1.983 | 1 | 0.0021 | 0.0021 | 0.0023 | 0.0025 | 0.0031 | 0.0038 | 78% |
| Sb–O | 1.984 | 1 | 0.0021 | 0.0021 | 0.0022 | 0.0025 | 0.0031 | 0.0038 | 76% |
| Sb–O | 1.984 | 1 | 0.0021 | 0.0021 | 0.0022 | 0.0025 | 0.0031 | 0.0038 | 78% |
| Sb–O | 1.985 | 1 | 0.0021 | 0.0021 | 0.0023 | 0.0025 | 0.0031 | 0.0039 | 81% |
| Sb–O | 1.986 | 1 | 0.0021 | 0.0021 | 0.0023 | 0.0026 | 0.0032 | 0.0039 | 80% |
| Sb–O | 1.987 | 1 | 0.0021 | 0.0021 | 0.0023 | 0.0026 | 0.0032 | 0.0039 | 76% |
| Sb–O | 1.987 | 1 | 0.0021 | 0.0021 | 0.0023 | 0.0025 | 0.0032 | 0.0039 | 79% |
| Sb–O | 1.987 | 1 | 0.0021 | 0.0021 | 0.0023 | 0.0026 | 0.0032 | 0.0039 | 82% |
| Sb–O | 1.987 | 1 | 0.0021 | 0.0021 | 0.0023 | 0.0026 | 0.0032 | 0.0039 | 77% |
| Sb–O | 1.988 | 1 | 0.0021 | 0.0021 | 0.0023 | 0.0026 | 0.0032 | 0.0039 | 80% |
| Sb–O | 1.989 | 1 | 0.0021 | 0.0022 | 0.0023 | 0.0026 | 0.0032 | 0.0040 | 76% |
| Sb–O | 1.989 | 1 | 0.0021 | 0.0021 | 0.0023 | 0.0026 | 0.0032 | 0.0039 | 77% |
| Sb–O | 1.989 | 1 | 0.0021 | 0.0021 | 0.0023 | 0.0026 | 0.0032 | 0.0040 | 77% |
| Sb–O | 1.989 | 1 | 0.0021 | 0.0022 | 0.0023 | 0.0026 | 0.0032 | 0.0040 | 78% |
| Sb–O | 1.991 | 1 | 0.0021 | 0.0021 | 0.0023 | 0.0026 | 0.0032 | 0.0040 | 77% |
| Sb–O | 1.992 | 1 | 0.0021 | 0.0022 | 0.0023 | 0.0026 | 0.0032 | 0.0040 | 82% |
| Sb–O | 1.992 | 1 | 0.0021 | 0.0022 | 0.0023 | 0.0026 | 0.0033 | 0.0040 | 78% |
| Sb–O | 1.993 | 1 | 0.0021 | 0.0022 | 0.0023 | 0.0026 | 0.0033 | 0.0040 | 79% |
| Sb–O | 1.993 | 1 | 0.0021 | 0.0022 | 0.0023 | 0.0026 | 0.0033 | 0.0040 | 76% |
| Sb–O | 1.993 | 1 | 0.0021 | 0.0022 | 0.0023 | 0.0026 | 0.0033 | 0.0040 | 76% |
| Sb–O | 1.994 | 1 | 0.0021 | 0.0022 | 0.0023 | 0.0026 | 0.0033 | 0.0041 | 76% |
| Sb–O | 1.995 | 1 | 0.0021 | 0.0022 | 0.0023 | 0.0026 | 0.0033 | 0.0040 | 76% |
| Sb–O | 1.996 | 1 | 0.0022 | 0.0022 | 0.0024 | 0.0027 | 0.0033 | 0.0041 | 80% |
| Sb–O | 1.997 | 1 | 0.0021 | 0.0022 | 0.0023 | 0.0027 | 0.0033 | 0.0041 | 80% |
| Sb–O | 1.997 | 1 | 0.0022 | 0.0022 | 0.0023 | 0.0027 | 0.0033 | 0.0041 | 81% |
| Sb–O | 1.999 | 1 | 0.0022 | 0.0022 | 0.0024 | 0.0027 | 0.0034 | 0.0041 | 80% |
| Sb–O | 2.002 | 1 | 0.0022 | 0.0022 | 0.0024 | 0.0027 | 0.0034 | 0.0042 | 75% |
| Sb–O | 2.003 | 1 | 0.0022 | 0.0022 | 0.0024 | 0.0027 | 0.0034 | 0.0042 | 80% |
| Sb–O | 2.007 | 1 | 0.0022 | 0.0023 | 0.0024 | 0.0028 | 0.0035 | 0.0043 | 74% |
| Sb–O | 2.007 | 1 | 0.0022 | 0.0022 | 0.0024 | 0.0028 | 0.0035 | 0.0043 | 76% |
| Sb–O | 2.009 | 1 | 0.0022 | 0.0023 | 0.0024 | 0.0028 | 0.0035 | 0.0044 | 80% |
| Sb–O | 2.009 | 1 | 0.0022 | 0.0023 | 0.0025 | 0.0028 | 0.0035 | 0.0044 | 76% |
| Sb–O | 2.009 | 1 | 0.0022 | 0.0023 | 0.0025 | 0.0028 | 0.0035 | 0.0044 | 79% |
| Sb–O | 2.010 | 1 | 0.0022 | 0.0023 | 0.0024 | 0.0028 | 0.0035 | 0.0043 | 75% |
| Sb–O | 2.015 | 1 | 0.0023 | 0.0023 | 0.0025 | 0.0029 | 0.0036 | 0.0045 | 77% |
| Sb–O | 2.015 | 1 | 0.0023 | 0.0023 | 0.0025 | 0.0029 | 0.0036 | 0.0045 | 76% |
| Sb–O | 2.025 | 1 | 0.0022 | 0.0023 | 0.0025 | 0.0029 | 0.0037 | 0.0046 | 76% |
| Sb–O | 2.028 | 1 | 0.0022 | 0.0023 | 0.0025 | 0.0029 | 0.0037 | 0.0046 | 72% |
| Sb–O | 2.028 | 1 | 0.0022 | 0.0023 | 0.0025 | 0.0029 | 0.0037 | 0.0046 | 73% |
| Sb–O | 2.048 | 1 | 0.0023 | 0.0024 | 0.0027 | 0.0032 | 0.0041 | 0.0051 | 74% |
| Sb–O | 2.051 | 1 | 0.0023 | 0.0024 | 0.0027 | 0.0032 | 0.0041 | 0.0052 | 74% |
| Sb–O | 2.053 | 1 | 0.0023 | 0.0024 | 0.0027 | 0.0032 | 0.0042 | 0.0052 | 72% |
| Sb–O | 2.054 | 1 | 0.0023 | 0.0024 | 0.0027 | 0.0033 | 0.0042 | 0.0053 | 71% |
| Sb–O | 2.067 | 1 | 0.0024 | 0.0025 | 0.0028 | 0.0034 | 0.0044 | 0.0056 | 70% |
| Au–O | 2.014 | 1 | 0.0019 | 0.0019 | 0.0021 | 0.0024 | 0.0031 | 0.0038 | 78% |
| Au–O | 2.015 | 1 | 0.0019 | 0.0019 | 0.0021 | 0.0025 | 0.0031 | 0.0038 | 78% |
| Au–O | 2.022 | 1 | 0.0019 | 0.0020 | 0.0022 | 0.0025 | 0.0032 | 0.0039 | 77% |
| Au–O | 2.028 | 1 | 0.0019 | 0.0020 | 0.0022 | 0.0026 | 0.0032 | 0.0040 | 77% |
| Tl–O | 2.529 | 1 | 0.0032 | 0.0047 | 0.0074 | 0.0103 | 0.0148 | 0.0195 | 45% |
| Tl–O | 2.539 | 1 | 0.0032 | 0.0045 | 0.0068 | 0.0093 | 0.0133 | 0.0174 | 45% |
| Tl–O | 2.608 | 1 | 0.0037 | 0.0060 | 0.0097 | 0.0137 | 0.0199 | 0.0262 | 35% |
| Tl–O | 2.617 | 1 | 0.0035 | 0.0058 | 0.0095 | 0.0134 | 0.0194 | 0.0256 | 37% |
| Tl–O | 2.620 | 1 | 0.0038 | 0.0061 | 0.0098 | 0.0138 | 0.0201 | 0.0264 | 35% |
| Tl–O | 2.693 | 1 | 0.0035 | 0.0055 | 0.0090 | 0.0126 | 0.0182 | 0.0240 | 32% |
| Tl–O | 2.861 | 1 | 0.0051 | 0.0073 | 0.0117 | 0.0166 | 0.0241 | 0.0318 | 24% |
| Tl–O | 2.869 | 1 | 0.0057 | 0.0081 | 0.0130 | 0.0185 | 0.0271 | 0.0357 | 27% |
| Tl–O | 2.989 | 1 | 0.0045 | 0.0075 | 0.0125 | 0.0179 | 0.0261 | 0.0345 | 19% |
| Tl–O | 3.009 | 1 | 0.0047 | 0.0073 | 0.0119 | 0.0170 | 0.0247 | 0.0327 | 20% |
| Tl–O | 3.214 | 1 | 0.0048 | 0.0080 | 0.0134 | 0.0192 | 0.0281 | 0.0371 | 12% |
| Tl–Au | 2.992 | 1 | 0.0024 | 0.0055 | 0.0103 | 0.0153 | 0.0229 | 0.0305 | 50% |
| Tl–Au | 3.422 | 1 | 0.0031 | 0.0082 | 0.0158 | 0.0235 | 0.0351 | 0.0468 | 7% |
| Tl–Au | 3.597 | 1 | 0.0030 | 0.0079 | 0.0151 | 0.0225 | 0.0337 | 0.0449 | 11% |
| Tl–Au | 3.998 | 1 | 0.0033 | 0.0089 | 0.0172 | 0.0257 | 0.0384 | 0.0512 | 14% |

Where a shell is narrow, a measurement sees its thermal σ² and the static variance of its lengths added together. By kind, and split at any gap of over 0.2 Å, these are:

| Pair | Contacts in the primitive cell | Mean length (Å) | Static variance (Å²) | Thermal σ² at 20 K (Å²) | At 300 K | Range of lengths (Å) | Range of σ² at 300 K |
| --- | --- | --- | --- | --- | --- | --- | --- |
| K–O | 48 | 2.729 | 0.0229 | 0.0053 | 0.0135 | 2.550 to 3.047 | 0.0090 to 0.0348 |
| Sb–O | 72 | 1.992 | 0.0005 | 0.0021 | 0.0026 | 1.959 to 2.067 | 0.0023 to 0.0034 |
| Au–O | 4 | 2.020 | 0.0000 | 0.0019 | 0.0025 | 2.014 to 2.028 | 0.0024 to 0.0026 |
| Tl–O from 2.53 Å | 10 | 2.733 | 0.0299 | 0.0041 | 0.0143 | 2.529 to 3.009 | 0.0093 to 0.0185 |
| Tl–O from 3.21 Å | 1 | 3.214 | 0.0000 | 0.0048 | 0.0192 | 3.214 to 3.214 | 0.0192 to 0.0192 |
| Tl–Au from 2.99 Å | 1 | 2.992 | 0.0000 | 0.0024 | 0.0153 | 2.992 to 2.992 | 0.0153 to 0.0153 |
| Tl–Au from 3.42 Å | 2 | 3.510 | 0.0077 | 0.0031 | 0.0230 | 3.422 to 3.597 | 0.0225 to 0.0235 |
| Tl–Au from 4.00 Å | 1 | 3.998 | 0.0000 | 0.0033 | 0.0257 | 3.998 to 3.998 | 0.0257 to 0.0257 |

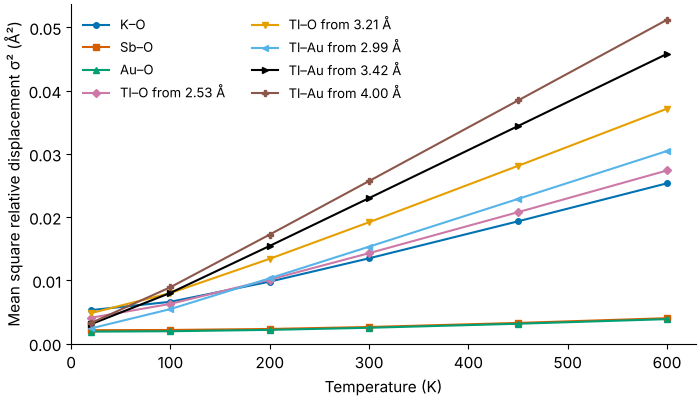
The mean σ² of each kind of near contact in ordering F1-14. A stiff bond has a small value that rises slowly.

#### Pair distribution

Every pair within 13.5 Å adds a Gaussian of variance σ² at its distance. With ρᵢⱼ(r) the pairs of two elements per Å and per atom, each counted from both of its atoms, ρ the atoms per Å³ and w an element's weight, G(r) = Σ wᵢ·wⱼ·ρᵢⱼ(r)/(⟨w⟩²·r) − 4πr·ρ. Here ρ = 1/15.306. For X-rays w is taken as the atomic number, and for neutrons it is the natural element's scattering length in pymatgen's table. At 300 K, in 1/Å²:

| r (Å) | X-rays | neutrons |
| --- | --- | --- |
| 1.20 | −0.99 | −0.99 |
| 1.30 | −1.07 | −1.07 |
| 1.40 | −1.15 | −1.15 |
| 1.50 | −1.23 | −1.23 |
| 1.60 | −1.31 | −1.31 |
| 1.70 | −1.40 | −1.40 |
| 1.80 | −1.47 | −1.46 |
| 1.90 | 0.28 | 0.84 |
| 2.00 | 5.55 | 7.66 |
| 2.10 | −0.56 | −0.23 |
| 2.20 | −1.78 | −1.78 |
| 2.30 | −1.86 | −1.84 |
| 2.40 | −1.77 | −1.36 |
| 2.50 | −1.37 | 0.41 |
| 2.60 | −1.36 | −0.11 |
| 2.70 | −1.50 | −0.05 |
| 2.80 | −1.30 | 1.90 |
| 2.90 | −1.10 | 2.09 |
| 3.00 | 1.25 | 1.08 |
| 3.10 | 4.62 | 0.78 |
| 3.20 | −0.32 | −1.24 |
| 3.30 | −1.57 | −1.93 |
| 3.40 | −0.96 | −1.52 |
| 3.50 | 0.75 | −0.61 |
| 3.60 | 2.52 | 0.06 |
| 3.70 | 1.99 | 0.05 |
| 3.80 | 0.90 | 0.63 |
| 3.90 | 1.59 | 2.28 |
| 4.00 | 1.79 | 1.13 |
| 4.10 | 0.62 | −1.14 |
| 4.20 | −0.97 | −1.94 |
| 4.30 | −1.93 | −2.19 |
| 4.40 | −1.95 | −2.06 |
| 4.50 | −0.97 | −1.14 |
| 4.60 | 0.52 | 0.31 |
| 4.70 | 0.42 | 0.05 |
| 4.80 | −0.32 | −0.34 |
| 4.90 | −0.70 | 0.16 |
| 5.00 | −0.98 | 0.97 |
| 5.10 | −1.12 | 1.79 |
| 5.20 | −0.41 | 2.41 |
| 5.30 | 2.98 | 3.44 |
| 5.40 | 2.56 | 2.47 |
| 5.50 | −0.55 | −0.16 |
| 5.60 | −0.91 | −1.54 |
| 5.70 | −0.98 | −2.09 |
| 5.80 | −1.46 | −2.32 |
| 5.90 | −1.63 | −2.27 |
| 6.00 | −1.27 | −1.96 |
| 6.10 | 0.11 | −1.05 |
| 6.20 | 1.23 | 0.01 |
| 6.30 | 0.32 | 0.47 |
| 6.40 | −0.48 | 0.85 |
| 6.50 | −0.10 | 1.15 |
| 6.60 | 1.26 | 1.35 |
| 6.70 | 2.32 | 0.80 |
| 6.80 | 2.41 | 0.42 |
| 6.90 | 1.86 | 0.81 |
| 7.00 | 2.20 | 1.74 |
| 7.10 | 1.95 | 1.39 |
| 7.20 | −0.19 | −0.45 |
| 7.30 | −2.08 | −1.69 |
| 7.40 | −2.97 | −2.01 |
| 7.50 | −3.14 | −1.74 |
| 7.60 | −2.85 | −0.97 |
| 7.70 | −2.16 | 0.53 |
| 7.80 | −1.47 | 1.66 |
| 7.90 | −1.42 | 0.80 |
| 8.00 | −0.81 | −0.17 |

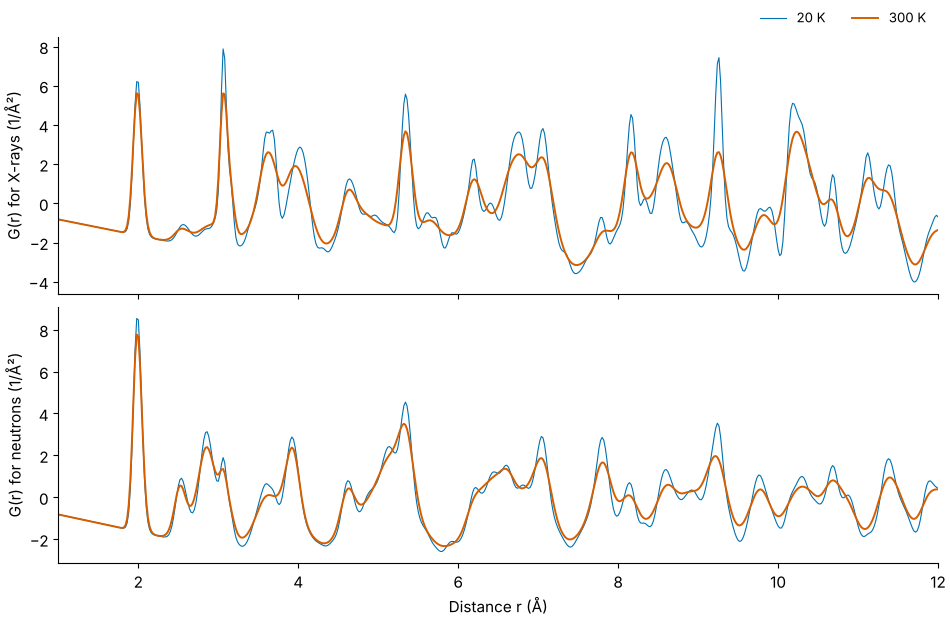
The reduced pair distribution function of ordering F1-14 at 20 and 300 K, weighted for X-rays and for neutrons. The peaks' widths come from harmonic vibration alone, with no instrument's blur.

#### Kinetic energies and isotopes

An atom's kinetic energy K is half of its share of every mode's energy, and its mean force constant is its mass times its mean square angular frequency. K exceeds the classical 3kT/2 by an amount that, when hot, goes as the force constant over the mass, so among one element's sites the stiffest draws the heavy isotopes most. Modes too soft to count elsewhere are given their classical energy here. For a nominal isotope one unit heavier than the element's mean mass m, whether or not it has one, ln β = (K/kT − 3/2)/(m + 1), to first order in the mass. For the first site below at 300 K that is (57.398/25.852 − 1.5)/(16.00 + 1) = 42.37×10⁻³. Between two phases at equilibrium the difference of their 1000 ln β is the vibrational part of the fractionation, per thousand. In the heaviest elements the nucleus's size matters more.

| Element | Atoms | Nearest neighbour (Å) | K at 20 K (meV) | K at 300 K | K at 600 K | Force constant (N/m) | 1000 ln β at 300 K | At 600 K |
| --- | --- | --- | --- | --- | --- | --- | --- | --- |
| O | 1 | 2.014 | 46.272 | 57.398 | 87.810 | 270 | 42.37 | 11.67 |
| O | 1 | 1.978 | 43.104 | 55.315 | 86.567 | 236 | 37.63 | 10.25 |
| O | 1 | 1.989 | 43.857 | 55.399 | 86.578 | 236 | 37.82 | 10.27 |
| O | 1 | 1.977 | 44.201 | 56.040 | 86.991 | 248 | 39.28 | 10.73 |
| O | 1 | 1.993 | 43.673 | 55.574 | 86.707 | 240 | 38.22 | 10.41 |
| O | 1 | 1.980 | 43.940 | 55.766 | 86.821 | 243 | 38.66 | 10.54 |
| O | 1 | 1.966 | 44.244 | 56.055 | 87.001 | 248 | 39.31 | 10.75 |
| O | 1 | 1.973 | 44.451 | 56.101 | 87.020 | 248 | 39.42 | 10.77 |
| O | 1 | 1.980 | 44.285 | 56.016 | 86.970 | 247 | 39.23 | 10.71 |
| O | 1 | 1.982 | 42.898 | 55.249 | 86.535 | 235 | 37.48 | 10.22 |
| O | 1 | 1.959 | 43.864 | 55.911 | 86.924 | 246 | 38.99 | 10.66 |
| O | 1 | 1.975 | 43.793 | 55.785 | 86.847 | 244 | 38.70 | 10.57 |
| O | 1 | 1.967 | 42.517 | 54.831 | 86.280 | 228 | 36.53 | 9.93 |
| O | 1 | 1.977 | 42.651 | 54.926 | 86.335 | 230 | 36.74 | 9.99 |
| O | 1 | 1.972 | 43.417 | 55.577 | 86.724 | 240 | 38.23 | 10.43 |
| O | 1 | 1.985 | 43.812 | 55.689 | 86.777 | 242 | 38.48 | 10.49 |
| O | 1 | 1.972 | 44.732 | 56.389 | 87.199 | 253 | 40.07 | 10.97 |
| O | 1 | 1.986 | 44.111 | 55.930 | 86.921 | 246 | 39.03 | 10.66 |
| O | 1 | 1.978 | 44.292 | 56.078 | 87.009 | 248 | 39.37 | 10.76 |
| O | 1 | 1.973 | 44.686 | 56.385 | 87.193 | 253 | 40.06 | 10.97 |
| O | 1 | 1.984 | 44.217 | 55.969 | 86.939 | 246 | 39.12 | 10.68 |
| O | 1 | 2.015 | 46.250 | 57.416 | 87.826 | 271 | 42.41 | 11.69 |
| O | 1 | 1.961 | 43.249 | 55.581 | 86.742 | 241 | 38.24 | 10.45 |
| O | 1 | 1.961 | 43.703 | 55.711 | 86.800 | 242 | 38.53 | 10.52 |
| O | 1 | 1.989 | 43.102 | 55.166 | 86.470 | 233 | 37.29 | 10.14 |
| O | 1 | 2.022 | 45.608 | 57.013 | 87.591 | 264 | 41.49 | 11.42 |
| O | 1 | 1.962 | 43.693 | 55.873 | 86.910 | 246 | 38.90 | 10.64 |
| O | 1 | 1.987 | 44.023 | 55.896 | 86.903 | 245 | 38.95 | 10.63 |
| O | 1 | 1.982 | 44.392 | 56.087 | 87.009 | 248 | 39.39 | 10.75 |
| O | 1 | 1.967 | 45.136 | 56.634 | 87.341 | 257 | 40.63 | 11.13 |
| O | 1 | 1.971 | 44.697 | 56.281 | 87.127 | 251 | 39.83 | 10.89 |
| O | 1 | 1.972 | 43.762 | 55.678 | 86.775 | 242 | 38.46 | 10.49 |
| O | 1 | 1.980 | 43.819 | 55.771 | 86.834 | 243 | 38.67 | 10.56 |
| O | 1 | 1.970 | 44.270 | 55.816 | 86.835 | 243 | 38.77 | 10.56 |
| O | 1 | 1.962 | 42.772 | 55.078 | 86.430 | 232 | 37.09 | 10.10 |
| O | 1 | 2.028 | 45.139 | 56.605 | 87.340 | 257 | 40.56 | 11.13 |
| K | 1 | 2.570 | 14.262 | 40.684 | 78.522 | 60 | 1.84 | 0.47 |
| K | 1 | 2.553 | 14.663 | 40.798 | 78.580 | 64 | 1.95 | 0.49 |
| K | 1 | 2.559 | 13.887 | 40.592 | 78.475 | 57 | 1.75 | 0.44 |
| K | 1 | 2.639 | 12.409 | 40.207 | 78.278 | 45 | 1.38 | 0.35 |
| K | 1 | 2.555 | 14.184 | 40.669 | 78.515 | 60 | 1.82 | 0.46 |
| K | 1 | 2.550 | 14.689 | 40.807 | 78.585 | 64 | 1.96 | 0.50 |
| K | 1 | 2.576 | 12.632 | 40.410 | 78.383 | 52 | 1.57 | 0.40 |
| K | 1 | 2.554 | 14.644 | 40.795 | 78.579 | 64 | 1.95 | 0.49 |
| Sb | 1 | 1.980 | 22.456 | 44.598 | 80.637 | 608 | 1.83 | 0.49 |
| Sb | 1 | 1.966 | 22.377 | 44.534 | 80.605 | 602 | 1.81 | 0.48 |
| Sb | 1 | 1.975 | 22.479 | 44.627 | 80.654 | 611 | 1.84 | 0.49 |
| Sb | 1 | 1.967 | 22.561 | 44.623 | 80.654 | 611 | 1.84 | 0.49 |
| Sb | 1 | 1.987 | 22.272 | 44.521 | 80.594 | 599 | 1.81 | 0.48 |
| Sb | 1 | 1.983 | 22.321 | 44.568 | 80.621 | 604 | 1.82 | 0.48 |
| Sb | 1 | 1.961 | 22.525 | 44.618 | 80.653 | 611 | 1.84 | 0.49 |
| Sb | 1 | 1.972 | 22.345 | 44.559 | 80.616 | 603 | 1.82 | 0.48 |
| Sb | 1 | 1.959 | 22.372 | 44.507 | 80.593 | 599 | 1.81 | 0.48 |
| Sb | 1 | 1.971 | 22.292 | 44.513 | 80.595 | 600 | 1.81 | 0.48 |
| Sb | 1 | 1.962 | 22.538 | 44.641 | 80.666 | 614 | 1.85 | 0.49 |
| Sb | 1 | 1.962 | 22.513 | 44.605 | 80.644 | 609 | 1.84 | 0.49 |
| Au | 1 | 2.014 | 9.527 | 40.018 | 78.203 | 206 | 0.24 | 0.06 |
| Au | 1 | 2.022 | 9.629 | 39.994 | 78.189 | 201 | 0.24 | 0.06 |
| Tl | 1 | 2.529 | 5.746 | 39.101 | 77.719 | 53 | 0.06 | 0.02 |
| Tl | 1 | 2.539 | 5.805 | 39.102 | 77.719 | 53 | 0.06 | 0.02 |

### Ordering F1-3

The phonons are the learned potential's, from a supercell of 2940 atoms and a mesh of 8×8×4 wave vectors. Distances are those of its static structure, with no thermal expansion.

#### Near contacts

Each row is a set of contacts that symmetry makes equal, in the first shell of its two elements. Two elements are listed if their shortest distance is within 1.25 times the larger of their nearest-neighbour distances. A shell ends at the widest gap in their distances that begins within 1.35 times the shortest. σ² is in Å². The last column is the share of the two atoms' separate motion at 300 K that their moving together removes.

| Pair | Length (Å) | In the primitive cell | σ² at 20 K | σ² at 100 K | σ² at 200 K | σ² at 300 K | σ² at 450 K | σ² at 600 K | Correlation |
| --- | --- | --- | --- | --- | --- | --- | --- | --- | --- |
| K–O | 2.544 | 1 | 0.0045 | 0.0050 | 0.0069 | 0.0091 | 0.0128 | 0.0166 | 51% |
| K–O | 2.550 | 1 | 0.0045 | 0.0050 | 0.0068 | 0.0091 | 0.0127 | 0.0165 | 53% |
| K–O | 2.552 | 1 | 0.0045 | 0.0051 | 0.0069 | 0.0092 | 0.0129 | 0.0168 | 51% |
| K–O | 2.553 | 1 | 0.0045 | 0.0051 | 0.0069 | 0.0092 | 0.0130 | 0.0169 | 49% |
| K–O | 2.557 | 1 | 0.0045 | 0.0052 | 0.0071 | 0.0094 | 0.0132 | 0.0172 | 49% |
| K–O | 2.557 | 1 | 0.0046 | 0.0053 | 0.0073 | 0.0097 | 0.0137 | 0.0179 | 49% |
| K–O | 2.558 | 1 | 0.0045 | 0.0051 | 0.0069 | 0.0092 | 0.0129 | 0.0168 | 49% |
| K–O | 2.559 | 1 | 0.0045 | 0.0052 | 0.0072 | 0.0096 | 0.0135 | 0.0175 | 49% |
| K–O | 2.559 | 1 | 0.0045 | 0.0051 | 0.0071 | 0.0094 | 0.0132 | 0.0172 | 49% |
| K–O | 2.560 | 1 | 0.0045 | 0.0051 | 0.0071 | 0.0094 | 0.0133 | 0.0172 | 48% |
| K–O | 2.568 | 1 | 0.0046 | 0.0053 | 0.0072 | 0.0096 | 0.0136 | 0.0177 | 49% |
| K–O | 2.572 | 1 | 0.0046 | 0.0053 | 0.0074 | 0.0100 | 0.0141 | 0.0184 | 48% |
| K–O | 2.574 | 1 | 0.0046 | 0.0053 | 0.0074 | 0.0099 | 0.0139 | 0.0182 | 49% |
| K–O | 2.580 | 1 | 0.0047 | 0.0054 | 0.0074 | 0.0099 | 0.0140 | 0.0182 | 47% |
| K–O | 2.583 | 1 | 0.0047 | 0.0054 | 0.0076 | 0.0102 | 0.0143 | 0.0187 | 46% |
| K–O | 2.590 | 1 | 0.0047 | 0.0055 | 0.0077 | 0.0104 | 0.0147 | 0.0192 | 47% |
| K–O | 2.592 | 1 | 0.0043 | 0.0052 | 0.0073 | 0.0098 | 0.0139 | 0.0181 | 43% |
| K–O | 2.601 | 1 | 0.0048 | 0.0056 | 0.0079 | 0.0106 | 0.0150 | 0.0195 | 44% |
| K–O | 2.604 | 1 | 0.0046 | 0.0057 | 0.0083 | 0.0113 | 0.0161 | 0.0211 | 42% |
| K–O | 2.605 | 1 | 0.0049 | 0.0057 | 0.0081 | 0.0110 | 0.0156 | 0.0203 | 44% |
| K–O | 2.619 | 1 | 0.0050 | 0.0054 | 0.0070 | 0.0092 | 0.0129 | 0.0168 | 47% |
| K–O | 2.625 | 1 | 0.0044 | 0.0053 | 0.0074 | 0.0100 | 0.0142 | 0.0185 | 40% |
| K–O | 2.676 | 1 | 0.0051 | 0.0067 | 0.0102 | 0.0141 | 0.0203 | 0.0266 | 35% |
| K–O | 2.710 | 1 | 0.0059 | 0.0069 | 0.0097 | 0.0132 | 0.0189 | 0.0248 | 43% |
| K–O | 2.736 | 1 | 0.0059 | 0.0069 | 0.0098 | 0.0134 | 0.0192 | 0.0252 | 36% |
| K–O | 2.777 | 1 | 0.0063 | 0.0075 | 0.0109 | 0.0150 | 0.0215 | 0.0282 | 32% |
| K–O | 2.782 | 1 | 0.0054 | 0.0065 | 0.0095 | 0.0130 | 0.0186 | 0.0244 | 32% |
| K–O | 2.801 | 1 | 0.0054 | 0.0065 | 0.0096 | 0.0131 | 0.0188 | 0.0246 | 29% |
| K–O | 2.811 | 1 | 0.0056 | 0.0079 | 0.0126 | 0.0177 | 0.0256 | 0.0337 | 20% |
| K–O | 2.820 | 1 | 0.0055 | 0.0068 | 0.0100 | 0.0138 | 0.0197 | 0.0259 | 27% |
| K–O | 2.823 | 1 | 0.0056 | 0.0069 | 0.0104 | 0.0143 | 0.0206 | 0.0270 | 27% |
| K–O | 2.829 | 1 | 0.0056 | 0.0068 | 0.0101 | 0.0139 | 0.0200 | 0.0262 | 26% |
| K–O | 2.834 | 1 | 0.0068 | 0.0113 | 0.0193 | 0.0278 | 0.0408 | 0.0540 | 16% |
| K–O | 2.835 | 1 | 0.0057 | 0.0071 | 0.0107 | 0.0148 | 0.0214 | 0.0280 | 27% |
| K–O | 2.841 | 1 | 0.0057 | 0.0070 | 0.0105 | 0.0145 | 0.0208 | 0.0273 | 26% |
| K–O | 2.847 | 1 | 0.0057 | 0.0071 | 0.0107 | 0.0148 | 0.0212 | 0.0279 | 26% |
| K–O | 2.849 | 1 | 0.0057 | 0.0071 | 0.0107 | 0.0148 | 0.0213 | 0.0280 | 25% |
| K–O | 2.856 | 1 | 0.0056 | 0.0069 | 0.0103 | 0.0142 | 0.0204 | 0.0267 | 25% |
| K–O | 2.860 | 1 | 0.0057 | 0.0072 | 0.0109 | 0.0151 | 0.0217 | 0.0285 | 24% |
| K–O | 2.865 | 1 | 0.0057 | 0.0072 | 0.0109 | 0.0151 | 0.0217 | 0.0285 | 24% |
| K–O | 2.872 | 1 | 0.0057 | 0.0071 | 0.0106 | 0.0147 | 0.0212 | 0.0278 | 24% |
| K–O | 2.872 | 1 | 0.0059 | 0.0075 | 0.0113 | 0.0157 | 0.0226 | 0.0298 | 23% |
| K–O | 2.876 | 1 | 0.0060 | 0.0075 | 0.0115 | 0.0160 | 0.0230 | 0.0303 | 23% |
| K–O | 2.903 | 1 | 0.0057 | 0.0072 | 0.0109 | 0.0152 | 0.0218 | 0.0287 | 23% |
| K–O | 2.904 | 1 | 0.0057 | 0.0072 | 0.0110 | 0.0152 | 0.0219 | 0.0288 | 20% |
| K–O | 2.977 | 1 | 0.0060 | 0.0079 | 0.0122 | 0.0170 | 0.0246 | 0.0324 | 16% |
| K–O | 3.007 | 1 | 0.0077 | 0.0140 | 0.0245 | 0.0355 | 0.0524 | 0.0694 | 7% |
| Sb–O | 1.957 | 1 | 0.0019 | 0.0019 | 0.0021 | 0.0023 | 0.0028 | 0.0033 | 81% |
| Sb–O | 1.960 | 1 | 0.0020 | 0.0020 | 0.0021 | 0.0023 | 0.0029 | 0.0035 | 78% |
| Sb–O | 1.962 | 1 | 0.0020 | 0.0020 | 0.0021 | 0.0024 | 0.0029 | 0.0035 | 80% |
| Sb–O | 1.964 | 1 | 0.0020 | 0.0020 | 0.0021 | 0.0024 | 0.0029 | 0.0035 | 78% |
| Sb–O | 1.964 | 1 | 0.0020 | 0.0020 | 0.0021 | 0.0024 | 0.0029 | 0.0035 | 79% |
| Sb–O | 1.967 | 1 | 0.0020 | 0.0020 | 0.0021 | 0.0024 | 0.0029 | 0.0035 | 77% |
| Sb–O | 1.967 | 1 | 0.0020 | 0.0020 | 0.0021 | 0.0024 | 0.0029 | 0.0036 | 78% |
| Sb–O | 1.967 | 1 | 0.0020 | 0.0020 | 0.0021 | 0.0024 | 0.0029 | 0.0035 | 78% |
| Sb–O | 1.968 | 1 | 0.0020 | 0.0020 | 0.0022 | 0.0024 | 0.0029 | 0.0036 | 79% |
| Sb–O | 1.968 | 1 | 0.0020 | 0.0020 | 0.0022 | 0.0024 | 0.0029 | 0.0036 | 78% |
| Sb–O | 1.969 | 1 | 0.0020 | 0.0020 | 0.0021 | 0.0024 | 0.0029 | 0.0036 | 80% |
| Sb–O | 1.972 | 1 | 0.0020 | 0.0020 | 0.0022 | 0.0024 | 0.0030 | 0.0036 | 79% |
| Sb–O | 1.972 | 1 | 0.0020 | 0.0020 | 0.0022 | 0.0024 | 0.0030 | 0.0036 | 77% |
| Sb–O | 1.972 | 1 | 0.0020 | 0.0020 | 0.0022 | 0.0024 | 0.0030 | 0.0036 | 78% |
| Sb–O | 1.973 | 1 | 0.0020 | 0.0020 | 0.0022 | 0.0024 | 0.0030 | 0.0037 | 77% |
| Sb–O | 1.974 | 1 | 0.0020 | 0.0021 | 0.0022 | 0.0025 | 0.0030 | 0.0037 | 77% |
| Sb–O | 1.975 | 1 | 0.0020 | 0.0020 | 0.0022 | 0.0024 | 0.0030 | 0.0036 | 79% |
| Sb–O | 1.976 | 1 | 0.0020 | 0.0021 | 0.0022 | 0.0025 | 0.0030 | 0.0037 | 79% |
| Sb–O | 1.977 | 1 | 0.0021 | 0.0021 | 0.0022 | 0.0025 | 0.0031 | 0.0037 | 78% |
| Sb–O | 1.977 | 1 | 0.0020 | 0.0021 | 0.0022 | 0.0025 | 0.0030 | 0.0037 | 77% |
| Sb–O | 1.978 | 1 | 0.0021 | 0.0021 | 0.0022 | 0.0025 | 0.0031 | 0.0038 | 78% |
| Sb–O | 1.978 | 1 | 0.0020 | 0.0021 | 0.0022 | 0.0025 | 0.0031 | 0.0037 | 77% |
| Sb–O | 1.980 | 1 | 0.0020 | 0.0021 | 0.0022 | 0.0025 | 0.0031 | 0.0038 | 79% |
| Sb–O | 1.982 | 1 | 0.0021 | 0.0021 | 0.0022 | 0.0025 | 0.0031 | 0.0038 | 77% |
| Sb–O | 1.983 | 1 | 0.0021 | 0.0021 | 0.0022 | 0.0025 | 0.0031 | 0.0038 | 79% |
| Sb–O | 1.983 | 1 | 0.0021 | 0.0021 | 0.0022 | 0.0025 | 0.0031 | 0.0038 | 78% |
| Sb–O | 1.983 | 1 | 0.0021 | 0.0021 | 0.0022 | 0.0025 | 0.0031 | 0.0038 | 76% |
| Sb–O | 1.984 | 1 | 0.0021 | 0.0022 | 0.0023 | 0.0026 | 0.0032 | 0.0039 | 77% |
| Sb–O | 1.984 | 1 | 0.0021 | 0.0021 | 0.0023 | 0.0025 | 0.0031 | 0.0039 | 77% |
| Sb–O | 1.985 | 1 | 0.0021 | 0.0021 | 0.0022 | 0.0025 | 0.0031 | 0.0038 | 77% |
| Sb–O | 1.986 | 1 | 0.0021 | 0.0021 | 0.0023 | 0.0026 | 0.0032 | 0.0039 | 78% |
| Sb–O | 1.987 | 1 | 0.0021 | 0.0021 | 0.0023 | 0.0026 | 0.0032 | 0.0039 | 78% |
| Sb–O | 1.989 | 1 | 0.0021 | 0.0022 | 0.0023 | 0.0026 | 0.0032 | 0.0039 | 76% |
| Sb–O | 1.989 | 1 | 0.0021 | 0.0021 | 0.0023 | 0.0026 | 0.0032 | 0.0039 | 78% |
| Sb–O | 1.989 | 1 | 0.0021 | 0.0021 | 0.0023 | 0.0026 | 0.0032 | 0.0039 | 78% |
| Sb–O | 1.989 | 1 | 0.0021 | 0.0021 | 0.0023 | 0.0026 | 0.0032 | 0.0039 | 77% |
| Sb–O | 1.990 | 1 | 0.0021 | 0.0022 | 0.0023 | 0.0026 | 0.0033 | 0.0040 | 79% |
| Sb–O | 1.991 | 1 | 0.0021 | 0.0022 | 0.0023 | 0.0026 | 0.0032 | 0.0040 | 76% |
| Sb–O | 1.991 | 1 | 0.0021 | 0.0021 | 0.0023 | 0.0026 | 0.0032 | 0.0040 | 77% |
| Sb–O | 1.991 | 1 | 0.0021 | 0.0021 | 0.0023 | 0.0026 | 0.0032 | 0.0040 | 77% |
| Sb–O | 1.991 | 1 | 0.0021 | 0.0021 | 0.0023 | 0.0026 | 0.0032 | 0.0040 | 77% |
| Sb–O | 1.991 | 1 | 0.0021 | 0.0021 | 0.0023 | 0.0026 | 0.0032 | 0.0039 | 79% |
| Sb–O | 1.992 | 1 | 0.0021 | 0.0021 | 0.0023 | 0.0026 | 0.0032 | 0.0040 | 76% |
| Sb–O | 1.992 | 1 | 0.0021 | 0.0022 | 0.0023 | 0.0026 | 0.0032 | 0.0040 | 78% |
| Sb–O | 1.992 | 1 | 0.0021 | 0.0022 | 0.0023 | 0.0026 | 0.0033 | 0.0040 | 77% |
| Sb–O | 1.993 | 1 | 0.0021 | 0.0022 | 0.0023 | 0.0026 | 0.0033 | 0.0040 | 77% |
| Sb–O | 1.993 | 1 | 0.0022 | 0.0022 | 0.0023 | 0.0026 | 0.0033 | 0.0040 | 76% |
| Sb–O | 1.995 | 1 | 0.0021 | 0.0022 | 0.0023 | 0.0026 | 0.0033 | 0.0040 | 76% |
| Sb–O | 1.996 | 1 | 0.0022 | 0.0022 | 0.0023 | 0.0027 | 0.0033 | 0.0041 | 77% |
| Sb–O | 1.997 | 1 | 0.0022 | 0.0022 | 0.0023 | 0.0027 | 0.0033 | 0.0041 | 78% |
| Sb–O | 1.997 | 1 | 0.0021 | 0.0022 | 0.0023 | 0.0027 | 0.0033 | 0.0041 | 77% |
| Sb–O | 1.998 | 1 | 0.0022 | 0.0022 | 0.0024 | 0.0027 | 0.0033 | 0.0041 | 79% |
| Sb–O | 1.998 | 1 | 0.0022 | 0.0022 | 0.0024 | 0.0027 | 0.0034 | 0.0041 | 79% |
| Sb–O | 2.001 | 1 | 0.0022 | 0.0022 | 0.0024 | 0.0027 | 0.0034 | 0.0042 | 75% |
| Sb–O | 2.001 | 1 | 0.0022 | 0.0022 | 0.0024 | 0.0027 | 0.0034 | 0.0041 | 77% |
| Sb–O | 2.001 | 1 | 0.0022 | 0.0022 | 0.0024 | 0.0027 | 0.0034 | 0.0042 | 79% |
| Sb–O | 2.001 | 1 | 0.0022 | 0.0022 | 0.0024 | 0.0027 | 0.0034 | 0.0042 | 76% |
| Sb–O | 2.001 | 1 | 0.0022 | 0.0022 | 0.0024 | 0.0027 | 0.0034 | 0.0042 | 75% |
| Sb–O | 2.002 | 1 | 0.0022 | 0.0022 | 0.0024 | 0.0027 | 0.0034 | 0.0042 | 76% |
| Sb–O | 2.005 | 1 | 0.0022 | 0.0022 | 0.0024 | 0.0028 | 0.0035 | 0.0043 | 76% |
| Sb–O | 2.006 | 1 | 0.0022 | 0.0022 | 0.0024 | 0.0028 | 0.0035 | 0.0043 | 76% |
| Sb–O | 2.007 | 1 | 0.0022 | 0.0023 | 0.0024 | 0.0028 | 0.0035 | 0.0043 | 76% |
| Sb–O | 2.011 | 1 | 0.0023 | 0.0023 | 0.0025 | 0.0028 | 0.0036 | 0.0044 | 76% |
| Sb–O | 2.012 | 1 | 0.0023 | 0.0023 | 0.0025 | 0.0028 | 0.0036 | 0.0044 | 75% |
| Sb–O | 2.026 | 1 | 0.0022 | 0.0023 | 0.0025 | 0.0029 | 0.0037 | 0.0046 | 74% |
| Sb–O | 2.027 | 1 | 0.0022 | 0.0023 | 0.0025 | 0.0029 | 0.0037 | 0.0046 | 74% |
| Sb–O | 2.031 | 1 | 0.0022 | 0.0023 | 0.0025 | 0.0030 | 0.0038 | 0.0047 | 72% |
| Sb–O | 2.046 | 1 | 0.0023 | 0.0024 | 0.0027 | 0.0032 | 0.0041 | 0.0051 | 73% |
| Sb–O | 2.047 | 1 | 0.0023 | 0.0024 | 0.0027 | 0.0032 | 0.0041 | 0.0051 | 71% |
| Sb–O | 2.051 | 1 | 0.0023 | 0.0024 | 0.0027 | 0.0032 | 0.0041 | 0.0052 | 69% |
| Sb–O | 2.051 | 1 | 0.0023 | 0.0024 | 0.0027 | 0.0032 | 0.0041 | 0.0052 | 74% |
| Sb–O | 2.062 | 1 | 0.0024 | 0.0025 | 0.0028 | 0.0034 | 0.0044 | 0.0055 | 69% |
| Au–O | 2.013 | 1 | 0.0019 | 0.0019 | 0.0021 | 0.0024 | 0.0031 | 0.0038 | 79% |
| Au–O | 2.016 | 1 | 0.0019 | 0.0019 | 0.0022 | 0.0025 | 0.0031 | 0.0038 | 79% |
| Au–O | 2.020 | 1 | 0.0019 | 0.0020 | 0.0022 | 0.0025 | 0.0032 | 0.0039 | 78% |
| Au–O | 2.030 | 1 | 0.0019 | 0.0020 | 0.0023 | 0.0026 | 0.0033 | 0.0041 | 78% |
| Tl–O | 2.557 | 1 | 0.0035 | 0.0052 | 0.0082 | 0.0115 | 0.0166 | 0.0218 | 46% |
| Tl–O | 2.576 | 1 | 0.0036 | 0.0055 | 0.0088 | 0.0124 | 0.0179 | 0.0235 | 39% |
| Tl–O | 2.588 | 1 | 0.0034 | 0.0049 | 0.0076 | 0.0105 | 0.0151 | 0.0198 | 38% |
| Tl–O | 2.605 | 1 | 0.0035 | 0.0052 | 0.0081 | 0.0112 | 0.0162 | 0.0213 | 41% |
| Tl–O | 2.608 | 1 | 0.0037 | 0.0058 | 0.0093 | 0.0131 | 0.0191 | 0.0251 | 38% |
| Tl–O | 2.717 | 1 | 0.0040 | 0.0070 | 0.0116 | 0.0166 | 0.0242 | 0.0320 | 27% |
| Tl–O | 2.835 | 1 | 0.0043 | 0.0069 | 0.0115 | 0.0163 | 0.0238 | 0.0314 | 28% |
| Tl–O | 2.971 | 1 | 0.0047 | 0.0073 | 0.0120 | 0.0170 | 0.0248 | 0.0328 | 21% |
| Tl–O | 3.021 | 1 | 0.0044 | 0.0072 | 0.0120 | 0.0171 | 0.0250 | 0.0329 | 19% |
| Tl–O | 3.049 | 1 | 0.0048 | 0.0078 | 0.0130 | 0.0185 | 0.0271 | 0.0357 | 17% |
| Tl–O | 3.192 | 1 | 0.0045 | 0.0073 | 0.0122 | 0.0174 | 0.0254 | 0.0335 | 12% |
| Tl–O | 3.212 | 1 | 0.0048 | 0.0082 | 0.0138 | 0.0197 | 0.0289 | 0.0382 | 9% |

Where a shell is narrow, a measurement sees its thermal σ² and the static variance of its lengths added together. By kind, and split at any gap of over 0.2 Å, these are:

| Pair | Contacts in the primitive cell | Mean length (Å) | Static variance (Å²) | Thermal σ² at 20 K (Å²) | At 300 K | Range of lengths (Å) | Range of σ² at 300 K |
| --- | --- | --- | --- | --- | --- | --- | --- |
| K–O | 47 | 2.715 | 0.0201 | 0.0052 | 0.0131 | 2.544 to 3.007 | 0.0091 to 0.0355 |
| Sb–O | 72 | 1.992 | 0.0005 | 0.0021 | 0.0026 | 1.957 to 2.062 | 0.0023 to 0.0034 |
| Au–O | 4 | 2.020 | 0.0000 | 0.0019 | 0.0025 | 2.013 to 2.030 | 0.0024 to 0.0026 |
| Tl–O | 12 | 2.828 | 0.0576 | 0.0041 | 0.0151 | 2.557 to 3.212 | 0.0105 to 0.0197 |

#### Pair distribution

Every pair within 13.5 Å adds a Gaussian of variance σ² at its distance. With ρᵢⱼ(r) the pairs of two elements per Å and per atom, each counted from both of its atoms, ρ the atoms per Å³ and w an element's weight, G(r) = Σ wᵢ·wⱼ·ρᵢⱼ(r)/(⟨w⟩²·r) − 4πr·ρ. Here ρ = 1/15.293. For X-rays w is taken as the atomic number, and for neutrons it is the natural element's scattering length in pymatgen's table. At 300 K, in 1/Å²:

| r (Å) | X-rays | neutrons |
| --- | --- | --- |
| 1.20 | −0.99 | −0.99 |
| 1.30 | −1.07 | −1.07 |
| 1.40 | −1.15 | −1.15 |
| 1.50 | −1.23 | −1.23 |
| 1.60 | −1.31 | −1.31 |
| 1.70 | −1.40 | −1.40 |
| 1.80 | −1.47 | −1.46 |
| 1.90 | 0.28 | 0.84 |
| 2.00 | 5.58 | 7.70 |
| 2.10 | −0.58 | −0.25 |
| 2.20 | −1.79 | −1.78 |
| 2.30 | −1.87 | −1.85 |
| 2.40 | −1.78 | −1.38 |
| 2.50 | −1.37 | 0.41 |
| 2.60 | −1.34 | −0.07 |
| 2.70 | −1.54 | −0.09 |
| 2.80 | −1.47 | 1.86 |
| 2.90 | −1.44 | 2.03 |
| 3.00 | 0.93 | 1.04 |
| 3.10 | 4.69 | 0.83 |
| 3.20 | 0.06 | −1.14 |
| 3.30 | −0.96 | −1.79 |
| 3.40 | −0.63 | −1.45 |
| 3.50 | 0.63 | −0.65 |
| 3.60 | 2.01 | −0.05 |
| 3.70 | 1.30 | −0.07 |
| 3.80 | 0.49 | 0.58 |
| 3.90 | 1.67 | 2.32 |
| 4.00 | 2.21 | 1.20 |
| 4.10 | 1.11 | −1.08 |
| 4.20 | −0.72 | −1.93 |
| 4.30 | −1.98 | −2.23 |
| 4.40 | −2.05 | −2.10 |
| 4.50 | −0.93 | −1.17 |
| 4.60 | 0.75 | 0.31 |
| 4.70 | 0.65 | 0.02 |
| 4.80 | −0.12 | −0.33 |
| 4.90 | −0.50 | 0.28 |
| 5.00 | −0.79 | 1.13 |
| 5.10 | −1.01 | 1.91 |
| 5.20 | −0.35 | 2.48 |
| 5.30 | 3.03 | 3.51 |
| 5.40 | 2.22 | 2.38 |
| 5.50 | −0.96 | −0.32 |
| 5.60 | −1.45 | −1.70 |
| 5.70 | −1.56 | −2.23 |
| 5.80 | −1.82 | −2.42 |
| 5.90 | −1.94 | −2.37 |
| 6.00 | −1.53 | −2.02 |
| 6.10 | 0.05 | −1.04 |
| 6.20 | 1.31 | 0.03 |
| 6.30 | 0.50 | 0.52 |
| 6.40 | −0.17 | 0.93 |
| 6.50 | 0.29 | 1.23 |
| 6.60 | 1.86 | 1.48 |
| 6.70 | 3.10 | 0.98 |
| 6.80 | 3.04 | 0.59 |
| 6.90 | 2.08 | 0.90 |
| 7.00 | 1.92 | 1.70 |
| 7.10 | 1.28 | 1.15 |
| 7.20 | −0.65 | −0.71 |
| 7.30 | −2.22 | −1.81 |
| 7.40 | −2.94 | −2.01 |
| 7.50 | −3.07 | −1.69 |
| 7.60 | −2.94 | −0.96 |
| 7.70 | −2.39 | 0.55 |
| 7.80 | −1.66 | 1.73 |
| 7.90 | −1.54 | 0.88 |
| 8.00 | −0.86 | −0.10 |

#### Kinetic energies and isotopes

An atom's kinetic energy K is half of its share of every mode's energy, and its mean force constant is its mass times its mean square angular frequency. K exceeds the classical 3kT/2 by an amount that, when hot, goes as the force constant over the mass, so among one element's sites the stiffest draws the heavy isotopes most. Modes too soft to count elsewhere are given their classical energy here. For a nominal isotope one unit heavier than the element's mean mass m, whether or not it has one, ln β = (K/kT − 3/2)/(m + 1), to first order in the mass. For the first site below at 300 K that is (57.498/25.852 − 1.5)/(16.00 + 1) = 42.60×10⁻³. Between two phases at equilibrium the difference of their 1000 ln β is the vibrational part of the fractionation, per thousand. In the heaviest elements the nucleus's size matters more.

| Element | Atoms | Nearest neighbour (Å) | K at 20 K (meV) | K at 300 K | K at 600 K | Force constant (N/m) | 1000 ln β at 300 K | At 600 K |
| --- | --- | --- | --- | --- | --- | --- | --- | --- |
| O | 1 | 2.013 | 46.431 | 57.498 | 87.868 | 272 | 42.60 | 11.73 |
| O | 1 | 1.984 | 42.709 | 54.983 | 86.368 | 231 | 36.88 | 10.03 |
| O | 1 | 1.989 | 44.024 | 55.508 | 86.640 | 238 | 38.07 | 10.33 |
| O | 1 | 1.972 | 44.159 | 56.012 | 86.976 | 247 | 39.22 | 10.72 |
| O | 1 | 1.991 | 43.833 | 55.689 | 86.774 | 242 | 38.48 | 10.49 |
| O | 1 | 1.976 | 44.386 | 56.080 | 87.005 | 248 | 39.37 | 10.75 |
| O | 1 | 1.967 | 44.416 | 56.161 | 87.060 | 249 | 39.56 | 10.81 |
| O | 1 | 1.973 | 44.543 | 56.145 | 87.044 | 249 | 39.52 | 10.79 |
| O | 1 | 1.982 | 44.335 | 56.037 | 86.980 | 247 | 39.27 | 10.72 |
| O | 1 | 1.978 | 43.240 | 55.446 | 86.646 | 238 | 37.93 | 10.34 |
| O | 1 | 1.968 | 43.227 | 55.452 | 86.654 | 239 | 37.94 | 10.35 |
| O | 1 | 1.975 | 44.388 | 56.014 | 86.964 | 247 | 39.22 | 10.70 |
| O | 1 | 1.960 | 42.676 | 54.976 | 86.368 | 231 | 36.86 | 10.03 |
| O | 1 | 1.968 | 42.962 | 55.212 | 86.509 | 235 | 37.40 | 10.19 |
| O | 1 | 1.964 | 43.174 | 55.470 | 86.667 | 239 | 37.98 | 10.37 |
| O | 1 | 1.983 | 44.084 | 55.885 | 86.891 | 245 | 38.93 | 10.62 |
| O | 1 | 1.967 | 44.808 | 56.446 | 87.234 | 254 | 40.20 | 11.01 |
| O | 1 | 1.990 | 43.818 | 55.719 | 86.798 | 242 | 38.55 | 10.51 |
| O | 1 | 1.983 | 44.093 | 55.919 | 86.915 | 245 | 39.01 | 10.65 |
| O | 1 | 1.978 | 44.382 | 56.138 | 87.044 | 249 | 39.50 | 10.80 |
| O | 1 | 1.987 | 43.842 | 55.717 | 86.792 | 242 | 38.54 | 10.51 |
| O | 1 | 2.016 | 46.289 | 57.419 | 87.825 | 270 | 42.42 | 11.68 |
| O | 1 | 1.957 | 43.932 | 56.036 | 87.009 | 248 | 39.27 | 10.75 |
| O | 1 | 1.964 | 43.266 | 55.447 | 86.649 | 238 | 37.93 | 10.35 |
| O | 1 | 1.993 | 43.206 | 55.068 | 86.396 | 231 | 37.07 | 10.06 |
| O | 1 | 2.020 | 45.569 | 57.012 | 87.595 | 264 | 41.49 | 11.42 |
| O | 1 | 1.967 | 44.088 | 56.114 | 87.049 | 249 | 39.45 | 10.80 |
| O | 1 | 1.984 | 44.035 | 55.912 | 86.913 | 245 | 38.99 | 10.65 |
| O | 1 | 1.989 | 44.122 | 55.903 | 86.902 | 245 | 38.97 | 10.63 |
| O | 1 | 1.969 | 44.989 | 56.526 | 87.276 | 255 | 40.39 | 11.06 |
| O | 1 | 1.972 | 44.796 | 56.379 | 87.188 | 253 | 40.05 | 10.96 |
| O | 1 | 1.972 | 44.124 | 55.926 | 86.919 | 246 | 39.02 | 10.65 |
| O | 1 | 1.977 | 44.297 | 56.106 | 87.031 | 249 | 39.43 | 10.78 |
| O | 1 | 1.974 | 43.774 | 55.483 | 86.642 | 238 | 38.01 | 10.34 |
| O | 1 | 1.962 | 42.958 | 55.204 | 86.503 | 234 | 37.38 | 10.18 |
| O | 1 | 2.030 | 45.359 | 56.701 | 87.389 | 258 | 40.78 | 11.19 |
| K | 1 | 2.604 | 12.910 | 40.411 | 78.382 | 51 | 1.57 | 0.40 |
| K | 1 | 2.568 | 14.250 | 40.681 | 78.520 | 60 | 1.84 | 0.47 |
| K | 1 | 2.557 | 14.612 | 40.783 | 78.573 | 63 | 1.93 | 0.49 |
| K | 1 | 2.557 | 13.936 | 40.604 | 78.481 | 58 | 1.76 | 0.45 |
| K | 1 | 2.552 | 14.250 | 40.686 | 78.523 | 60 | 1.84 | 0.47 |
| K | 1 | 2.544 | 14.686 | 40.807 | 78.585 | 64 | 1.96 | 0.50 |
| K | 1 | 2.592 | 12.549 | 40.400 | 78.378 | 51 | 1.56 | 0.40 |
| K | 1 | 2.550 | 14.650 | 40.797 | 78.580 | 64 | 1.95 | 0.49 |
| Sb | 1 | 1.976 | 22.521 | 44.632 | 80.656 | 611 | 1.84 | 0.49 |
| Sb | 1 | 1.967 | 22.396 | 44.540 | 80.608 | 602 | 1.82 | 0.48 |
| Sb | 1 | 1.975 | 22.556 | 44.661 | 80.673 | 615 | 1.85 | 0.49 |
| Sb | 1 | 1.960 | 22.587 | 44.643 | 80.666 | 614 | 1.85 | 0.49 |
| Sb | 1 | 1.989 | 22.241 | 44.511 | 80.589 | 598 | 1.81 | 0.48 |
| Sb | 1 | 1.986 | 22.176 | 44.492 | 80.578 | 596 | 1.80 | 0.48 |
| Sb | 1 | 1.957 | 22.505 | 44.617 | 80.653 | 611 | 1.84 | 0.49 |
| Sb | 1 | 1.964 | 22.377 | 44.575 | 80.625 | 605 | 1.83 | 0.48 |
| Sb | 1 | 1.967 | 22.389 | 44.500 | 80.588 | 598 | 1.80 | 0.48 |
| Sb | 1 | 1.972 | 22.391 | 44.562 | 80.621 | 605 | 1.82 | 0.48 |
| Sb | 1 | 1.962 | 22.536 | 44.635 | 80.662 | 613 | 1.85 | 0.49 |
| Sb | 1 | 1.967 | 22.567 | 44.635 | 80.661 | 613 | 1.85 | 0.49 |
| Au | 1 | 2.013 | 9.530 | 40.019 | 78.204 | 206 | 0.24 | 0.06 |
| Au | 1 | 2.020 | 9.476 | 39.971 | 78.177 | 197 | 0.23 | 0.06 |
| Tl | 1 | 2.576 | 5.824 | 39.100 | 77.718 | 53 | 0.06 | 0.02 |
| Tl | 1 | 2.557 | 5.685 | 39.083 | 77.710 | 50 | 0.06 | 0.01 |

### Ordering F1-37

The phonons are the learned potential's, from a supercell of 2940 atoms and a mesh of 8×8×4 wave vectors. Distances are those of its static structure, with no thermal expansion.

#### Near contacts

Each row is a set of contacts that symmetry makes equal, in the first shell of its two elements. Two elements are listed if their shortest distance is within 1.25 times the larger of their nearest-neighbour distances. A shell ends at the widest gap in their distances that begins within 1.35 times the shortest. σ² is in Å². The last column is the share of the two atoms' separate motion at 300 K that their moving together removes.

| Pair | Length (Å) | In the primitive cell | σ² at 20 K | σ² at 100 K | σ² at 200 K | σ² at 300 K | σ² at 450 K | σ² at 600 K | Correlation |
| --- | --- | --- | --- | --- | --- | --- | --- | --- | --- |
| K–O | 2.557 | 1 | 0.0045 | 0.0052 | 0.0072 | 0.0097 | 0.0137 | 0.0178 | 51% |
| K–O | 2.561 | 1 | 0.0046 | 0.0053 | 0.0074 | 0.0099 | 0.0139 | 0.0181 | 51% |
| K–O | 2.565 | 1 | 0.0046 | 0.0054 | 0.0075 | 0.0101 | 0.0143 | 0.0187 | 49% |
| K–O | 2.568 | 1 | 0.0047 | 0.0054 | 0.0075 | 0.0100 | 0.0141 | 0.0184 | 51% |
| K–O | 2.570 | 1 | 0.0046 | 0.0054 | 0.0075 | 0.0100 | 0.0141 | 0.0184 | 48% |
| K–O | 2.571 | 1 | 0.0046 | 0.0054 | 0.0075 | 0.0100 | 0.0142 | 0.0185 | 48% |
| K–O | 2.572 | 1 | 0.0047 | 0.0054 | 0.0076 | 0.0102 | 0.0145 | 0.0189 | 50% |
| K–O | 2.574 | 1 | 0.0044 | 0.0053 | 0.0075 | 0.0102 | 0.0144 | 0.0188 | 47% |
| K–O | 2.578 | 1 | 0.0047 | 0.0056 | 0.0079 | 0.0107 | 0.0151 | 0.0197 | 51% |
| K–O | 2.578 | 1 | 0.0046 | 0.0054 | 0.0075 | 0.0100 | 0.0142 | 0.0184 | 53% |
| K–O | 2.582 | 1 | 0.0047 | 0.0055 | 0.0078 | 0.0105 | 0.0149 | 0.0194 | 52% |
| K–O | 2.585 | 1 | 0.0047 | 0.0056 | 0.0078 | 0.0106 | 0.0150 | 0.0196 | 46% |
| K–O | 2.585 | 1 | 0.0047 | 0.0055 | 0.0077 | 0.0103 | 0.0146 | 0.0190 | 49% |
| K–O | 2.587 | 1 | 0.0047 | 0.0055 | 0.0078 | 0.0105 | 0.0149 | 0.0194 | 47% |
| K–O | 2.591 | 1 | 0.0043 | 0.0051 | 0.0072 | 0.0096 | 0.0136 | 0.0176 | 44% |
| K–O | 2.598 | 1 | 0.0048 | 0.0057 | 0.0080 | 0.0108 | 0.0154 | 0.0201 | 45% |
| K–O | 2.602 | 1 | 0.0046 | 0.0054 | 0.0076 | 0.0103 | 0.0145 | 0.0190 | 48% |
| K–O | 2.606 | 1 | 0.0046 | 0.0054 | 0.0076 | 0.0103 | 0.0145 | 0.0189 | 44% |
| K–O | 2.607 | 1 | 0.0048 | 0.0057 | 0.0081 | 0.0109 | 0.0155 | 0.0202 | 45% |
| K–O | 2.657 | 1 | 0.0052 | 0.0064 | 0.0094 | 0.0130 | 0.0186 | 0.0244 | 36% |
| K–O | 2.677 | 1 | 0.0051 | 0.0063 | 0.0095 | 0.0130 | 0.0186 | 0.0244 | 33% |
| K–O | 2.684 | 1 | 0.0057 | 0.0075 | 0.0117 | 0.0164 | 0.0237 | 0.0312 | 38% |
| K–O | 2.716 | 1 | 0.0057 | 0.0065 | 0.0091 | 0.0123 | 0.0175 | 0.0229 | 38% |
| K–O | 2.716 | 1 | 0.0054 | 0.0068 | 0.0102 | 0.0140 | 0.0202 | 0.0265 | 34% |
| K–O | 2.747 | 1 | 0.0056 | 0.0079 | 0.0125 | 0.0176 | 0.0255 | 0.0335 | 29% |
| K–O | 2.747 | 1 | 0.0061 | 0.0071 | 0.0102 | 0.0139 | 0.0199 | 0.0261 | 37% |
| K–O | 2.792 | 1 | 0.0056 | 0.0072 | 0.0109 | 0.0151 | 0.0217 | 0.0286 | 30% |
| K–O | 2.815 | 1 | 0.0056 | 0.0070 | 0.0104 | 0.0143 | 0.0206 | 0.0271 | 31% |
| K–O | 2.825 | 1 | 0.0058 | 0.0073 | 0.0110 | 0.0152 | 0.0219 | 0.0287 | 29% |
| K–O | 2.849 | 1 | 0.0057 | 0.0071 | 0.0107 | 0.0148 | 0.0213 | 0.0280 | 26% |
| K–O | 2.858 | 1 | 0.0058 | 0.0073 | 0.0109 | 0.0152 | 0.0219 | 0.0287 | 24% |
| K–O | 2.860 | 1 | 0.0062 | 0.0081 | 0.0124 | 0.0174 | 0.0252 | 0.0332 | 24% |
| K–O | 2.879 | 1 | 0.0059 | 0.0075 | 0.0113 | 0.0158 | 0.0228 | 0.0299 | 21% |
| K–O | 2.890 | 1 | 0.0059 | 0.0075 | 0.0115 | 0.0160 | 0.0232 | 0.0304 | 24% |
| K–O | 2.892 | 1 | 0.0059 | 0.0076 | 0.0115 | 0.0161 | 0.0232 | 0.0305 | 22% |
| K–O | 2.896 | 1 | 0.0058 | 0.0075 | 0.0115 | 0.0160 | 0.0230 | 0.0303 | 22% |
| K–O | 2.897 | 1 | 0.0060 | 0.0076 | 0.0116 | 0.0161 | 0.0233 | 0.0306 | 23% |
| K–O | 2.906 | 1 | 0.0058 | 0.0074 | 0.0112 | 0.0156 | 0.0224 | 0.0295 | 22% |
| K–O | 2.915 | 1 | 0.0059 | 0.0075 | 0.0115 | 0.0161 | 0.0232 | 0.0305 | 23% |
| K–O | 2.917 | 1 | 0.0061 | 0.0078 | 0.0121 | 0.0168 | 0.0243 | 0.0320 | 24% |
| K–O | 2.930 | 1 | 0.0060 | 0.0079 | 0.0121 | 0.0170 | 0.0245 | 0.0323 | 21% |
| K–O | 2.940 | 1 | 0.0058 | 0.0075 | 0.0114 | 0.0158 | 0.0228 | 0.0300 | 19% |
| K–O | 2.956 | 1 | 0.0062 | 0.0082 | 0.0127 | 0.0178 | 0.0258 | 0.0340 | 18% |
| K–O | 2.960 | 1 | 0.0059 | 0.0078 | 0.0121 | 0.0170 | 0.0246 | 0.0323 | 21% |
| K–O | 2.966 | 1 | 0.0062 | 0.0083 | 0.0130 | 0.0183 | 0.0265 | 0.0349 | 16% |
| K–O | 3.000 | 1 | 0.0066 | 0.0089 | 0.0141 | 0.0198 | 0.0288 | 0.0380 | 14% |
| K–O | 3.028 | 1 | 0.0065 | 0.0089 | 0.0141 | 0.0199 | 0.0289 | 0.0381 | 13% |
| K–O | 3.158 | 1 | 0.0071 | 0.0122 | 0.0210 | 0.0304 | 0.0447 | 0.0591 | 4% |
| Sb–O | 1.959 | 1 | 0.0019 | 0.0020 | 0.0021 | 0.0023 | 0.0028 | 0.0034 | 83% |
| Sb–O | 1.960 | 1 | 0.0020 | 0.0020 | 0.0021 | 0.0023 | 0.0028 | 0.0035 | 80% |
| Sb–O | 1.961 | 1 | 0.0019 | 0.0020 | 0.0021 | 0.0023 | 0.0028 | 0.0034 | 79% |
| Sb–O | 1.962 | 1 | 0.0020 | 0.0020 | 0.0021 | 0.0023 | 0.0029 | 0.0035 | 82% |
| Sb–O | 1.964 | 1 | 0.0020 | 0.0020 | 0.0021 | 0.0024 | 0.0029 | 0.0035 | 79% |
| Sb–O | 1.969 | 1 | 0.0020 | 0.0020 | 0.0022 | 0.0024 | 0.0029 | 0.0036 | 82% |
| Sb–O | 1.969 | 1 | 0.0020 | 0.0020 | 0.0022 | 0.0024 | 0.0030 | 0.0036 | 80% |
| Sb–O | 1.971 | 1 | 0.0020 | 0.0021 | 0.0022 | 0.0024 | 0.0030 | 0.0036 | 79% |
| Sb–O | 1.971 | 1 | 0.0020 | 0.0021 | 0.0022 | 0.0024 | 0.0030 | 0.0036 | 79% |
| Sb–O | 1.972 | 1 | 0.0020 | 0.0021 | 0.0022 | 0.0024 | 0.0030 | 0.0036 | 78% |
| Sb–O | 1.972 | 1 | 0.0020 | 0.0020 | 0.0022 | 0.0024 | 0.0030 | 0.0036 | 82% |
| Sb–O | 1.974 | 1 | 0.0021 | 0.0021 | 0.0022 | 0.0024 | 0.0030 | 0.0037 | 79% |
| Sb–O | 1.975 | 1 | 0.0020 | 0.0021 | 0.0022 | 0.0024 | 0.0030 | 0.0037 | 81% |
| Sb–O | 1.975 | 1 | 0.0020 | 0.0021 | 0.0022 | 0.0024 | 0.0030 | 0.0037 | 81% |
| Sb–O | 1.975 | 1 | 0.0020 | 0.0021 | 0.0022 | 0.0024 | 0.0030 | 0.0037 | 82% |
| Sb–O | 1.976 | 1 | 0.0020 | 0.0021 | 0.0022 | 0.0025 | 0.0030 | 0.0037 | 79% |
| Sb–O | 1.977 | 1 | 0.0021 | 0.0021 | 0.0022 | 0.0025 | 0.0031 | 0.0037 | 78% |
| Sb–O | 1.977 | 1 | 0.0021 | 0.0021 | 0.0022 | 0.0025 | 0.0031 | 0.0038 | 81% |
| Sb–O | 1.978 | 1 | 0.0021 | 0.0021 | 0.0022 | 0.0025 | 0.0031 | 0.0037 | 81% |
| Sb–O | 1.979 | 1 | 0.0021 | 0.0021 | 0.0022 | 0.0025 | 0.0031 | 0.0038 | 77% |
| Sb–O | 1.979 | 1 | 0.0021 | 0.0021 | 0.0022 | 0.0025 | 0.0031 | 0.0038 | 78% |
| Sb–O | 1.979 | 1 | 0.0021 | 0.0021 | 0.0022 | 0.0025 | 0.0031 | 0.0038 | 82% |
| Sb–O | 1.979 | 1 | 0.0021 | 0.0021 | 0.0022 | 0.0025 | 0.0031 | 0.0038 | 80% |
| Sb–O | 1.979 | 1 | 0.0021 | 0.0021 | 0.0022 | 0.0025 | 0.0031 | 0.0038 | 78% |
| Sb–O | 1.979 | 1 | 0.0021 | 0.0021 | 0.0022 | 0.0025 | 0.0031 | 0.0038 | 78% |
| Sb–O | 1.981 | 1 | 0.0021 | 0.0021 | 0.0022 | 0.0025 | 0.0031 | 0.0038 | 78% |
| Sb–O | 1.981 | 1 | 0.0021 | 0.0021 | 0.0022 | 0.0025 | 0.0031 | 0.0038 | 81% |
| Sb–O | 1.981 | 1 | 0.0021 | 0.0021 | 0.0022 | 0.0025 | 0.0031 | 0.0038 | 79% |
| Sb–O | 1.982 | 1 | 0.0021 | 0.0021 | 0.0022 | 0.0025 | 0.0031 | 0.0038 | 81% |
| Sb–O | 1.982 | 1 | 0.0021 | 0.0021 | 0.0022 | 0.0025 | 0.0031 | 0.0038 | 78% |
| Sb–O | 1.983 | 1 | 0.0021 | 0.0021 | 0.0023 | 0.0026 | 0.0032 | 0.0039 | 79% |
| Sb–O | 1.983 | 1 | 0.0021 | 0.0021 | 0.0022 | 0.0025 | 0.0031 | 0.0038 | 80% |
| Sb–O | 1.985 | 1 | 0.0021 | 0.0021 | 0.0023 | 0.0025 | 0.0031 | 0.0038 | 79% |
| Sb–O | 1.986 | 1 | 0.0021 | 0.0021 | 0.0023 | 0.0026 | 0.0032 | 0.0039 | 79% |
| Sb–O | 1.986 | 1 | 0.0021 | 0.0021 | 0.0023 | 0.0026 | 0.0032 | 0.0039 | 79% |
| Sb–O | 1.986 | 1 | 0.0021 | 0.0021 | 0.0023 | 0.0025 | 0.0031 | 0.0039 | 78% |
| Sb–O | 1.987 | 1 | 0.0021 | 0.0021 | 0.0023 | 0.0026 | 0.0032 | 0.0039 | 80% |
| Sb–O | 1.989 | 1 | 0.0021 | 0.0021 | 0.0023 | 0.0026 | 0.0032 | 0.0040 | 79% |
| Sb–O | 1.991 | 1 | 0.0021 | 0.0022 | 0.0023 | 0.0026 | 0.0032 | 0.0040 | 82% |
| Sb–O | 1.991 | 1 | 0.0021 | 0.0021 | 0.0023 | 0.0026 | 0.0032 | 0.0040 | 78% |
| Sb–O | 1.992 | 1 | 0.0021 | 0.0022 | 0.0023 | 0.0026 | 0.0032 | 0.0040 | 79% |
| Sb–O | 1.993 | 1 | 0.0021 | 0.0022 | 0.0023 | 0.0026 | 0.0033 | 0.0040 | 78% |
| Sb–O | 1.993 | 1 | 0.0021 | 0.0022 | 0.0023 | 0.0026 | 0.0033 | 0.0040 | 80% |
| Sb–O | 1.994 | 1 | 0.0021 | 0.0022 | 0.0023 | 0.0026 | 0.0033 | 0.0040 | 81% |
| Sb–O | 1.996 | 1 | 0.0022 | 0.0022 | 0.0024 | 0.0027 | 0.0033 | 0.0041 | 76% |
| Sb–O | 1.996 | 1 | 0.0021 | 0.0022 | 0.0023 | 0.0027 | 0.0033 | 0.0041 | 78% |
| Sb–O | 1.996 | 1 | 0.0021 | 0.0022 | 0.0023 | 0.0027 | 0.0033 | 0.0041 | 77% |
| Sb–O | 1.998 | 1 | 0.0021 | 0.0022 | 0.0023 | 0.0027 | 0.0033 | 0.0041 | 79% |
| Sb–O | 1.998 | 1 | 0.0022 | 0.0022 | 0.0024 | 0.0027 | 0.0034 | 0.0041 | 78% |
| Sb–O | 1.999 | 1 | 0.0022 | 0.0022 | 0.0024 | 0.0027 | 0.0034 | 0.0041 | 77% |
| Sb–O | 1.999 | 1 | 0.0022 | 0.0022 | 0.0024 | 0.0027 | 0.0034 | 0.0041 | 80% |
| Sb–O | 1.999 | 1 | 0.0022 | 0.0022 | 0.0024 | 0.0027 | 0.0034 | 0.0041 | 77% |
| Sb–O | 2.000 | 1 | 0.0022 | 0.0022 | 0.0024 | 0.0027 | 0.0034 | 0.0042 | 76% |
| Sb–O | 2.001 | 1 | 0.0022 | 0.0022 | 0.0024 | 0.0027 | 0.0034 | 0.0042 | 80% |
| Sb–O | 2.001 | 1 | 0.0022 | 0.0022 | 0.0024 | 0.0027 | 0.0034 | 0.0042 | 78% |
| Sb–O | 2.002 | 1 | 0.0022 | 0.0022 | 0.0024 | 0.0027 | 0.0034 | 0.0042 | 79% |
| Sb–O | 2.004 | 1 | 0.0022 | 0.0022 | 0.0024 | 0.0027 | 0.0034 | 0.0042 | 78% |
| Sb–O | 2.004 | 1 | 0.0022 | 0.0022 | 0.0024 | 0.0028 | 0.0035 | 0.0043 | 75% |
| Sb–O | 2.004 | 1 | 0.0022 | 0.0022 | 0.0024 | 0.0027 | 0.0034 | 0.0042 | 81% |
| Sb–O | 2.004 | 1 | 0.0022 | 0.0022 | 0.0024 | 0.0027 | 0.0034 | 0.0042 | 78% |
| Sb–O | 2.008 | 1 | 0.0022 | 0.0023 | 0.0024 | 0.0028 | 0.0035 | 0.0043 | 77% |
| Sb–O | 2.008 | 1 | 0.0022 | 0.0023 | 0.0024 | 0.0028 | 0.0035 | 0.0044 | 76% |
| Sb–O | 2.011 | 1 | 0.0022 | 0.0023 | 0.0025 | 0.0028 | 0.0036 | 0.0044 | 78% |
| Sb–O | 2.012 | 1 | 0.0022 | 0.0023 | 0.0025 | 0.0028 | 0.0036 | 0.0044 | 80% |
| Sb–O | 2.023 | 1 | 0.0022 | 0.0023 | 0.0025 | 0.0029 | 0.0036 | 0.0045 | 75% |
| Sb–O | 2.030 | 1 | 0.0022 | 0.0023 | 0.0025 | 0.0030 | 0.0038 | 0.0047 | 77% |
| Sb–O | 2.032 | 1 | 0.0022 | 0.0023 | 0.0025 | 0.0030 | 0.0038 | 0.0047 | 74% |
| Sb–O | 2.040 | 1 | 0.0022 | 0.0023 | 0.0026 | 0.0030 | 0.0039 | 0.0049 | 76% |
| Sb–O | 2.047 | 1 | 0.0023 | 0.0024 | 0.0027 | 0.0031 | 0.0040 | 0.0050 | 77% |
| Sb–O | 2.050 | 1 | 0.0023 | 0.0024 | 0.0027 | 0.0032 | 0.0041 | 0.0052 | 71% |
| Sb–O | 2.054 | 1 | 0.0023 | 0.0024 | 0.0028 | 0.0033 | 0.0042 | 0.0053 | 73% |
| Sb–O | 2.056 | 1 | 0.0023 | 0.0024 | 0.0027 | 0.0033 | 0.0042 | 0.0053 | 72% |
| Au–O | 2.008 | 1 | 0.0019 | 0.0019 | 0.0021 | 0.0024 | 0.0030 | 0.0037 | 80% |
| Au–O | 2.011 | 1 | 0.0019 | 0.0019 | 0.0021 | 0.0024 | 0.0030 | 0.0037 | 80% |
| Au–O | 2.012 | 1 | 0.0019 | 0.0019 | 0.0021 | 0.0024 | 0.0030 | 0.0037 | 79% |
| Au–O | 2.017 | 1 | 0.0019 | 0.0019 | 0.0022 | 0.0025 | 0.0031 | 0.0038 | 79% |
| Tl–O | 2.467 | 1 | 0.0033 | 0.0043 | 0.0062 | 0.0084 | 0.0120 | 0.0156 | 52% |
| Tl–O | 2.513 | 1 | 0.0031 | 0.0044 | 0.0067 | 0.0093 | 0.0133 | 0.0174 | 47% |
| Tl–O | 2.533 | 1 | 0.0035 | 0.0047 | 0.0071 | 0.0097 | 0.0139 | 0.0182 | 46% |
| Tl–O | 2.546 | 1 | 0.0036 | 0.0049 | 0.0074 | 0.0101 | 0.0145 | 0.0190 | 47% |
| Tl–O | 2.630 | 1 | 0.0037 | 0.0062 | 0.0102 | 0.0144 | 0.0209 | 0.0276 | 35% |
| Tl–O | 2.721 | 1 | 0.0044 | 0.0057 | 0.0086 | 0.0119 | 0.0172 | 0.0226 | 39% |
| Tl–O | 2.781 | 1 | 0.0054 | 0.0078 | 0.0124 | 0.0176 | 0.0256 | 0.0338 | 37% |
| Tl–O | 2.855 | 1 | 0.0039 | 0.0066 | 0.0110 | 0.0157 | 0.0229 | 0.0302 | 20% |
| Tl–Au | 3.065 | 1 | 0.0030 | 0.0082 | 0.0158 | 0.0235 | 0.0351 | 0.0468 | 44% |
| Tl–Au | 3.834 | 1 | 0.0034 | 0.0095 | 0.0184 | 0.0274 | 0.0409 | 0.0545 | 11% |

Where a shell is narrow, a measurement sees its thermal σ² and the static variance of its lengths added together. By kind, and split at any gap of over 0.2 Å, these are:

| Pair | Contacts in the primitive cell | Mean length (Å) | Static variance (Å²) | Thermal σ² at 20 K (Å²) | At 300 K | Range of lengths (Å) | Range of σ² at 300 K |
| --- | --- | --- | --- | --- | --- | --- | --- |
| K–O | 48 | 2.752 | 0.0271 | 0.0054 | 0.0140 | 2.557 to 3.158 | 0.0096 to 0.0304 |
| Sb–O | 72 | 1.992 | 0.0005 | 0.0021 | 0.0026 | 1.959 to 2.056 | 0.0023 to 0.0033 |
| Au–O | 4 | 2.012 | 0.0000 | 0.0019 | 0.0024 | 2.008 to 2.017 | 0.0024 to 0.0025 |
| Tl–O | 8 | 2.631 | 0.0173 | 0.0039 | 0.0121 | 2.467 to 2.855 | 0.0084 to 0.0176 |
| Tl–Au from 3.06 Å | 1 | 3.065 | 0.0000 | 0.0030 | 0.0235 | 3.065 to 3.065 | 0.0235 to 0.0235 |
| Tl–Au from 3.83 Å | 1 | 3.834 | 0.0000 | 0.0034 | 0.0274 | 3.834 to 3.834 | 0.0274 to 0.0274 |

#### Pair distribution

Every pair within 13.5 Å adds a Gaussian of variance σ² at its distance. With ρᵢⱼ(r) the pairs of two elements per Å and per atom, each counted from both of its atoms, ρ the atoms per Å³ and w an element's weight, G(r) = Σ wᵢ·wⱼ·ρᵢⱼ(r)/(⟨w⟩²·r) − 4πr·ρ. Here ρ = 1/15.366. For X-rays w is taken as the atomic number, and for neutrons it is the natural element's scattering length in pymatgen's table. At 300 K, in 1/Å²:

| r (Å) | X-rays | neutrons |
| --- | --- | --- |
| 1.20 | −0.98 | −0.98 |
| 1.30 | −1.06 | −1.06 |
| 1.40 | −1.14 | −1.14 |
| 1.50 | −1.23 | −1.23 |
| 1.60 | −1.31 | −1.31 |
| 1.70 | −1.39 | −1.39 |
| 1.80 | −1.46 | −1.46 |
| 1.90 | 0.28 | 0.83 |
| 2.00 | 5.64 | 7.77 |
| 2.10 | −0.61 | −0.29 |
| 2.20 | −1.78 | −1.77 |
| 2.30 | −1.84 | −1.82 |
| 2.40 | −1.70 | −1.28 |
| 2.50 | −1.33 | 0.39 |
| 2.60 | −1.40 | −0.17 |
| 2.70 | −1.56 | −0.16 |
| 2.80 | −1.39 | 1.83 |
| 2.90 | −1.24 | 2.10 |
| 3.00 | 1.36 | 1.15 |
| 3.10 | 4.45 | 0.80 |
| 3.20 | 0.10 | −1.06 |
| 3.30 | −1.35 | −1.75 |
| 3.40 | −1.16 | −1.47 |
| 3.50 | 0.33 | −0.69 |
| 3.60 | 2.10 | −0.07 |
| 3.70 | 1.38 | −0.18 |
| 3.80 | 1.13 | 0.59 |
| 3.90 | 2.55 | 2.50 |
| 4.00 | 1.86 | 1.33 |
| 4.10 | −0.19 | −1.14 |
| 4.20 | −1.63 | −2.08 |
| 4.30 | −2.23 | −2.37 |
| 4.40 | −2.21 | −2.23 |
| 4.50 | −1.37 | −1.27 |
| 4.60 | 0.39 | 0.35 |
| 4.70 | 0.81 | 0.12 |
| 4.80 | 0.06 | −0.47 |
| 4.90 | −0.76 | −0.07 |
| 5.00 | −1.21 | 0.85 |
| 5.10 | −1.11 | 1.95 |
| 5.20 | −0.02 | 2.87 |
| 5.30 | 3.35 | 3.76 |
| 5.40 | 2.76 | 2.57 |
| 5.50 | −0.39 | −0.03 |
| 5.60 | −0.90 | −1.45 |
| 5.70 | −1.05 | −2.12 |
| 5.80 | −1.60 | −2.51 |
| 5.90 | −1.86 | −2.54 |
| 6.00 | −1.47 | −2.22 |
| 6.10 | 0.01 | −1.33 |
| 6.20 | 0.95 | −0.19 |
| 6.30 | −0.15 | 0.54 |
| 6.40 | −0.56 | 1.18 |
| 6.50 | 0.55 | 1.55 |
| 6.60 | 1.53 | 1.40 |
| 6.70 | 1.18 | 0.33 |
| 6.80 | 1.40 | −0.01 |
| 6.90 | 2.74 | 0.95 |
| 7.00 | 3.55 | 2.05 |
| 7.10 | 2.30 | 1.52 |
| 7.20 | −0.53 | −0.47 |
| 7.30 | −2.60 | −1.72 |
| 7.40 | −3.22 | −1.90 |
| 7.50 | −3.06 | −1.53 |
| 7.60 | −2.75 | −0.82 |
| 7.70 | −2.28 | 0.38 |
| 7.80 | −1.83 | 1.27 |
| 7.90 | −1.83 | 0.61 |
| 8.00 | −0.73 | 0.08 |

#### Kinetic energies and isotopes

An atom's kinetic energy K is half of its share of every mode's energy, and its mean force constant is its mass times its mean square angular frequency. K exceeds the classical 3kT/2 by an amount that, when hot, goes as the force constant over the mass, so among one element's sites the stiffest draws the heavy isotopes most. Modes too soft to count elsewhere are given their classical energy here. For a nominal isotope one unit heavier than the element's mean mass m, whether or not it has one, ln β = (K/kT − 3/2)/(m + 1), to first order in the mass. For the first site below at 300 K that is (57.603/25.852 − 1.5)/(16.00 + 1) = 42.84×10⁻³. Between two phases at equilibrium the difference of their 1000 ln β is the vibrational part of the fractionation, per thousand. In the heaviest elements the nucleus's size matters more.

| Element | Atoms | Nearest neighbour (Å) | K at 20 K (meV) | K at 300 K | K at 600 K | Force constant (N/m) | 1000 ln β at 300 K | At 600 K |
| --- | --- | --- | --- | --- | --- | --- | --- | --- |
| O | 1 | 2.011 | 46.588 | 57.603 | 87.929 | 273 | 42.84 | 11.80 |
| O | 1 | 1.979 | 42.812 | 55.103 | 86.442 | 233 | 37.15 | 10.11 |
| O | 1 | 1.977 | 43.995 | 55.629 | 86.726 | 240 | 38.35 | 10.43 |
| O | 1 | 1.978 | 44.010 | 55.885 | 86.897 | 245 | 38.93 | 10.63 |
| O | 1 | 1.985 | 44.075 | 55.878 | 86.886 | 245 | 38.91 | 10.62 |
| O | 1 | 1.982 | 43.487 | 55.449 | 86.636 | 238 | 37.93 | 10.33 |
| O | 1 | 1.972 | 43.714 | 55.658 | 86.763 | 241 | 38.41 | 10.48 |
| O | 1 | 1.981 | 43.560 | 55.434 | 86.626 | 238 | 37.90 | 10.32 |
| O | 1 | 1.982 | 43.821 | 55.697 | 86.782 | 242 | 38.50 | 10.50 |
| O | 1 | 1.986 | 42.980 | 55.167 | 86.474 | 234 | 37.29 | 10.15 |
| O | 1 | 1.962 | 43.738 | 55.816 | 86.866 | 244 | 38.77 | 10.59 |
| O | 1 | 1.975 | 44.027 | 55.797 | 86.841 | 243 | 38.73 | 10.56 |
| O | 1 | 1.964 | 42.936 | 55.143 | 86.463 | 233 | 37.24 | 10.13 |
| O | 1 | 1.971 | 43.364 | 55.430 | 86.630 | 238 | 37.89 | 10.32 |
| O | 1 | 1.971 | 43.169 | 55.417 | 86.633 | 238 | 37.86 | 10.33 |
| O | 1 | 1.969 | 43.823 | 55.846 | 86.882 | 245 | 38.84 | 10.61 |
| O | 1 | 1.960 | 44.792 | 56.514 | 87.282 | 256 | 40.36 | 11.07 |
| O | 1 | 1.972 | 44.411 | 56.257 | 87.125 | 251 | 39.77 | 10.89 |
| O | 1 | 1.981 | 44.117 | 55.960 | 86.940 | 246 | 39.10 | 10.68 |
| O | 1 | 1.979 | 44.095 | 55.961 | 86.942 | 246 | 39.10 | 10.68 |
| O | 1 | 1.998 | 43.125 | 55.187 | 86.480 | 234 | 37.34 | 10.15 |
| O | 1 | 2.008 | 46.175 | 57.393 | 87.820 | 270 | 42.36 | 11.68 |
| O | 1 | 1.959 | 43.633 | 55.834 | 86.890 | 245 | 38.81 | 10.62 |
| O | 1 | 1.979 | 43.328 | 55.346 | 86.576 | 236 | 37.70 | 10.26 |
| O | 1 | 1.986 | 44.350 | 55.872 | 86.866 | 244 | 38.90 | 10.59 |
| O | 1 | 2.012 | 45.999 | 57.341 | 87.794 | 270 | 42.24 | 11.65 |
| O | 1 | 1.961 | 44.527 | 56.492 | 87.280 | 256 | 40.31 | 11.06 |
| O | 1 | 1.979 | 43.946 | 55.845 | 86.875 | 244 | 38.84 | 10.60 |
| O | 1 | 1.993 | 43.582 | 55.526 | 86.680 | 239 | 38.11 | 10.38 |
| O | 1 | 1.975 | 44.847 | 56.428 | 87.218 | 254 | 40.16 | 10.99 |
| O | 1 | 1.979 | 43.726 | 55.566 | 86.706 | 240 | 38.20 | 10.41 |
| O | 1 | 1.976 | 43.789 | 55.678 | 86.771 | 242 | 38.46 | 10.48 |
| O | 1 | 1.979 | 43.932 | 55.842 | 86.874 | 244 | 38.83 | 10.60 |
| O | 1 | 1.969 | 43.814 | 55.630 | 86.739 | 241 | 38.35 | 10.45 |
| O | 1 | 1.977 | 42.944 | 55.136 | 86.457 | 233 | 37.22 | 10.13 |
| O | 1 | 2.017 | 46.015 | 57.249 | 87.725 | 268 | 42.03 | 11.57 |
| K | 1 | 2.574 | 13.287 | 40.515 | 78.436 | 55 | 1.68 | 0.42 |
| K | 1 | 2.572 | 13.947 | 40.592 | 78.475 | 57 | 1.75 | 0.44 |
| K | 1 | 2.570 | 13.922 | 40.599 | 78.478 | 57 | 1.76 | 0.44 |
| K | 1 | 2.606 | 13.050 | 40.338 | 78.344 | 49 | 1.50 | 0.38 |
| K | 1 | 2.602 | 12.394 | 40.222 | 78.286 | 45 | 1.39 | 0.35 |
| K | 1 | 2.568 | 13.951 | 40.598 | 78.478 | 57 | 1.76 | 0.44 |
| K | 1 | 2.557 | 13.971 | 40.615 | 78.487 | 58 | 1.77 | 0.45 |
| K | 1 | 2.561 | 14.277 | 40.684 | 78.522 | 60 | 1.84 | 0.47 |
| Sb | 1 | 1.969 | 22.379 | 44.568 | 80.620 | 604 | 1.82 | 0.48 |
| Sb | 1 | 1.972 | 22.244 | 44.465 | 80.566 | 594 | 1.79 | 0.47 |
| Sb | 1 | 1.975 | 22.528 | 44.648 | 80.665 | 613 | 1.85 | 0.49 |
| Sb | 1 | 1.964 | 22.429 | 44.561 | 80.620 | 605 | 1.82 | 0.48 |
| Sb | 1 | 1.972 | 22.458 | 44.613 | 80.646 | 609 | 1.84 | 0.49 |
| Sb | 1 | 1.986 | 22.276 | 44.551 | 80.610 | 602 | 1.82 | 0.48 |
| Sb | 1 | 1.959 | 22.307 | 44.529 | 80.604 | 602 | 1.81 | 0.48 |
| Sb | 1 | 1.971 | 22.357 | 44.564 | 80.619 | 604 | 1.82 | 0.48 |
| Sb | 1 | 1.960 | 22.411 | 44.529 | 80.605 | 602 | 1.81 | 0.48 |
| Sb | 1 | 1.974 | 22.416 | 44.571 | 80.626 | 606 | 1.83 | 0.48 |
| Sb | 1 | 1.969 | 22.521 | 44.620 | 80.654 | 611 | 1.84 | 0.49 |
| Sb | 1 | 1.961 | 22.530 | 44.622 | 80.654 | 611 | 1.84 | 0.49 |
| Au | 1 | 2.008 | 9.721 | 40.066 | 78.229 | 214 | 0.25 | 0.07 |
| Au | 1 | 2.012 | 9.720 | 40.037 | 78.213 | 208 | 0.25 | 0.06 |
| Tl | 1 | 2.467 | 6.589 | 39.226 | 77.782 | 74 | 0.08 | 0.02 |
| Tl | 1 | 2.513 | 5.822 | 39.124 | 77.731 | 57 | 0.07 | 0.02 |

### Limits

The motion is harmonic, so the peaks are symmetric. These values have no error bar of their own. With the force constants interpolated between the supercell's own wave vectors, ordering F1-14 has imaginary modes down to 0.49i THz, which are left out of any sum that meets them. At q = (0, 0, 1/2) in the conventional cell's reciprocal axes, interpolation gives 0.49i THz, and a supercell that holds that wave vector gives 0.67 THz. So that mode is an artefact of the interpolation. False softness tends to overstate the atoms' thermal motion, and makes other values that hang on the lowest modes less sure. With the force constants interpolated between the supercell's own wave vectors, ordering F1-3 has imaginary modes down to 0.75i THz, which are left out of any sum that meets them. At q = (0, 0, 1/2) in the conventional cell's reciprocal axes, interpolation gives 0.75i THz, and a supercell that holds that wave vector gives 0.68 THz. So that mode is an artefact of the interpolation. False softness tends to overstate the atoms' thermal motion, and makes other values that hang on the lowest modes less sure. With the force constants interpolated between the supercell's own wave vectors, ordering F1-37 has imaginary modes down to 0.77i THz, which are left out of any sum that meets them. At q = (0, 0, 1/2) in the conventional cell's reciprocal axes, interpolation gives 0.77i THz, and a supercell that holds that wave vector gives 0.65 THz. So that mode is an artefact of the interpolation. False softness tends to overstate the atoms' thermal motion, and makes other values that hang on the lowest modes less sure. No separate long-range electric term is added to the phonons, so the splitting of longitudinal from transverse optical modes is missing at Γ and rough near it.

## Optical properties of K4TlSb6AuO18 in polymorph F1

Values are weighted means over 2 orderings of this polymorph, ordering F1-14 (P1) (64%) and ordering F1-3 (P1) (26%), which together stand for 90% of its weight at 300 K. Each one's share includes the orderings that it stands for, which have no DFT of their own.

### Ordering F1-14 (P1)

#### Set-up

The cell has 60 atoms, and these vectors in Å, which fix the axes x, y and z and all fractional coordinates: a₁ = (9.2862, 0.0012, 0.0006); a₂ = (4.6280, 8.0792, 0.0045); a₃ = (2.8577, -0.1095, 12.4032). The ground state is that of r²SCAN+rVV10 in VASP, at 600 eV on a 2×2×2 mesh, with 536 valence electrons.

```
       N       E                     dE             d eps       ncg     rms          rms(c)
DAV:   1    -0.881473410995E+03   -0.88147E+03   -0.35165E+01 10200   0.671E+01    0.144E+01
DAV:   2    -0.877872710888E+03    0.36007E+01   -0.10774E+01  9832   0.554E+01    0.527E+00
DAV:   3    -0.878006875311E+03   -0.13416E+00   -0.46682E+00 10368   0.133E+01    0.420E+00
DAV:   4    -0.878051738500E+03   -0.44863E-01   -0.60481E-01 10288   0.974E+00    0.321E+00
DAV:   5    -0.878060356412E+03   -0.86179E-02   -0.66153E-02 10368   0.192E+00    0.232E+00
DAV:   6    -0.878054419582E+03    0.59368E-02   -0.66544E-02 10352   0.361E+00    0.763E-01
DAV:   7    -0.878055656468E+03   -0.12369E-02   -0.19798E-02 10264   0.146E+00    0.364E-01
DAV:   8    -0.878056091740E+03   -0.43527E-03   -0.41679E-03 10136   0.510E-01    0.397E-01
DAV:   9    -0.878056304903E+03   -0.21316E-03   -0.10960E-03  7304   0.318E-01    0.559E-01
DAV:  10    -0.878055997506E+03    0.30740E-03   -0.12046E-03  9352   0.587E-01    0.169E-01
DAV:  11    -0.878056264504E+03   -0.26700E-03   -0.14967E-03  8904   0.425E-01    0.219E-01
DAV:  12    -0.878056286886E+03   -0.22382E-04   -0.33515E-04  8296   0.174E-01    0.233E-01
DAV:  13    -0.878056277369E+03    0.95175E-05   -0.21226E-05  4032   0.990E-02
   1 F= -.87805628E+03 E0= -.87805628E+03  d E =-.377764E-41
```

Its density was then held while many empty bands were found on other meshes. ε₂ is the sum of the squared dipoles of all the vertical transitions at each energy, broadened by Gaussians of 0.1 eV, since tetrahedra need too much memory in so large a cell. This treats electrons and holes as independent, so it has no excitons, no local fields and no transitions that need a phonon. These are the optical run's main settings.

```
ENCUT = 600
NBANDS = 530
ISMEAR = 0
SIGMA = 0.1
METAGGA = R2SCAN
LUSE_VDW = True
BPARAM = 11.95
CPARAM = 0.0093
ICHARG = 11
LOPTICS = True
OMEGAMAX = 120
NEDOS = 12001
CSHIFT = 1e-06
```

#### Convergence

On the 2×2×1 mesh VASP's real part begins with the static tensor:

```
  frequency dependent      REAL DIELECTRIC FUNCTION (independent particle, no local field effects) density-density
     E(ev)        X           Y           Z
    0.000000    3.670030    3.619435    3.533754
```

On the 3×3×2 mesh VASP's real part begins with the static tensor:

```
  frequency dependent      REAL DIELECTRIC FUNCTION (independent particle, no local field effects) density-density
     E(ev)        X           Y           Z
    0.000000    3.655588    3.609135    3.565065
```

| Mesh | Distinct points | Bands | Complete to (eV) | Least direct gap (eV) | ε₁(0) along x | Along y | Along z | Mean |
| --- | --- | --- | --- | --- | --- | --- | --- | --- |
| 2×2×1 | 4 | 544 | 24.58 | 2.462 | 3.670 | 3.619 | 3.533 | 3.607 |
| 3×3×2 | 10 | 544 | 24.49 | 2.460 | 3.655 | 3.609 | 3.565 | 3.610 |

A run is complete up to its top band's lowest level, measured from the valence top. VASP rounds the number of bands up to suit its processors, so two meshes can have unlike numbers. The finer mesh is the one used from here on. As a check, the static limit was also summed directly from the dipoles at the mesh's points, as ε = 1 + (8π e²/V) Σ w r²/ΔE, where r² is the squared dipole as a mean over x, y and z, with e² = 14.400 eV Å, V = 930.48 Å³ and w each point's weight with its spins. That gives 3.610, against 3.610 from VASP. Up to 22 eV, where both runs are complete, this sum is 3.455 on the coarser mesh and 3.457 on the finer. The table shows how this sum and the oscillator strengths build up with the transitions' energy.

| Up to (eV) | ε₁(0) so far | Electrons' worth of strength |
| --- | --- | --- |
| 3 | 1.017 | 0.09 |
| 4 | 1.130 | 1.06 |
| 5 | 1.383 | 4.55 |
| 6 | 1.694 | 10.90 |
| 7 | 1.889 | 16.41 |
| 8 | 2.063 | 23.05 |
| 9 | 2.269 | 33.17 |
| 10 | 2.531 | 49.13 |
| 12 | 2.865 | 75.81 |
| 14 | 3.054 | 97.05 |
| 16 | 3.190 | 117.56 |
| 18 | 3.282 | 135.52 |
| 20 | 3.370 | 156.88 |
| 22 | 3.457 | 182.81 |
| 24 | 3.523 | 206.07 |
| 26 | 3.561 | 222.16 |
| 28 | 3.574 | 228.26 |
| 30 | 3.582 | 232.52 |
| all | 3.610 | 265.93 |

A complete set of bands would give about the cell's 536 electrons, so 270 are missing, all in transitions above 24.49 eV. One electron's strength at the energy ΔE adds (4π e² ħ²/mV)/ΔE² = 1.48 eV²/ΔE² to the static permittivity. So the permittivity here is too low, by at most 270 × 1.48/24.49² = 0.67, and by less as far as those transitions lie higher.

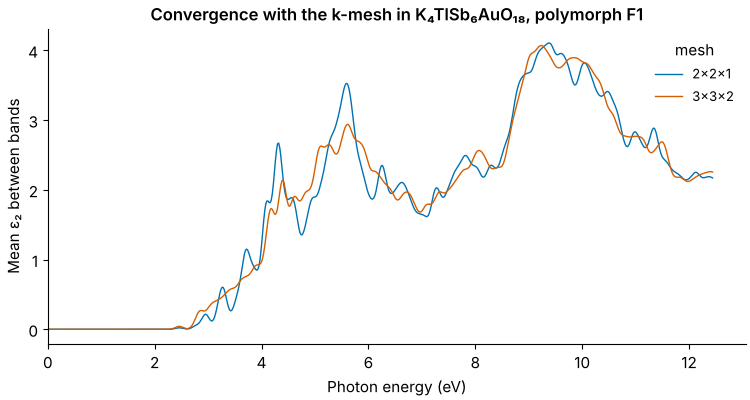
Ordering F1-14 (P1). The mean ε₂ of transitions between bands on each k-mesh, as calculated, with no shift and no further smoothing.

#### The gap

The band edges were sought on the finer mesh and in a further run at the held density, at Γ and at the band edges' own points. These are VASP's levels in eV round the gap, where the edges and the least direct gap lie.

```
 k-point     2 :       0.3333    0.3333    0.5000
  band No.  band energies     occupation
    267       2.8239      2.00000
    268       3.0451      2.00000
    269       5.9481      0.00000
    270       6.0798      0.00000
 k-point     3 :       0.0000    0.0000    0.0000
  band No.  band energies     occupation
    267       2.5703      2.00000
    268       2.9966      2.00000
    269       5.4586      0.00000
    270       5.7669      0.00000
 k-point     1 :       0.0000    0.0000    0.5000
  band No.  band energies     occupation
    267       2.6200      2.00000
    268       3.0031      2.00000
    269       5.4628      0.00000
    270       5.7148      0.00000
```

So r²SCAN+rVV10 has the valence top at (0.333, 0.333, 0.5) and the conduction bottom at Γ, and its gap is 5.4586 − 3.0451 = 2.413 eV. The least direct gap is 2.460 eV, at (0, 0, 0.5).

A semilocal functional tends to make gaps too narrow, so the levels were calculated again in the hybrid HSE06. A gap needs fewer k-points than a spectrum does. It was run at 500 eV on a 2×2×1 mesh, with the band edges' own points added at no weight where the mesh lacks them. r²SCAN was run first with the same settings and no rVV10, to give the starting orbitals and a gap to compare with.

```
 k-point     4 :       0.5000    0.5000    0.0000
  band No.  band energies     occupation
    267       2.8768      2.00000
    268       3.0807      2.00000
    269       6.1766      0.00000
    270       6.3765      0.00000
 k-point     1 :       0.0000    0.0000    0.0000
  band No.  band energies     occupation
    267       2.5933      2.00000
    268       3.0168      2.00000
    269       5.5100      0.00000
    270       5.8092      0.00000
```

Its gap is 5.5100 − 3.0807 = 2.429 eV, and its least direct gap among these few points 2.493 eV. The hybrid then took these settings and cycles.

```
ENCUT = 500
NBANDS = 288
GGA = PE
LHFCALC = True
HFSCREEN = 0.20787
PRECFOCK = Fast
```

```
       N       E                     dE             d eps       ncg     rms          rms(c)
DAV:   1    -0.435488148911E+03   -0.43549E+03   -0.81973E+00  4992   0.184E+01    0.687E+00
DAV:   2    -0.435620925198E+03   -0.13278E+00   -0.10460E+00  5760   0.712E+00    0.545E+00
DAV:   3    -0.435631675341E+03   -0.10750E-01   -0.16317E-01  5328   0.276E+00    0.439E+00
DAV:   4    -0.435634129724E+03   -0.24544E-02   -0.59444E-02  4464   0.164E+00    0.335E+00
DAV:   5    -0.435635747232E+03   -0.16175E-02   -0.23587E-02  3760   0.104E+00    0.256E+00
DAV:   6    -0.435635941009E+03   -0.19378E-03   -0.74312E-03  2912   0.803E-01    0.194E+00
DAV:   7    -0.435635641264E+03    0.29974E-03   -0.16081E-03  1920   0.599E-01
   1 F= -.43563564E+03 E0= -.43563564E+03  d E =-.193927E-69
```

These are its levels at every point that was run.

```
 k-point     1 :       0.0000    0.0000    0.0000
  band No.  band energies     occupation
    267       2.1116      2.00000
    268       2.6030      2.00000
    269       5.7746      0.00000
    270       6.0658      0.00000
 k-point     2 :       0.5000    0.0000    0.0000
  band No.  band energies     occupation
    267       2.4841      2.00000
    268       2.6456      2.00000
    269       6.3762      0.00000
    270       6.7584      0.00000
 k-point     3 :       0.0000    0.5000    0.0000
  band No.  band energies     occupation
    267       2.1929      2.00000
    268       2.6063      2.00000
    269       6.2927      0.00000
    270       6.8738      0.00000
 k-point     4 :       0.5000    0.5000    0.0000
  band No.  band energies     occupation
    267       2.4449      2.00000
    268       2.6630      2.00000
    269       6.5153      0.00000
    270       6.6949      0.00000
 k-point     5 :       0.3333    0.3333    0.5000
  band No.  band energies     occupation
    267       2.4011      2.00000
    268       2.6507      2.00000
    269       6.2737      0.00000
    270       6.4274      0.00000
```

The valence top lies at (0.5, 0.5, 0) and the conduction bottom at Γ, so the gap is 5.7746 − 2.6630 = 3.112 eV. Among these points the least direct gap is 3.172 eV, at Γ. At the same settings the hybrid thus changes the gap by +0.682 eV. Those settings, with no rVV10, a lower cutoff and fewer points, take the gap from r²SCAN+rVV10's 2.413 to 2.429 eV, which no error bar here covers. Against the gap of the spectrum's own bands, HSE06's lies 3.1116 − 2.4135 = 0.6981 eV higher. Moving all their empty levels up by that puts their least direct gap at 2.460 + 0.698 = 3.16 eV.

For an error bar both were run again on a 1×1×1 mesh. First r²SCAN, then HSE06:

```
 k-point     2 :       0.3333    0.3333    0.5000
  band No.  band energies     occupation
    267       2.8322      2.00000
    268       3.0577      2.00000
    269       6.0049      0.00000
    270       6.1303      0.00000
 k-point     1 :       0.0000    0.0000    0.0000
  band No.  band energies     occupation
    267       2.5847      2.00000
    268       3.0096      2.00000
    269       5.5190      0.00000
    270       5.8219      0.00000
```

```
 k-point     2 :       0.3333    0.3333    0.5000
  band No.  band energies     occupation
    267       2.3995      2.00000
    268       2.6490      2.00000
    269       6.2876      0.00000
    270       6.4411      0.00000
 k-point     1 :       0.0000    0.0000    0.0000
  band No.  band energies     occupation
    267       2.0983      2.00000
    268       2.5803      2.00000
    269       5.8076      0.00000
    270       6.1013      0.00000
```

Here the gaps are 5.5190 − 3.0577 = 2.461 eV and 5.8076 − 2.6490 = 3.159 eV, so the hybrid's change is +0.697 eV. HSE06's gaps on the two meshes differ by |3.1116 − 3.1586| = 0.0470 eV.

Heavy atoms' orbitals make up part of the band edges, so r²SCAN was also run with spinors and spin–orbit coupling, self-consistently on a 2×2×1 mesh with the band edges' own points added. Without the coupling it gave edges that are already printed above. These are the edges with it, where each level holds one electron.

```
 k-point     4 :       0.5000    0.5000    0.0000
  band No.  band energies     occupation
    533       2.9245      1.00000
    534       2.9245      1.00000
    535       3.1523      1.00000
    536       3.1523      1.00000
    537       6.1698      0.00000
    538       6.1698      0.00000
    539       6.3613      0.00000
    540       6.3613      0.00000
 k-point     1 :       0.0000    0.0000    0.0000
  band No.  band energies     occupation
    533       2.7102      1.00000
    534       2.7102      1.00000
    535       3.0628      1.00000
    536       3.0628      1.00000
    537       5.5089      0.00000
    538       5.5089      0.00000
    539       5.7990      0.00000
    540       5.7990      0.00000
```

The gap goes from 5.5100 − 3.0807 = 2.429 eV to 5.5089 − 3.1523 = 2.357 eV, a change of -0.073 eV. Added to HSE06's gap, that gives 3.04 eV. The spectrum below leaves the coupling out.

#### Which transitions are allowed

A transition's oscillator strength along an axis is f = ΔE |r|² / (ħ²/2m), with r the dipole between its two states, read from VASP's file WAVEDER. It is added up over degenerate levels, for one spin. ħ²/2m is 3.810 eV Å². Here and below, physical constants are CODATA's. V1 is the highest filled band and C1 the lowest empty one. Here a transition counts as allowed if f reaches 0.05 along some axis, as forbidden if it stays under 0.001, and as weak in between. These are the lowest at the points of the further run, among those from at most the 11 highest filled bands to at most the 7 lowest empty ones, with r²SCAN+rVV10's own energies.

At (0, 0, 0.5):

| ΔE (eV) | From | To | r² along x, y, z (Å²) | f along x | f along y | f along z | Kind |
| --- | --- | --- | --- | --- | --- | --- | --- |
| 2.460 | V1 (O p 40%, Tl s 32% and Au d 16%) | C1 (Sb s 33%, O p 31% and O s 19%) | 0.0038, 0.0020, 0.2876 | 0.0025 | 0.0013 | 0.1857 | allowed |
| 2.712 | V1 (O p 40%, Tl s 32% and Au d 16%) | C2 (O p 36%, Sb s 27% and O s 15%) | 0.0003, 0.0212, 0.0033 | 0.0002 | 0.0151 | 0.0024 | weak |
| 2.843 | V2 (O p 46%, Tl s 25% and Au d 17%) | C1 (Sb s 33%, O p 31% and O s 19%) | 0.0040, 0.0001, 0.8878 | 0.0030 | 0.0001 | 0.6624 | allowed |
| 2.996 | V3 (O p 39%, Au d 35% and Tl s 13%) | C1 (Sb s 33%, O p 31% and O s 19%) | 0.0203, 0.0000, 0.1106 | 0.0159 | 0.0000 | 0.0870 | allowed |
| 3.095 | V2 (O p 46%, Tl s 25% and Au d 17%) | C2 (O p 36%, Sb s 27% and O s 15%) | 0.0031, 0.0008, 0.0010 | 0.0025 | 0.0006 | 0.0008 | weak |
| 3.104 | V4 (Au d 56% and O p 40%) | C1 (Sb s 33%, O p 31% and O s 19%) | 0.0608, 0.0001, 0.0029 | 0.0496 | 0.0001 | 0.0024 | weak |
| 3.248 | V3 (O p 39%, Au d 35% and Tl s 13%) | C2 (O p 36%, Sb s 27% and O s 15%) | 0.0181, 0.0017, 0.0006 | 0.0155 | 0.0014 | 0.0005 | weak |
| 3.356 | V4 (Au d 56% and O p 40%) | C2 (O p 36%, Sb s 27% and O s 15%) | 0.0021, 0.0003, 0.0001 | 0.0019 | 0.0002 | 0.0001 | weak |
| 3.369 | V5 (Au d 50% and O p 46%) | C1 (Sb s 33%, O p 31% and O s 19%) | 0.0002, 0.0159, 0.0056 | 0.0002 | 0.0140 | 0.0050 | weak |
| 3.432 | V6 (Au d 54% and O p 41%) | C1 (Sb s 33%, O p 31% and O s 19%) | 0.0009, 0.1047, 0.0058 | 0.0008 | 0.0943 | 0.0052 | allowed |
| 3.580 | V7 (O p 66% and Au d 25%) | C1 (Sb s 33%, O p 31% and O s 19%) | 0.0135, 0.0006, 0.1043 | 0.0126 | 0.0006 | 0.0980 | allowed |
| 3.621 | V5 (Au d 50% and O p 46%) | C2 (O p 36%, Sb s 27% and O s 15%) | 0.0012, 0.0000, 0.0007 | 0.0011 | 0.0000 | 0.0007 | weak |

At (0.333, 0.333, 0.5):

| ΔE (eV) | From | To | r² along x, y, z (Å²) | f along x | f along y | f along z | Kind |
| --- | --- | --- | --- | --- | --- | --- | --- |
| 2.903 | V1 (O p 36%, Tl s 26% and Au d 25%) | C1 (O p 37%, Sb s 29% and O s 15%) | 0.0437, 0.0278, 0.0898 | 0.0333 | 0.0212 | 0.0684 | allowed |
| 3.035 | V1 (O p 36%, Tl s 26% and Au d 25%) | C2 (O p 39%, Sb s 28% and O s 14%) | 0.0093, 0.0023, 0.0647 | 0.0074 | 0.0018 | 0.0516 | allowed |
| 3.124 | V2 (O p 38%, Tl s 33% and Au d 19%) | C1 (O p 37%, Sb s 29% and O s 15%) | 0.0010, 0.0047, 0.2498 | 0.0008 | 0.0039 | 0.2049 | allowed |
| 3.256 | V2 (O p 38%, Tl s 33% and Au d 19%) | C2 (O p 39%, Sb s 28% and O s 14%) | 0.0218, 0.0186, 0.1547 | 0.0186 | 0.0158 | 0.1322 | allowed |
| 3.479 | V1 (O p 36%, Tl s 26% and Au d 25%) | C3 (O p 36%, Sb s 20%, O s 11% and Au d 11%) | 0.1038, 0.2537, 0.0112 | 0.0948 | 0.2316 | 0.0102 | allowed |
| 3.569 | V3 (O p 51%, Au d 25% and Tl s 11%) | C1 (O p 37%, Sb s 29% and O s 15%) | 0.0295, 0.0063, 0.1053 | 0.0276 | 0.0059 | 0.0987 | allowed |
| 3.610 | V4 (Au d 56% and O p 40%) | C1 (O p 37%, Sb s 29% and O s 15%) | 0.0232, 0.0034, 0.0073 | 0.0220 | 0.0032 | 0.0069 | weak |
| 3.700 | V2 (O p 38%, Tl s 33% and Au d 19%) | C3 (O p 36%, Sb s 20%, O s 11% and Au d 11%) | 0.0332, 0.0217, 0.0105 | 0.0323 | 0.0211 | 0.0102 | weak |
| 3.701 | V3 (O p 51%, Au d 25% and Tl s 11%) | C2 (O p 39%, Sb s 28% and O s 14%) | 0.0373, 0.0011, 0.0628 | 0.0362 | 0.0011 | 0.0610 | allowed |
| 3.741 | V4 (Au d 56% and O p 40%) | C2 (O p 39%, Sb s 28% and O s 14%) | 0.0019, 0.0022, 0.0022 | 0.0019 | 0.0022 | 0.0021 | weak |
| 3.821 | V5 (O p 48% and Au d 48%) | C1 (O p 37%, Sb s 29% and O s 15%) | 0.0002, 0.0073, 0.0015 | 0.0002 | 0.0073 | 0.0015 | weak |
| 3.862 | V1 (O p 36%, Tl s 26% and Au d 25%) | C4 (O p 42% and Sb s 29%) | 0.1180, 0.0915, 0.0314 | 0.1196 | 0.0928 | 0.0318 | allowed |

At Γ:

| ΔE (eV) | From | To | r² along x, y, z (Å²) | f along x | f along y | f along z | Kind |
| --- | --- | --- | --- | --- | --- | --- | --- |
| 2.462 | V1 (O p 40%, Tl s 32% and Au d 17%) | C1 (O p 31%, Sb s 27% and O s 16%) | 0.0002, 0.0253, 0.0111 | 0.0001 | 0.0163 | 0.0072 | weak |
| 2.770 | V1 (O p 40%, Tl s 32% and Au d 17%) | C2 (O p 38%, Sb s 35% and O s 17%) | 0.0026, 0.0008, 0.0798 | 0.0019 | 0.0006 | 0.0580 | allowed |
| 2.888 | V2 (O p 41%, Au d 23% and Tl s 22%) | C1 (O p 31%, Sb s 27% and O s 16%) | 0.0065, 0.0037, 0.0029 | 0.0050 | 0.0028 | 0.0022 | weak |
| 2.997 | V3 (O p 41%, Au d 30% and Tl s 16%) | C1 (O p 31%, Sb s 27% and O s 16%) | 0.0186, 0.0029, 0.0046 | 0.0146 | 0.0023 | 0.0036 | weak |
| 3.101 | V4 (Au d 57% and O p 40%) | C1 (O p 31%, Sb s 27% and O s 16%) | 0.0012, 0.0003, 0.0000 | 0.0010 | 0.0003 | 0.0000 | forbidden |
| 3.197 | V2 (O p 41%, Au d 23% and Tl s 22%) | C2 (O p 38%, Sb s 35% and O s 17%) | 0.0038, 0.0001, 0.3344 | 0.0032 | 0.0001 | 0.2806 | allowed |
| 3.306 | V3 (O p 41%, Au d 30% and Tl s 16%) | C2 (O p 38%, Sb s 35% and O s 17%) | 0.0131, 0.0000, 0.0950 | 0.0113 | 0.0000 | 0.0824 | allowed |
| 3.364 | V5 (Au d 50% and O p 46%) | C1 (O p 31%, Sb s 27% and O s 16%) | 0.0008, 0.0001, 0.0003 | 0.0008 | 0.0001 | 0.0003 | forbidden |
| 3.409 | V4 (Au d 57% and O p 40%) | C2 (O p 38%, Sb s 35% and O s 17%) | 0.0676, 0.0002, 0.0012 | 0.0605 | 0.0002 | 0.0010 | allowed |
| 3.422 | V6 (Au d 54% and O p 41%) | C1 (O p 31%, Sb s 27% and O s 16%) | 0.0004, 0.0000, 0.0029 | 0.0003 | 0.0000 | 0.0026 | weak |
| 3.581 | V7 (O p 67% and Au d 24%) | C1 (O p 31%, Sb s 27% and O s 16%) | 0.0000, 0.0114, 0.0034 | 0.0000 | 0.0107 | 0.0032 | weak |
| 3.629 | V8 (O p 54% and Au d 40%) | C1 (O p 31%, Sb s 27% and O s 16%) | 0.0002, 0.0050, 0.0026 | 0.0002 | 0.0047 | 0.0024 | weak |

The lowest transition, at (0, 0, 0.5), goes from O p 40%, Tl s 32% and Au d 16% to Sb s 33%, O p 31% and O s 19%. It is allowed, with f = 0.186 along z.

#### The spectrum

These are rows of VASP's imaginary part, every 0.1 eV and then every 0.5, on the 3×3×2 mesh, from just under the gap, before any shift.

```
  frequency dependent IMAGINARY DIELECTRIC FUNCTION (independent particle, no local field effects) density-density
     E(ev)      X         Y         Z
    2.200000    0.000002    0.000011    0.000135
    2.300000    0.000120    0.000763    0.008903
    2.400000    0.001074    0.007130    0.079895
    2.500000    0.001323    0.009168    0.097404
    2.600000    0.001725    0.007159    0.019451
    2.700000    0.028392    0.060466    0.074658
    2.800000    0.111179    0.149143    0.392004
    2.900000    0.130954    0.185429    0.487670
    3.000000    0.128189    0.303662    0.496807
    3.100000    0.138198    0.403279    0.624314
    3.200000    0.113046    0.426424    0.758423
    3.300000    0.174997    0.385964    0.914972
    3.400000    0.511446    0.455008    0.704659
    3.500000    0.653812    0.658592    0.481539
    3.600000    0.707309    0.677963    0.696978
    3.700000    0.785206    0.755164    0.726712
    3.800000    0.814860    0.757292    0.841136
    3.900000    1.155520    0.863081    0.731771
    4.000000    1.381928    0.899198    0.654598
    4.100000    2.605784    1.179922    0.598025
    4.200000    3.086642    1.565662    0.514839
    4.300000    2.578678    2.013324    0.668923
    4.400000    3.370364    2.185803    0.847795
    4.500000    2.696553    1.806517    0.810826
    4.600000    2.827210    2.034451    0.816467
    4.700000    2.435783    2.194038    0.869538
    4.800000    2.480540    2.404530    0.925148
    4.900000    2.413133    2.424317    1.171676
    5.000000    2.704852    2.687853    1.500192
    5.100000    3.011939    3.068775    1.815891
    5.200000    2.957827    2.894138    1.968511
    5.300000    2.819296    2.650765    2.436488
    5.400000    2.307160    2.531891    2.732251
    5.500000    2.278499    2.693222    3.191059
    5.600000    2.430505    2.822710    3.506933
    5.700000    2.535964    2.443823    3.410741
    5.800000    2.415355    2.233419    3.483689
    5.900000    2.380311    2.059609    3.418957
    6.000000    2.017826    1.899508    3.206841
    6.100000    1.797125    1.963873    3.033172
    6.200000    1.572857    2.013795    3.037336
    6.300000    1.354470    2.076768    2.889825
    6.400000    1.289942    2.132887    2.653470
    6.500000    1.269536    1.885323    2.465311
    6.600000    1.343311    1.629507    2.687617
    6.700000    1.451827    1.635009    2.840002
    6.800000    1.540010    1.602621    2.554726
    6.900000    1.450425    1.529511    2.206301
    7.000000    1.352145    1.426736    2.299426
    7.100000    1.470355    1.420018    2.504770
    7.200000    1.485066    1.404371    2.531772
    7.300000    1.465885    1.562234    2.843676
    7.400000    1.606336    1.642820    2.636615
    7.500000    1.733765    1.886961    2.368791
    7.600000    2.070032    2.126294    2.099268
    7.700000    2.298185    2.306828    2.008503
    7.800000    2.256488    2.625068    1.974824
    7.900000    2.384775    2.685341    1.959150
    8.000000    2.725765    2.797421    2.012840
    8.100000    2.897884    2.778324    1.988120
    8.200000    2.726665    2.685208    1.930542
    8.300000    2.442309    2.547662    1.926111
    8.400000    2.501576    2.570719    1.875701
    8.500000    2.551938    2.652612    1.812768
    8.600000    2.825302    3.051449    1.952874
    8.700000    3.305307    3.476735    2.196437
    8.800000    3.796222    3.533043    2.552598
    8.900000    4.039342    3.698546    3.024589
    9.000000    4.250467    3.939957    3.479717
    9.100000    4.271779    3.958336    3.702313
    9.200000    4.278034    4.015257    3.864910
    9.300000    4.198295    4.067710    3.848149
    9.400000    4.089759    4.031108    3.629029
    9.500000    3.978345    3.959818    3.377672
    9.600000    4.012371    3.974736    3.263179
    9.700000    4.184176    4.183863    3.126787
    9.800000    4.213121    4.377086    3.078881
    9.900000    4.162208    4.461062    3.048420
   10.000000    4.122075    4.385418    3.010528
   10.100000    4.137275    4.278159    3.022369
   10.200000    3.996241    4.126803    2.910737
   10.300000    3.770285    4.140505    2.824293
   10.400000    3.593522    3.697718    2.885729
   10.500000    3.227135    3.317142    2.933567
   10.600000    2.975828    2.981178    3.168171
   10.700000    2.668954    2.595388    3.252881
   10.800000    2.571129    2.410823    3.322551
   10.900000    2.538286    2.331382    3.406744
   11.000000    2.410985    2.161338    3.750632
   11.100000    2.217265    2.055749    3.987666
   11.200000    2.085944    2.075370    3.722055
   11.300000    2.118686    2.122419    3.352115
   11.400000    2.173044    2.141798    3.496926
   11.500000    2.214625    2.116701    3.707990
   11.600000    2.209324    2.116676    3.132284
   11.700000    2.155482    2.114634    2.415203
   11.800000    2.142893    2.115421    2.283742
   11.900000    2.079694    2.104464    2.248225
   12.000000    2.017547    2.077773    2.272681
   12.100000    2.087625    2.093945    2.324542
   12.200000    2.132772    2.164761    2.348684
   12.300000    2.103747    2.193235    2.432430
   12.400000    2.128948    2.183263    2.466114
   12.500000    2.112696    2.147010    2.422606
   13.000000    1.809048    1.863875    1.981474
   13.500000    1.643912    1.680748    1.706534
   14.000000    1.576200    1.664885    1.505654
   14.500000    1.698343    1.657637    1.576324
   15.000000    1.883188    1.806922    1.474487
   15.500000    1.572959    1.524960    1.421018
   16.000000    1.436058    1.428098    1.331715
   16.500000    1.285609    1.345320    1.267192
   17.000000    1.204700    1.202086    1.143942
   17.500000    1.115852    1.140937    1.151905
   18.000000    1.249862    1.263200    1.247115
   18.500000    1.297538    1.303939    1.304692
   19.000000    1.310676    1.247392    1.296123
   19.500000    1.313568    1.323690    1.259694
   20.000000    1.609041    1.643231    1.252746
   20.500000    1.824030    1.729159    1.324965
   21.000000    1.444527    1.410175    1.160474
   21.500000    1.348397    1.387629    1.320308
   22.000000    1.297687    1.318968    1.382325
   22.500000    1.203476    1.228099    1.384353
   23.000000    1.232216    1.212549    1.622758
   23.500000    0.874720    0.859710    1.316610
   24.000000    0.978140    0.965962    1.289124
```

Every transition under 30 eV was moved up by the 0.698 eV that brings the gap to HSE06's, with its dipole kept, and ε₁ was found again. That takes the mean static permittivity from 3.61 to 3.40, with principal values from 3.36 to 3.45.

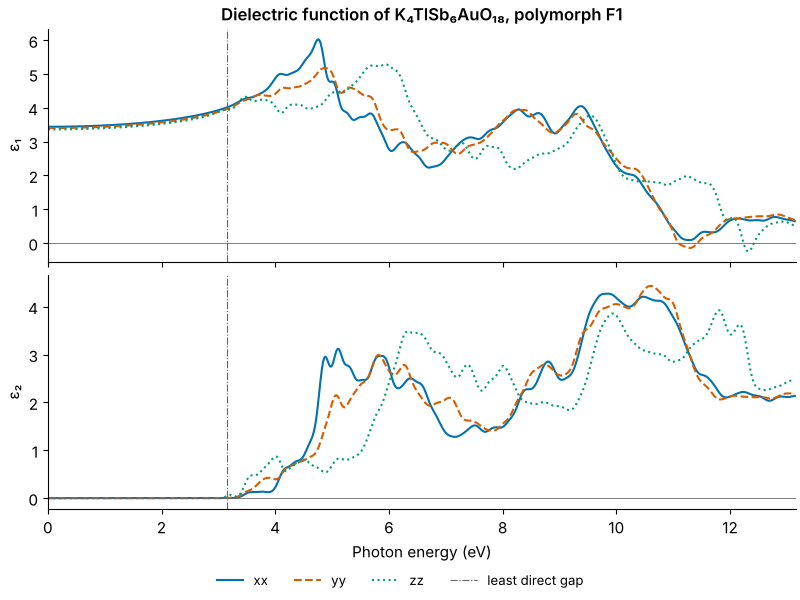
Ordering F1-14 (P1). The real (top) and imaginary (bottom) diagonal parts of the dielectric tensor from independent transitions in r²SCAN+rVV10, moved up by 0.70 eV to HSE06's gap, smoothed by 0.05 eV.

The table gives the tensor that results, in the axes above, each value as a mean over 0.02 eV. The complex index is n + ik = √ε, the absorption coefficient is α = 4πk/λ, and the reflectance face on is |(√ε − 1)/(√ε + 1)|². In the table n, k and α are those of the mean of the tensor's diagonal, and R is the mean over its three principal polarisations.

| Energy (eV) | ε₁ xx | ε₁ yy | ε₁ zz | ε₁ xy | ε₁ xz | ε₁ yz | ε₂ xx | ε₂ yy | ε₂ zz | ε₂ xy | ε₂ xz | ε₂ yz | n | k | α (1/µm) | R (%) |
| --- | --- | --- | --- | --- | --- | --- | --- | --- | --- | --- | --- | --- | --- | --- | --- | --- |
| 0.0 | 3.44 | 3.40 | 3.36 | 0.02 | 0.00 | -0.01 | 0.00 | 0.00 | 0.00 | 0.00 | 0.00 | 0.00 | 1.845 | 0.000 | 0.00 | 8.8 |
| 0.5 | 3.45 | 3.41 | 3.37 | 0.02 | 0.00 | -0.01 | 0.00 | 0.00 | 0.00 | 0.00 | 0.00 | 0.00 | 1.847 | 0.000 | 0.00 | 8.9 |
| 1.0 | 3.48 | 3.44 | 3.40 | 0.02 | 0.00 | -0.01 | 0.00 | 0.00 | 0.00 | 0.00 | 0.00 | 0.00 | 1.855 | 0.000 | 0.00 | 9.0 |
| 1.5 | 3.53 | 3.49 | 3.45 | 0.02 | 0.00 | -0.01 | 0.00 | 0.00 | 0.00 | 0.00 | 0.00 | 0.00 | 1.868 | 0.000 | 0.00 | 9.2 |
| 2.0 | 3.62 | 3.57 | 3.53 | 0.02 | 0.00 | -0.01 | 0.00 | 0.00 | 0.00 | 0.00 | 0.00 | 0.00 | 1.890 | 0.000 | 0.00 | 9.5 |
| 2.2 | 3.66 | 3.61 | 3.57 | 0.02 | 0.00 | -0.01 | 0.00 | 0.00 | 0.00 | 0.00 | 0.00 | 0.00 | 1.901 | 0.000 | 0.00 | 9.6 |
| 2.3 | 3.68 | 3.63 | 3.59 | 0.02 | 0.00 | -0.01 | 0.00 | 0.00 | 0.00 | 0.00 | 0.00 | 0.00 | 1.907 | 0.000 | 0.00 | 9.7 |
| 2.4 | 3.71 | 3.66 | 3.62 | 0.02 | 0.00 | -0.01 | 0.00 | 0.00 | 0.00 | 0.00 | 0.00 | 0.00 | 1.914 | 0.000 | 0.00 | 9.8 |
| 2.5 | 3.74 | 3.69 | 3.65 | 0.03 | 0.00 | -0.02 | 0.00 | 0.00 | 0.00 | 0.00 | 0.00 | 0.00 | 1.921 | 0.000 | 0.00 | 9.9 |
| 2.6 | 3.77 | 3.72 | 3.68 | 0.03 | 0.00 | -0.02 | 0.00 | 0.00 | 0.00 | 0.00 | 0.00 | 0.00 | 1.929 | 0.000 | 0.00 | 10.1 |
| 2.7 | 3.81 | 3.75 | 3.72 | 0.03 | 0.00 | -0.02 | 0.00 | 0.00 | 0.00 | 0.00 | 0.00 | 0.00 | 1.938 | 0.000 | 0.00 | 10.2 |
| 2.8 | 3.84 | 3.79 | 3.76 | 0.03 | 0.00 | -0.02 | 0.00 | 0.00 | 0.00 | 0.00 | 0.00 | 0.00 | 1.949 | 0.000 | 0.00 | 10.3 |
| 2.9 | 3.88 | 3.83 | 3.81 | 0.03 | 0.00 | -0.02 | 0.00 | 0.00 | 0.00 | 0.00 | 0.00 | 0.00 | 1.960 | 0.000 | 0.00 | 10.5 |
| 3.0 | 3.93 | 3.88 | 3.89 | 0.03 | -0.01 | -0.03 | 0.00 | 0.00 | 0.00 | 0.00 | 0.00 | 0.00 | 1.975 | 0.000 | 0.00 | 10.7 |
| 3.1 | 3.98 | 3.93 | 3.96 | 0.03 | -0.01 | -0.03 | 0.00 | 0.00 | 0.00 | 0.00 | 0.00 | 0.00 | 1.990 | 0.000 | 0.00 | 11.0 |
| 3.2 | 4.04 | 3.99 | 3.93 | 0.03 | 0.01 | -0.02 | 0.00 | 0.01 | 0.10 | 0.00 | -0.01 | -0.01 | 1.997 | 0.009 | 0.29 | 11.1 |
| 3.3 | 4.12 | 4.08 | 4.04 | 0.03 | 0.01 | -0.02 | 0.00 | 0.01 | 0.02 | 0.00 | 0.00 | 0.00 | 2.020 | 0.002 | 0.08 | 11.4 |
| 3.4 | 4.23 | 4.20 | 4.27 | 0.02 | 0.02 | -0.04 | 0.03 | 0.07 | 0.08 | -0.02 | 0.00 | -0.01 | 2.057 | 0.014 | 0.50 | 12.0 |
| 3.5 | 4.29 | 4.24 | 4.36 | 0.05 | 0.04 | -0.04 | 0.11 | 0.15 | 0.41 | -0.04 | 0.04 | -0.02 | 2.074 | 0.054 | 1.91 | 12.2 |
| 3.6 | 4.31 | 4.32 | 4.17 | 0.06 | -0.05 | -0.03 | 0.13 | 0.18 | 0.48 | -0.01 | 0.07 | -0.01 | 2.066 | 0.064 | 2.33 | 12.1 |
| 3.7 | 4.39 | 4.40 | 4.24 | 0.05 | -0.05 | -0.05 | 0.13 | 0.31 | 0.49 | -0.05 | -0.01 | -0.02 | 2.085 | 0.074 | 2.78 | 12.4 |
| 3.8 | 4.47 | 4.37 | 4.24 | 0.12 | -0.02 | -0.04 | 0.14 | 0.41 | 0.62 | -0.06 | 0.02 | -0.03 | 2.090 | 0.093 | 3.60 | 12.6 |
| 3.9 | 4.62 | 4.35 | 4.21 | 0.15 | -0.09 | -0.07 | 0.11 | 0.44 | 0.74 | -0.02 | -0.01 | -0.03 | 2.098 | 0.102 | 4.04 | 12.7 |
| 4.0 | 4.89 | 4.38 | 4.08 | 0.18 | -0.03 | -0.05 | 0.19 | 0.38 | 0.91 | 0.01 | -0.08 | -0.05 | 2.113 | 0.117 | 4.73 | 13.0 |
| 4.1 | 5.05 | 4.61 | 3.76 | 0.18 | 0.04 | -0.09 | 0.52 | 0.46 | 0.73 | 0.09 | -0.04 | -0.06 | 2.119 | 0.134 | 5.56 | 13.0 |
| 4.2 | 4.94 | 4.57 | 4.04 | 0.13 | 0.00 | -0.06 | 0.64 | 0.65 | 0.51 | 0.08 | 0.08 | -0.13 | 2.130 | 0.141 | 6.00 | 13.2 |
| 4.3 | 5.05 | 4.60 | 4.09 | 0.23 | -0.19 | -0.02 | 0.71 | 0.68 | 0.70 | 0.09 | -0.01 | -0.12 | 2.147 | 0.162 | 7.06 | 13.5 |
| 4.4 | 5.09 | 4.62 | 4.11 | 0.17 | -0.09 | -0.01 | 0.79 | 0.76 | 0.72 | 0.25 | -0.23 | -0.15 | 2.153 | 0.175 | 7.82 | 13.6 |
| 4.5 | 5.36 | 4.69 | 4.05 | 0.10 | 0.06 | 0.05 | 0.84 | 0.77 | 0.84 | 0.21 | -0.23 | -0.14 | 2.175 | 0.188 | 8.57 | 14.0 |
| 4.6 | 5.54 | 4.77 | 3.94 | 0.04 | 0.23 | 0.05 | 1.17 | 0.86 | 0.73 | 0.33 | -0.21 | -0.16 | 2.189 | 0.210 | 9.78 | 14.2 |
| 4.7 | 5.88 | 4.92 | 4.03 | -0.12 | 0.30 | 0.14 | 1.36 | 0.90 | 0.66 | 0.14 | 0.05 | -0.16 | 2.234 | 0.218 | 10.38 | 14.8 |
| 4.8 | 6.14 | 5.17 | 4.06 | 0.12 | 0.13 | 0.17 | 2.58 | 1.17 | 0.59 | 0.05 | 0.14 | -0.08 | 2.285 | 0.317 | 15.43 | 16.0 |
| 4.9 | 4.80 | 5.17 | 4.27 | 0.18 | 0.07 | 0.15 | 3.08 | 1.56 | 0.51 | 0.31 | 0.06 | -0.06 | 2.213 | 0.388 | 19.26 | 15.8 |
| 5.0 | 4.87 | 5.11 | 4.48 | 0.01 | 0.14 | 0.23 | 2.57 | 2.01 | 0.68 | 0.49 | 0.11 | -0.05 | 2.230 | 0.393 | 19.91 | 16.0 |
| 5.1 | 4.39 | 4.48 | 4.43 | -0.35 | 0.02 | 0.23 | 3.34 | 2.22 | 0.85 | 0.43 | 0.22 | 0.09 | 2.164 | 0.494 | 25.52 | 16.1 |
| 5.2 | 3.86 | 4.46 | 4.43 | -0.32 | -0.07 | 0.13 | 2.73 | 1.81 | 0.80 | 0.07 | 0.09 | 0.14 | 2.104 | 0.423 | 22.30 | 14.7 |
| 5.3 | 3.80 | 4.64 | 4.59 | -0.12 | 0.03 | 0.09 | 2.84 | 2.04 | 0.80 | 0.15 | 0.09 | 0.14 | 2.131 | 0.444 | 23.87 | 15.3 |
| 5.4 | 3.60 | 4.55 | 4.72 | -0.33 | -0.05 | 0.03 | 2.46 | 2.20 | 0.87 | 0.24 | 0.16 | 0.13 | 2.116 | 0.435 | 23.83 | 15.0 |
| 5.5 | 3.76 | 4.44 | 4.93 | -0.40 | -0.12 | 0.02 | 2.48 | 2.40 | 0.94 | -0.04 | 0.11 | 0.11 | 2.140 | 0.453 | 25.24 | 15.4 |
| 5.6 | 3.73 | 4.34 | 5.16 | -0.19 | -0.16 | -0.03 | 2.43 | 2.43 | 1.17 | -0.12 | 0.03 | 0.11 | 2.151 | 0.467 | 26.51 | 15.6 |
| 5.7 | 3.91 | 4.36 | 5.28 | -0.14 | -0.10 | -0.04 | 2.72 | 2.72 | 1.51 | -0.03 | -0.07 | 0.03 | 2.190 | 0.529 | 30.56 | 16.6 |
| 5.8 | 3.47 | 3.92 | 5.21 | -0.23 | 0.01 | -0.01 | 3.00 | 3.06 | 1.82 | -0.01 | -0.04 | 0.03 | 2.139 | 0.613 | 36.05 | 16.8 |
| 5.9 | 3.19 | 3.45 | 5.28 | -0.22 | -0.05 | 0.00 | 2.99 | 2.89 | 1.99 | -0.19 | 0.05 | 0.00 | 2.090 | 0.627 | 37.49 | 16.4 |
| 6.0 | 2.69 | 3.33 | 5.27 | -0.02 | -0.06 | 0.01 | 2.78 | 2.64 | 2.45 | -0.21 | -0.04 | -0.01 | 2.043 | 0.641 | 39.00 | 15.9 |
| 6.1 | 2.77 | 3.36 | 5.13 | 0.09 | -0.01 | 0.14 | 2.30 | 2.54 | 2.70 | -0.08 | 0.01 | -0.07 | 2.033 | 0.618 | 38.20 | 15.2 |
| 6.2 | 2.98 | 3.37 | 4.99 | 0.04 | -0.06 | 0.26 | 2.29 | 2.71 | 3.18 | 0.07 | -0.02 | 0.18 | 2.055 | 0.664 | 41.71 | 15.8 |
| 6.3 | 2.99 | 2.94 | 4.44 | -0.05 | 0.02 | 0.01 | 2.45 | 2.83 | 3.53 | 0.11 | -0.06 | 0.35 | 2.000 | 0.734 | 46.89 | 16.0 |
| 6.4 | 2.74 | 2.66 | 4.00 | -0.24 | 0.05 | -0.14 | 2.53 | 2.44 | 3.43 | 0.12 | 0.07 | 0.23 | 1.915 | 0.731 | 47.40 | 15.1 |
| 6.5 | 2.61 | 2.72 | 3.75 | -0.31 | -0.07 | -0.18 | 2.40 | 2.22 | 3.47 | -0.19 | 0.06 | 0.19 | 1.881 | 0.717 | 47.23 | 14.5 |
| 6.6 | 2.37 | 2.73 | 3.40 | 0.00 | -0.04 | -0.24 | 2.38 | 2.05 | 3.41 | -0.32 | 0.00 | 0.11 | 1.829 | 0.715 | 47.81 | 14.0 |
| 6.7 | 2.20 | 2.86 | 3.11 | 0.21 | -0.05 | -0.30 | 2.01 | 1.91 | 3.20 | -0.11 | 0.02 | -0.01 | 1.780 | 0.666 | 45.25 | 12.9 |
| 6.8 | 2.28 | 2.99 | 3.11 | 0.12 | -0.06 | -0.17 | 1.80 | 1.97 | 3.03 | 0.13 | -0.02 | -0.17 | 1.787 | 0.635 | 43.73 | 12.4 |
| 6.9 | 2.30 | 2.96 | 2.96 | -0.05 | -0.01 | -0.05 | 1.56 | 2.00 | 3.05 | 0.14 | 0.00 | -0.11 | 1.769 | 0.623 | 43.55 | 12.1 |
| 7.0 | 2.49 | 2.97 | 2.75 | -0.11 | -0.07 | -0.03 | 1.34 | 2.07 | 2.88 | 0.09 | 0.07 | -0.08 | 1.759 | 0.596 | 42.31 | 11.7 |
| 7.1 | 2.71 | 2.79 | 2.72 | -0.16 | -0.16 | -0.03 | 1.29 | 2.12 | 2.64 | 0.06 | -0.03 | -0.04 | 1.752 | 0.576 | 41.44 | 11.4 |
| 7.2 | 2.89 | 2.59 | 2.87 | -0.19 | -0.09 | -0.06 | 1.28 | 1.90 | 2.47 | -0.01 | -0.11 | -0.04 | 1.753 | 0.537 | 39.16 | 11.0 |
| 7.3 | 3.05 | 2.73 | 3.03 | -0.18 | -0.05 | -0.04 | 1.34 | 1.63 | 2.69 | -0.07 | -0.12 | -0.08 | 1.792 | 0.527 | 39.00 | 11.3 |
| 7.4 | 3.13 | 2.88 | 2.71 | -0.17 | 0.02 | 0.00 | 1.44 | 1.63 | 2.83 | -0.11 | -0.14 | -0.04 | 1.791 | 0.549 | 41.18 | 11.7 |
| 7.5 | 3.12 | 2.92 | 2.44 | -0.12 | 0.08 | -0.01 | 1.54 | 1.60 | 2.56 | -0.20 | -0.08 | -0.03 | 1.764 | 0.539 | 40.98 | 11.3 |
| 7.6 | 3.05 | 2.96 | 2.61 | 0.00 | 0.09 | -0.05 | 1.46 | 1.53 | 2.21 | -0.18 | -0.03 | 0.04 | 1.764 | 0.491 | 37.83 | 10.7 |
| 7.7 | 3.23 | 3.09 | 2.91 | 0.02 | 0.07 | -0.19 | 1.36 | 1.43 | 2.31 | -0.12 | 0.06 | -0.05 | 1.815 | 0.468 | 36.51 | 11.0 |
| 7.8 | 3.37 | 3.24 | 2.83 | 0.03 | -0.06 | -0.08 | 1.46 | 1.41 | 2.50 | -0.10 | 0.08 | -0.26 | 1.840 | 0.487 | 38.50 | 11.6 |
| 7.9 | 3.40 | 3.46 | 2.87 | 0.02 | -0.08 | 0.13 | 1.48 | 1.41 | 2.54 | -0.06 | -0.04 | -0.17 | 1.865 | 0.486 | 38.90 | 12.0 |
| 8.0 | 3.57 | 3.62 | 2.64 | -0.01 | -0.03 | 0.09 | 1.46 | 1.57 | 2.83 | -0.06 | -0.05 | -0.03 | 1.883 | 0.519 | 42.05 | 12.8 |
| 8.1 | 3.74 | 3.76 | 2.26 | -0.02 | -0.03 | 0.02 | 1.61 | 1.63 | 2.63 | -0.06 | -0.09 | -0.04 | 1.878 | 0.521 | 42.75 | 12.9 |
| 8.2 | 3.87 | 3.95 | 2.18 | -0.02 | 0.03 | 0.04 | 1.74 | 1.89 | 2.37 | -0.11 | -0.08 | -0.09 | 1.901 | 0.527 | 43.77 | 13.1 |
| 8.3 | 4.00 | 3.91 | 2.23 | 0.07 | 0.03 | 0.07 | 2.08 | 2.13 | 2.09 | -0.13 | -0.08 | -0.06 | 1.919 | 0.547 | 46.01 | 13.2 |
| 8.4 | 3.77 | 3.97 | 2.42 | 0.10 | 0.11 | 0.09 | 2.30 | 2.32 | 2.01 | -0.02 | -0.08 | -0.10 | 1.927 | 0.573 | 48.81 | 13.4 |
| 8.5 | 3.73 | 3.81 | 2.49 | 0.03 | 0.14 | 0.17 | 2.26 | 2.64 | 1.98 | 0.02 | 0.02 | -0.05 | 1.923 | 0.596 | 51.32 | 13.6 |
| 8.6 | 3.86 | 3.64 | 2.61 | -0.01 | 0.08 | 0.16 | 2.39 | 2.68 | 1.96 | -0.02 | 0.10 | 0.04 | 1.933 | 0.607 | 52.89 | 13.8 |
| 8.7 | 3.81 | 3.51 | 2.66 | 0.04 | -0.01 | 0.13 | 2.73 | 2.80 | 2.01 | -0.04 | 0.08 | 0.08 | 1.935 | 0.649 | 57.26 | 14.3 |
| 8.8 | 3.49 | 3.32 | 2.64 | 0.03 | 0.01 | 0.09 | 2.90 | 2.78 | 1.99 | 0.06 | 0.04 | 0.15 | 1.897 | 0.673 | 60.03 | 14.1 |
| 8.9 | 3.20 | 3.23 | 2.73 | -0.09 | -0.02 | -0.02 | 2.72 | 2.66 | 1.92 | 0.01 | 0.09 | 0.16 | 1.866 | 0.652 | 58.82 | 13.6 |
| 9.0 | 3.32 | 3.34 | 2.81 | -0.06 | -0.08 | -0.09 | 2.44 | 2.55 | 1.93 | -0.07 | 0.05 | 0.11 | 1.880 | 0.614 | 55.97 | 13.2 |
| 9.1 | 3.55 | 3.48 | 2.88 | -0.01 | -0.07 | -0.10 | 2.50 | 2.58 | 1.88 | -0.08 | -0.01 | 0.03 | 1.916 | 0.606 | 55.85 | 13.5 |
| 9.2 | 3.73 | 3.69 | 3.11 | 0.01 | -0.05 | -0.08 | 2.55 | 2.66 | 1.81 | -0.04 | 0.00 | 0.01 | 1.966 | 0.596 | 55.58 | 14.0 |
| 9.3 | 4.01 | 3.88 | 3.41 | 0.00 | -0.07 | -0.08 | 2.83 | 3.06 | 1.96 | -0.03 | -0.03 | -0.04 | 2.044 | 0.641 | 60.40 | 15.5 |
| 9.4 | 4.08 | 3.64 | 3.60 | -0.03 | -0.05 | -0.02 | 3.32 | 3.48 | 2.20 | 0.00 | -0.05 | -0.05 | 2.073 | 0.723 | 68.91 | 16.8 |
| 9.5 | 3.86 | 3.42 | 3.78 | -0.07 | -0.02 | -0.03 | 3.80 | 3.53 | 2.56 | -0.08 | -0.07 | -0.02 | 2.078 | 0.794 | 76.43 | 17.8 |
| 9.6 | 3.51 | 3.37 | 3.76 | -0.01 | 0.03 | -0.04 | 4.05 | 3.69 | 3.03 | -0.10 | -0.03 | -0.04 | 2.073 | 0.866 | 84.26 | 18.7 |
| 9.7 | 3.18 | 3.14 | 3.51 | 0.00 | -0.03 | -0.03 | 4.25 | 3.94 | 3.48 | -0.06 | 0.03 | -0.07 | 2.045 | 0.952 | 93.55 | 19.7 |
| 9.8 | 2.82 | 2.88 | 3.14 | -0.07 | -0.10 | -0.01 | 4.27 | 3.96 | 3.70 | -0.10 | -0.06 | -0.09 | 1.987 | 1.001 | 99.42 | 19.9 |
| 9.9 | 2.54 | 2.72 | 2.77 | 0.04 | 0.00 | 0.03 | 4.28 | 4.03 | 3.87 | -0.21 | -0.14 | -0.09 | 1.941 | 1.046 | 104.95 | 20.3 |
| 10.0 | 2.26 | 2.49 | 2.31 | 0.14 | 0.07 | 0.05 | 4.18 | 4.06 | 3.84 | -0.13 | -0.06 | -0.09 | 1.874 | 1.075 | 108.93 | 20.4 |
| 10.1 | 2.12 | 2.31 | 2.00 | 0.16 | 0.05 | 0.08 | 4.08 | 4.03 | 3.62 | -0.06 | -0.05 | -0.09 | 1.817 | 1.076 | 110.17 | 20.1 |
| 10.2 | 2.04 | 2.21 | 1.89 | 0.12 | 0.07 | 0.13 | 3.99 | 3.96 | 3.38 | 0.06 | -0.01 | -0.04 | 1.780 | 1.060 | 109.57 | 19.6 |
| 10.3 | 2.02 | 2.22 | 1.85 | 0.00 | 0.05 | 0.12 | 4.02 | 3.99 | 3.26 | 0.02 | 0.02 | 0.00 | 1.775 | 1.058 | 110.49 | 19.5 |
| 10.4 | 1.88 | 2.15 | 1.82 | 0.01 | 0.01 | 0.15 | 4.19 | 4.20 | 3.13 | -0.04 | 0.02 | 0.05 | 1.768 | 1.085 | 114.42 | 19.9 |
| 10.5 | 1.59 | 1.87 | 1.84 | 0.04 | 0.01 | 0.07 | 4.21 | 4.38 | 3.08 | -0.07 | 0.00 | 0.13 | 1.738 | 1.119 | 119.13 | 20.4 |
| 10.6 | 1.37 | 1.52 | 1.82 | 0.07 | 0.00 | 0.00 | 4.16 | 4.46 | 3.05 | -0.09 | 0.01 | 0.11 | 1.698 | 1.145 | 123.00 | 20.8 |
| 10.7 | 1.20 | 1.18 | 1.80 | 0.14 | -0.05 | -0.06 | 4.12 | 4.38 | 3.01 | -0.06 | -0.01 | 0.04 | 1.654 | 1.159 | 125.73 | 21.1 |
| 10.8 | 0.96 | 0.89 | 1.78 | 0.16 | -0.02 | 0.00 | 4.13 | 4.25 | 3.02 | 0.01 | -0.10 | -0.03 | 1.612 | 1.179 | 129.06 | 21.5 |
| 10.9 | 0.63 | 0.72 | 1.68 | 0.12 | 0.08 | 0.04 | 4.00 | 4.15 | 2.91 | 0.09 | -0.10 | 0.02 | 1.555 | 1.186 | 130.97 | 21.7 |
| 11.0 | 0.43 | 0.32 | 1.82 | 0.02 | 0.12 | 0.05 | 3.77 | 4.13 | 2.83 | 0.07 | -0.01 | 0.05 | 1.506 | 1.188 | 132.43 | 22.0 |
| 11.1 | 0.21 | -0.05 | 1.87 | 0.04 | 0.07 | -0.01 | 3.58 | 3.68 | 2.88 | 0.02 | 0.05 | 0.08 | 1.436 | 1.178 | 132.49 | 22.4 |
| 11.2 | 0.09 | -0.09 | 1.99 | 0.05 | 0.05 | -0.03 | 3.23 | 3.31 | 2.94 | 0.04 | 0.03 | 0.04 | 1.395 | 1.133 | 128.57 | 21.9 |
| 11.3 | 0.08 | -0.17 | 1.96 | 0.03 | 0.05 | 0.00 | 2.97 | 2.97 | 3.17 | 0.04 | 0.06 | 0.03 | 1.364 | 1.112 | 127.39 | 21.8 |
| 11.4 | 0.16 | -0.05 | 1.86 | 0.03 | 0.02 | -0.04 | 2.65 | 2.59 | 3.25 | 0.04 | 0.07 | 0.05 | 1.335 | 1.061 | 122.59 | 20.5 |
| 11.5 | 0.34 | 0.14 | 1.76 | 0.01 | -0.01 | -0.03 | 2.57 | 2.41 | 3.33 | 0.04 | 0.06 | -0.02 | 1.346 | 1.029 | 119.99 | 19.2 |
| 11.6 | 0.33 | 0.24 | 1.79 | 0.02 | -0.02 | 0.02 | 2.54 | 2.33 | 3.41 | 0.02 | 0.07 | 0.03 | 1.351 | 1.020 | 119.96 | 18.9 |
| 11.7 | 0.31 | 0.31 | 1.68 | 0.02 | -0.08 | -0.03 | 2.40 | 2.16 | 3.74 | 0.05 | 0.05 | 0.06 | 1.349 | 1.026 | 121.61 | 18.8 |
| 11.8 | 0.35 | 0.50 | 1.24 | -0.02 | -0.08 | -0.06 | 2.21 | 2.05 | 3.99 | 0.04 | -0.02 | 0.02 | 1.330 | 1.035 | 123.74 | 18.3 |
| 11.9 | 0.54 | 0.66 | 0.66 | 0.00 | -0.03 | -0.04 | 2.09 | 2.08 | 3.73 | -0.01 | -0.03 | -0.01 | 1.288 | 1.021 | 123.17 | 17.6 |
| 12.0 | 0.68 | 0.72 | 0.73 | 0.03 | -0.02 | -0.04 | 2.12 | 2.13 | 3.35 | 0.02 | -0.04 | 0.00 | 1.292 | 0.980 | 119.18 | 16.6 |
| 12.1 | 0.73 | 0.72 | 0.76 | 0.00 | 0.02 | -0.04 | 2.17 | 2.14 | 3.53 | 0.04 | -0.04 | -0.01 | 1.315 | 0.994 | 121.93 | 16.9 |
| 12.2 | 0.73 | 0.74 | 0.25 | -0.01 | 0.04 | -0.05 | 2.22 | 2.12 | 3.71 | 0.00 | 0.02 | -0.02 | 1.288 | 1.043 | 128.93 | 18.1 |
| 12.3 | 0.67 | 0.77 | -0.34 | 0.03 | -0.03 | -0.04 | 2.21 | 2.12 | 3.09 | -0.01 | 0.05 | -0.06 | 1.197 | 1.033 | 128.81 | 18.7 |
| 12.4 | 0.67 | 0.78 | -0.09 | 0.06 | -0.06 | 0.00 | 2.15 | 2.11 | 2.40 | 0.04 | -0.01 | -0.06 | 1.166 | 0.951 | 119.50 | 17.0 |
| 12.5 | 0.68 | 0.80 | 0.27 | 0.00 | -0.05 | 0.01 | 2.15 | 2.11 | 2.29 | 0.07 | -0.04 | -0.05 | 1.192 | 0.915 | 115.93 | 15.6 |
| 12.6 | 0.65 | 0.79 | 0.42 | -0.03 | -0.01 | 0.04 | 2.08 | 2.11 | 2.25 | 0.04 | -0.07 | -0.05 | 1.195 | 0.899 | 114.76 | 15.1 |
| 12.7 | 0.74 | 0.80 | 0.57 | -0.04 | 0.03 | 0.04 | 2.02 | 2.08 | 2.27 | 0.03 | -0.04 | 0.00 | 1.212 | 0.876 | 112.70 | 14.4 |
| 12.8 | 0.79 | 0.85 | 0.60 | -0.03 | 0.02 | 0.01 | 2.09 | 2.09 | 2.33 | -0.02 | -0.02 | 0.00 | 1.234 | 0.880 | 114.16 | 14.4 |
| 12.9 | 0.73 | 0.84 | 0.64 | 0.01 | 0.02 | 0.01 | 2.13 | 2.17 | 2.35 | -0.02 | -0.02 | -0.03 | 1.239 | 0.894 | 116.93 | 14.7 |
| 13.0 | 0.70 | 0.77 | 0.63 | 0.01 | 0.02 | 0.06 | 2.10 | 2.19 | 2.43 | 0.00 | 0.00 | -0.02 | 1.234 | 0.908 | 119.70 | 15.1 |
| 13.1 | 0.67 | 0.70 | 0.53 | 0.02 | 0.00 | 0.05 | 2.13 | 2.18 | 2.46 | 0.00 | 0.01 | 0.04 | 1.221 | 0.925 | 122.88 | 15.6 |
| 13.5 | 0.54 | 0.49 | 0.19 | -0.05 | -0.02 | 0.00 | 1.85 | 1.92 | 2.37 | 0.02 | -0.03 | 0.03 | 1.117 | 0.917 | 125.49 | 16.0 |
| 14.0 | 0.70 | 0.61 | 0.31 | -0.03 | 0.03 | 0.01 | 1.59 | 1.70 | 1.71 | -0.01 | -0.02 | 0.00 | 1.071 | 0.779 | 110.59 | 12.6 |
| 14.5 | 0.82 | 0.76 | 0.44 | -0.01 | 0.03 | 0.00 | 1.67 | 1.67 | 1.59 | 0.01 | 0.03 | 0.00 | 1.106 | 0.744 | 109.29 | 11.5 |
| 15.0 | 0.85 | 0.79 | 0.52 | 0.01 | -0.01 | -0.02 | 1.65 | 1.65 | 1.61 | 0.00 | 0.03 | 0.03 | 1.121 | 0.732 | 111.21 | 11.0 |
| 15.5 | 0.80 | 0.70 | 0.51 | 0.02 | -0.04 | 0.01 | 1.79 | 1.84 | 1.45 | 0.02 | -0.01 | -0.05 | 1.116 | 0.760 | 119.33 | 11.8 |
| 16.0 | 0.46 | 0.49 | 0.54 | 0.02 | 0.01 | 0.03 | 1.66 | 1.65 | 1.43 | 0.00 | 0.00 | -0.01 | 1.038 | 0.762 | 123.55 | 12.3 |
| 16.5 | 0.48 | 0.46 | 0.52 | 0.02 | -0.01 | 0.04 | 1.52 | 1.45 | 1.36 | 0.00 | 0.02 | 0.06 | 1.003 | 0.719 | 120.27 | 11.4 |
| 17.0 | 0.46 | 0.52 | 0.54 | -0.03 | -0.01 | -0.02 | 1.34 | 1.42 | 1.30 | 0.02 | 0.01 | 0.04 | 0.988 | 0.685 | 118.03 | 10.6 |
| 17.5 | 0.55 | 0.52 | 0.58 | -0.03 | -0.01 | -0.04 | 1.19 | 1.27 | 1.14 | 0.00 | 0.00 | 0.03 | 0.968 | 0.620 | 109.89 | 9.0 |
| 18.0 | 0.64 | 0.59 | 0.69 | 0.00 | 0.01 | -0.05 | 1.14 | 1.14 | 1.18 | 0.00 | 0.00 | 0.02 | 0.990 | 0.582 | 106.24 | 7.9 |
| 18.5 | 0.82 | 0.77 | 0.74 | -0.04 | -0.01 | -0.03 | 1.17 | 1.23 | 1.20 | 0.01 | 0.02 | -0.02 | 1.051 | 0.572 | 107.19 | 7.3 |
| 19.0 | 0.77 | 0.73 | 0.74 | -0.04 | 0.01 | -0.02 | 1.26 | 1.26 | 1.30 | -0.01 | -0.01 | -0.03 | 1.054 | 0.606 | 116.63 | 8.1 |
| 19.5 | 0.78 | 0.71 | 0.66 | 0.01 | -0.02 | 0.01 | 1.29 | 1.24 | 1.29 | -0.02 | 0.01 | -0.03 | 1.044 | 0.610 | 120.56 | 8.2 |
| 20.0 | 0.78 | 0.79 | 0.65 | 0.03 | 0.00 | 0.02 | 1.29 | 1.27 | 1.22 | 0.00 | 0.01 | 0.00 | 1.050 | 0.601 | 121.75 | 8.0 |
| 20.5 | 0.89 | 0.92 | 0.66 | -0.01 | 0.01 | -0.01 | 1.45 | 1.42 | 1.28 | -0.02 | 0.00 | 0.03 | 1.103 | 0.627 | 130.35 | 8.5 |
| 21.0 | 0.67 | 0.61 | 0.61 | 0.01 | 0.00 | -0.04 | 1.76 | 1.65 | 1.35 | 0.01 | 0.01 | 0.00 | 1.080 | 0.735 | 156.52 | 11.2 |
| 21.5 | 0.13 | 0.24 | 0.43 | -0.02 | 0.04 | -0.03 | 1.63 | 1.59 | 1.29 | 0.02 | 0.01 | -0.04 | 0.947 | 0.793 | 172.85 | 14.3 |
| 22.0 | 0.19 | 0.22 | 0.62 | 0.01 | 0.00 | -0.01 | 1.38 | 1.44 | 1.22 | 0.02 | -0.03 | -0.03 | 0.931 | 0.725 | 161.68 | 12.7 |
| 22.5 | 0.21 | 0.19 | 0.51 | 0.01 | -0.01 | 0.03 | 1.20 | 1.23 | 1.46 | 0.02 | 0.02 | -0.01 | 0.905 | 0.717 | 163.46 | 12.9 |
| 23.0 | 0.10 | 0.13 | 0.44 | -0.04 | -0.01 | 0.00 | 1.23 | 1.25 | 1.22 | 0.01 | 0.02 | 0.00 | 0.859 | 0.720 | 167.73 | 13.7 |
| 23.5 | 0.12 | 0.08 | 0.35 | 0.03 | 0.00 | 0.02 | 1.13 | 1.22 | 1.60 | 0.01 | -0.01 | -0.02 | 0.870 | 0.756 | 180.11 | 14.8 |
| 24.0 | -0.14 | -0.12 | -0.02 | 0.00 | -0.01 | 0.02 | 0.98 | 0.95 | 1.41 | 0.02 | -0.02 | 0.01 | 0.715 | 0.777 | 189.07 | 19.8 |
| 24.5 | 0.12 | 0.12 | -0.03 | 0.00 | 0.05 | -0.04 | 0.81 | 0.84 | 1.22 | 0.00 | 0.01 | 0.04 | 0.719 | 0.667 | 165.62 | 15.3 |
| 25.0 | -0.04 | -0.07 | -0.41 | 0.01 | 0.01 | -0.01 | 1.03 | 1.01 | 1.07 | -0.02 | 0.03 | 0.00 | 0.663 | 0.782 | 198.11 | 21.5 |

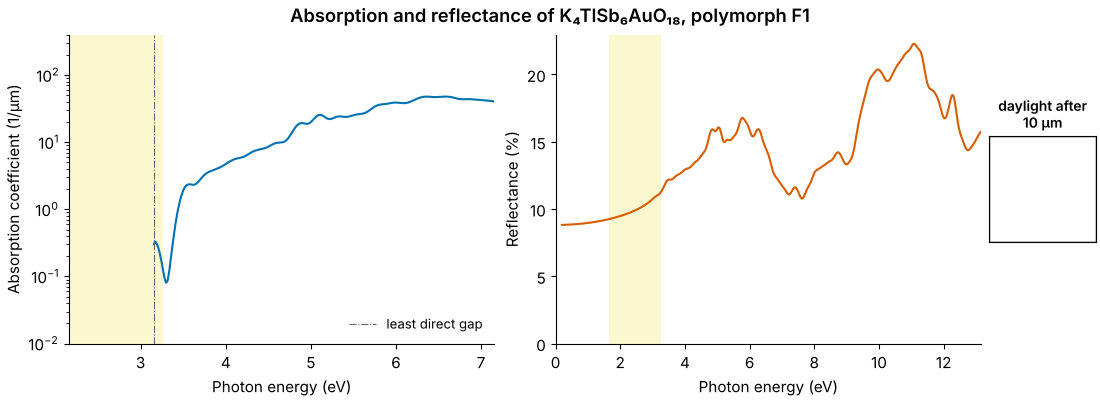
Ordering F1-14 (P1). The absorption coefficient of the mean permittivity (left), and the reflectance face on as a mean over polarisations, smoothed by 0.05 eV (middle), moved up by 0.70 eV to HSE06's gap. Yellow marks the visible range. The square is the colour of daylight after 10 µm of the crystal, with no loss to reflection.

Daylight that has passed 10 µm of the crystal has the CIELAB coordinates L* 100, a* 0, b* 0, which is colourless. With no shift it has L* 97, a* -19, b* 91, which is yellow. Daylight and the eye are the CIE's standards, D65 and the observer of 1931. Excitons, which are left out, absorb below the gap, and so could colour it.

These are the most prominent peaks of the mean ε₂ between bands below 13 eV, after smoothing by 0.1 eV. The shares are those of the transitions within 0.25 eV of each, by the shells on which they start and end.

| Energy (eV) | ε₂ | Largest shares |
| --- | --- | --- |
| 6.32 | 2.82 | O p → O p 30% and O p → Sb s 19% |
| 9.92 | 4.01 | O p → O p 19%, O p → Sb p 18% and O p → K d 10% |

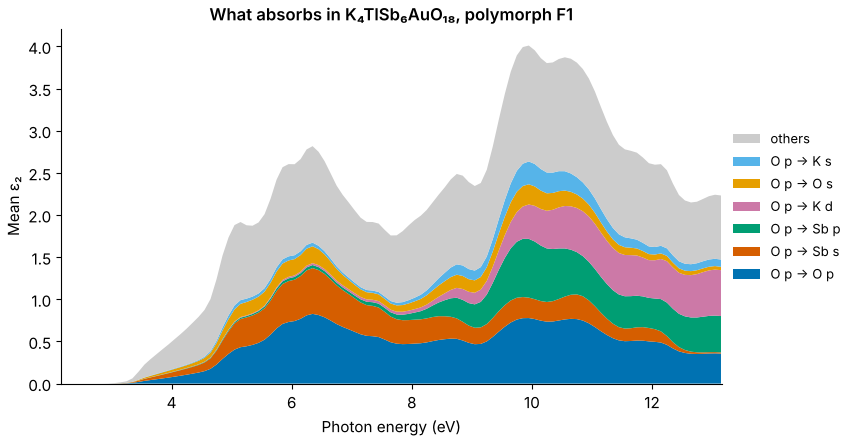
Ordering F1-14 (P1). The mean ε₂, moved up by 0.70 eV to HSE06's gap, smoothed by 0.1 eV and split by the shells on which its transitions start and end. The shares are those at the coarser mesh's points, by the states' weights in the atoms' spheres.

#### Energy loss and films

A fast electron loses energy in proportion to −Im(1/ε), which peaks at a plasmon, where ε₁ passes through zero. A peak at which ε₁ stays far from zero comes from transitions between bands, and the main plasmon can lie above the range shown. Local fields, which are left out, move such peaks, and transitions above 30 eV count here only by their static part. The curve is highest near the end of its range, and isn't reliable there, since local fields can damp such a rise strongly and the calculated bands are running out.

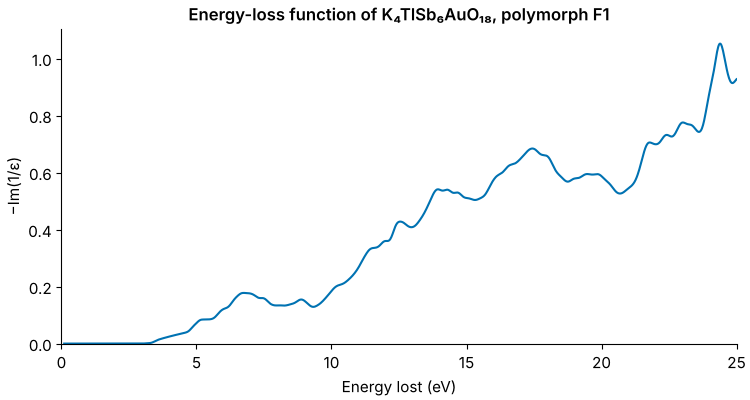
Ordering F1-14 (P1). The loss function of the mean permittivity, as fast electrons would see it at small angles, moved up by 0.70 eV to HSE06's gap, smoothed by 0.1 eV.

| Peak (eV) | −Im(1/ε) | ε₁ there | ε₂ there |
| --- | --- | --- | --- |
| 17.44 | 0.68 | 0.54 | 1.22 |
| 24.40 | 1.05 | 0.01 | 0.92 |

A free-standing film of thickness d passes the share |(1 − r²) e^(iδ) / (1 − r² e^(2iδ))|² of the light, with r = (√ε − 1)/(√ε + 1) and δ = 2π √ε d/λ. The table gives it in %, for the mean permittivity.

| Wavelength (nm) | 50 nm | 200 nm | 1000 nm |
| --- | --- | --- | --- |
| 193 | 8.0 | 0.0 | 0.0 |
| 248 | 30.4 | 1.4 | 0.0 |
| 355 | 58.8 | 48.7 | 12.6 |
| 405 | 64.6 | 99.2 | 84.2 |
| 486 | 69.3 | 68.5 | 97.3 |
| 589 | 74.9 | 77.7 | 69.0 |
| 656 | 78.0 | 91.5 | 80.9 |
| 1064 | 89.4 | 77.7 | 69.6 |
| 1550 | 94.5 | 70.1 | 72.5 |
| 2500 | 97.8 | 78.5 | 70.2 |

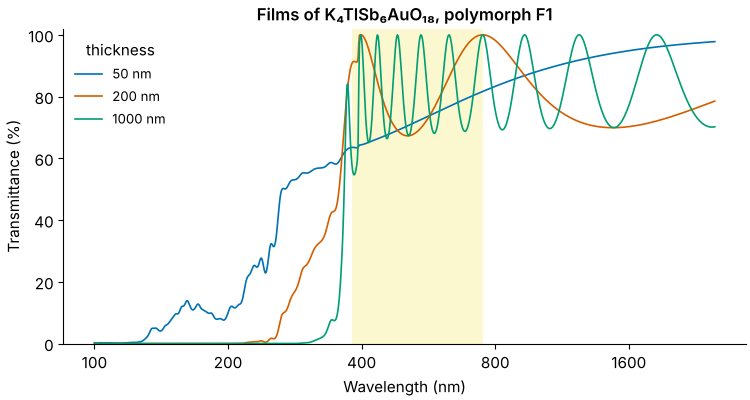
Ordering F1-14 (P1). The transmittance of free-standing films of fine grains, with their interference fringes, moved up by 0.70 eV to HSE06's gap. Yellow marks the visible range.

#### Refractive index

Under the gap the principal indices are the roots of the tensor's eigenvalues, and the birefringence is the greatest less the least. The lattice's part, which lowers the index in the infrared, is left out.

| Wavelength (nm) | Least | Middle | Greatest | Mean | Birefringence |
| --- | --- | --- | --- | --- | --- |
| 486 | 1.913 | 1.923 | 1.941 | 1.925 | 0.028 |
| 589 | 1.883 | 1.893 | 1.910 | 1.895 | 0.027 |
| 656 | 1.872 | 1.882 | 1.898 | 1.884 | 0.027 |
| 1064 | 1.847 | 1.857 | 1.872 | 1.859 | 0.025 |
| 1550 | 1.840 | 1.850 | 1.864 | 1.851 | 0.024 |
| 2500 | 1.836 | 1.846 | 1.859 | 1.847 | 0.024 |
| 5000 | 1.834 | 1.844 | 1.858 | 1.845 | 0.024 |

The Abbe number is (n₅₈₉ − 1)/(n₄₈₆ − n₆₅₆) = 0.8952/0.04116 = 22. Infrared phonons and excitons, which are missing, would both lower it.

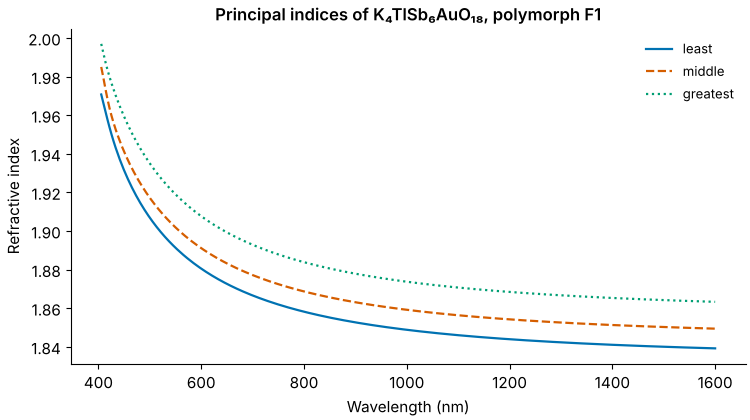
Ordering F1-14 (P1). The three principal refractive indices where the crystal doesn't absorb by direct transitions, moved up by 0.70 eV to HSE06's gap. The lattice's part is left out.

Up to 2.37 eV the mean permittivity fits Sellmeier's form n² = 2.2911 + 1.1112 λ²/(λ² − 0.05058), with λ in µm, and misses by 1.1e-04 as a root mean square. From it come the group index, n − λ dn/dλ, and the dispersion of the group velocity, λ³/(2πc²) d²n/dλ². The lattice's part, which turns the dispersion negative in the infrared, is left out.

| Wavelength (nm) | Index | Group index | Dispersion (fs²/mm) |
| --- | --- | --- | --- |
| 589 | 1.895 | 2.012 | 442 |
| 656 | 1.884 | 1.973 | 360 |
| 1064 | 1.859 | 1.888 | 175 |
| 1550 | 1.851 | 1.864 | 111 |
| 2500 | 1.847 | 1.852 | 66 |

#### Excitons

The gap is indirect, so this is the exciton between the two band edges, and not the one that light makes directly. The band structure's run gave the edges' curvatures along x, y and z, as inverse masses in units of the free electron's: 0.084, 0.031, 0.047 for holes and 1.774, 1.627, 0.052 for electrons. Their means are 0.054 and 1.151, so the reduced mass is μ = 1/(0.054 + 1.151) = 0.830. With the electronic permittivity ε = 3.40, the hydrogen model binds an exciton by 13.606 eV × μ/ε² = 975 meV, at a radius of 0.529 Å × ε/μ = 2.2 Å. That radius is under 8 Å, the least at which the model is trusted here, so the number only says that the exciton is tightly bound.

#### As a solar absorber

A film of thickness d with a mirror behind it absorbs the share 1 − exp(−2αd) of each energy in the standard spectrum AM1.5G (ASTM G173, 1000 W/m²), which gives its short-circuit current J. Its dark current is taken as the emission of a perfect absorber with its gap of 3.1116 eV, without spin–orbit coupling, at 300 K: J₀ = 2πq (kT)³ (x² + 2x + 2) exp(−x)/(h³c²) = 2.15e-46 mA/cm², with q the electron's charge and x the gap over kT. So a weak edge lowers the current, and isn't allowed to raise the open-circuit voltage, V = kT ln(J/J₀ + 1)/q. The efficiency is the greatest power on the diode's curve, J × V × the fill factor, over the sunlight's. All the sunlight above the gap would give 1.3 mA/cm² and 3.4%, which is Shockley and Queisser's limit. Defects, reflection and transport are left out.

| Thickness (nm) | J (mA/cm²) | Share of the light above the gap (%) | V (V) | Fill factor | Efficiency (%) |
| --- | --- | --- | --- | --- | --- |
| 50 | 0.14 | 11 | 2.667 | 0.946 | 0.3 |
| 100 | 0.24 | 19 | 2.682 | 0.946 | 0.6 |
| 200 | 0.40 | 30 | 2.695 | 0.946 | 1.0 |
| 500 | 0.62 | 48 | 2.706 | 0.946 | 1.6 |
| 1000 | 0.77 | 59 | 2.712 | 0.947 | 2.0 |
| 2000 | 0.90 | 69 | 2.716 | 0.947 | 2.3 |
| 5000 | 1.07 | 82 | 2.720 | 0.947 | 2.8 |

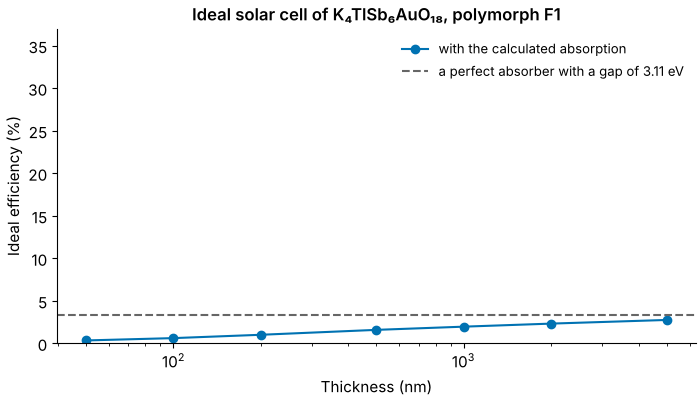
Ordering F1-14 (P1). An ideal solar cell's efficiency against the film's thickness, with two passes of the light and a perfect absorber's dark current.

#### Error bars

Each value was found again from the coarser mesh's spectrum, and with the gap raised by its own error bar. Its error bar is the root of the sum of the two changes' squares. That covers the sampling of the Brillouin zone alone. The last column has each value with r²SCAN+rVV10's own gap, and so shows how much it hangs on the functional. Neither covers excitons, local fields or the lattice's motion.

|  | Finer mesh | Coarser mesh | Gap raised by its error bar | ± | With no shift |
| --- | --- | --- | --- | --- | --- |
| Mean electronic permittivity after the shift | 3.402 | 3.401 | 3.390 | 0.013 | 3.610 |
| Least principal permittivity | 3.361 | 3.337 | 3.349 | 0.027 | 3.563 |
| Greatest principal permittivity | 3.448 | 3.460 | 3.435 | 0.018 | 3.663 |
| Mean index at 589 nm | 1.8952 | 1.8939 | 1.8906 | 0.0048 | 1.9785 |
| Birefringence at 589 nm without local fields | 0.0273 | 0.0420 | 0.0271 | 0.0147 | 0.0288 |
| Abbe number | 21.8 | 22.5 | 22.3 | 0.9 | – |
| Energy at which absorption first reaches 1 per µm (eV) | 3.440 | 3.551 | 3.486 | 0.120 | 2.759 |
| Absorption 0.5 eV above the least direct gap (1/µm) | 2.43 | 1.91 | 2.47 | 0.52 | 1.94 |
| Absorption 1 eV above the least direct gap (1/µm) | 5.82 | 2.88 | 5.89 | 2.94 | 4.80 |
| Ideal solar efficiency of a 500 nm film (%) | 1.59 | 1.13 | 1.39 | 0.50 | 7.21 |
| Ideal solar efficiency of a 2 µm film (%) | 2.33 | 1.93 | 2.06 | 0.48 | 9.99 |
| Solar limit of a perfect absorber with the same gap (%) | 3.37 | 3.37 | 3.09 | 0.28 | 14.25 |
| Reflectance at 589 nm (%) | 9.56 | 9.54 | 9.49 | 0.07 | 10.79 |

The error bar of HSE06's gaps is the 0.0470 eV between its two meshes, and covers the mesh alone.

### Ordering F1-3 (P1)

#### Set-up

The cell has 60 atoms, and these vectors in Å, which fix the axes x, y and z and all fractional coordinates: a₁ = (9.2831, 0.0001, -0.0036); a₂ = (4.6405, 8.0780, 0.0024); a₃ = (2.8282, 0.1364, 12.3982). The ground state is that of r²SCAN+rVV10 in VASP, at 600 eV on a 2×2×2 mesh, with 536 valence electrons.

```
       N       E                     dE             d eps       ncg     rms          rms(c)
DAV:   1    -0.882118002953E+03   -0.88212E+03   -0.41836E+01 10160   0.727E+01    0.152E+01
DAV:   2    -0.877857773505E+03    0.42602E+01   -0.12945E+01  9800   0.608E+01    0.478E+00
DAV:   3    -0.878030046506E+03   -0.17227E+00   -0.57388E+00 10368   0.151E+01    0.415E+00
DAV:   4    -0.878062383270E+03   -0.32337E-01   -0.73931E-01 10184   0.102E+01    0.332E+00
DAV:   5    -0.878070715094E+03   -0.83318E-02   -0.83056E-02 10368   0.191E+00    0.289E+00
DAV:   6    -0.878073435991E+03   -0.27209E-02   -0.66513E-02 10160   0.367E+00    0.838E-01
DAV:   7    -0.878070858119E+03    0.25779E-02   -0.23642E-02 10256   0.206E+00    0.315E-01
DAV:   8    -0.878071307634E+03   -0.44951E-03   -0.54663E-03 10344   0.482E-01    0.247E-01
DAV:   9    -0.878071418023E+03   -0.11039E-03   -0.90171E-04  8712   0.251E-01    0.157E-01
DAV:  10    -0.878071509046E+03   -0.91023E-04   -0.31292E-04  6688   0.246E-01    0.684E-02
DAV:  11    -0.878071458323E+03    0.50723E-04   -0.20711E-04  6408   0.200E-01    0.416E-02
DAV:  12    -0.878071455562E+03    0.27612E-05   -0.99221E-05  5064   0.104E-01
   1 F= -.87807146E+03 E0= -.87807146E+03  d E =-.155889E-31
```

Its density was then held while many empty bands were found on other meshes. ε₂ is the sum of the squared dipoles of all the vertical transitions at each energy, broadened by Gaussians of 0.1 eV, since tetrahedra need too much memory in so large a cell. This treats electrons and holes as independent, so it has no excitons, no local fields and no transitions that need a phonon. These are the optical run's main settings.

```
ENCUT = 600
NBANDS = 530
ISMEAR = 0
SIGMA = 0.1
METAGGA = R2SCAN
LUSE_VDW = True
BPARAM = 11.95
CPARAM = 0.0093
ICHARG = 11
LOPTICS = True
OMEGAMAX = 120
NEDOS = 12001
CSHIFT = 1e-06
```

#### Convergence

On the 2×2×1 mesh VASP's real part begins with the static tensor:

```
  frequency dependent      REAL DIELECTRIC FUNCTION (independent particle, no local field effects) density-density
     E(ev)        X           Y           Z
    0.000000    3.657394    3.628151    3.526610
```

On the 3×3×2 mesh VASP's real part begins with the static tensor:

```
  frequency dependent      REAL DIELECTRIC FUNCTION (independent particle, no local field effects) density-density
     E(ev)        X           Y           Z
    0.000000    3.641731    3.617944    3.551330
```

| Mesh | Distinct points | Bands | Complete to (eV) | Least direct gap (eV) | ε₁(0) along x | Along y | Along z | Mean |
| --- | --- | --- | --- | --- | --- | --- | --- | --- |
| 2×2×1 | 4 | 544 | 24.37 | 2.479 | 3.657 | 3.628 | 3.526 | 3.604 |
| 3×3×2 | 10 | 544 | 24.33 | 2.479 | 3.641 | 3.618 | 3.551 | 3.603 |

A run is complete up to its top band's lowest level, measured from the valence top. VASP rounds the number of bands up to suit its processors, so two meshes can have unlike numbers. The finer mesh is the one used from here on. As a check, the static limit was also summed directly from the dipoles at the mesh's points, as ε = 1 + (8π e²/V) Σ w r²/ΔE, where r² is the squared dipole as a mean over x, y and z, with e² = 14.400 eV Å, V = 929.80 Å³ and w each point's weight with its spins. That gives 3.603, against 3.604 from VASP. Up to 22 eV, where both runs are complete, this sum is 3.451 on the coarser mesh and 3.451 on the finer. The table shows how this sum and the oscillator strengths build up with the transitions' energy.

| Up to (eV) | ε₁(0) so far | Electrons' worth of strength |
| --- | --- | --- |
| 3 | 1.013 | 0.07 |
| 4 | 1.119 | 0.99 |
| 5 | 1.382 | 4.62 |
| 6 | 1.677 | 10.65 |
| 7 | 1.879 | 16.34 |
| 8 | 2.055 | 23.05 |
| 9 | 2.265 | 33.37 |
| 10 | 2.527 | 49.26 |
| 12 | 2.858 | 75.77 |
| 14 | 3.046 | 96.92 |
| 16 | 3.183 | 117.59 |
| 18 | 3.277 | 135.75 |
| 20 | 3.364 | 156.98 |
| 22 | 3.451 | 182.81 |
| 24 | 3.516 | 205.94 |
| 26 | 3.556 | 222.34 |
| 28 | 3.568 | 228.33 |
| 30 | 3.575 | 232.48 |
| all | 3.603 | 265.87 |

A complete set of bands would give about the cell's 536 electrons, so 270 are missing, all in transitions above 24.33 eV. One electron's strength at the energy ΔE adds (4π e² ħ²/mV)/ΔE² = 1.48 eV²/ΔE² to the static permittivity. So the permittivity here is too low, by at most 270 × 1.48/24.33² = 0.68, and by less as far as those transitions lie higher.

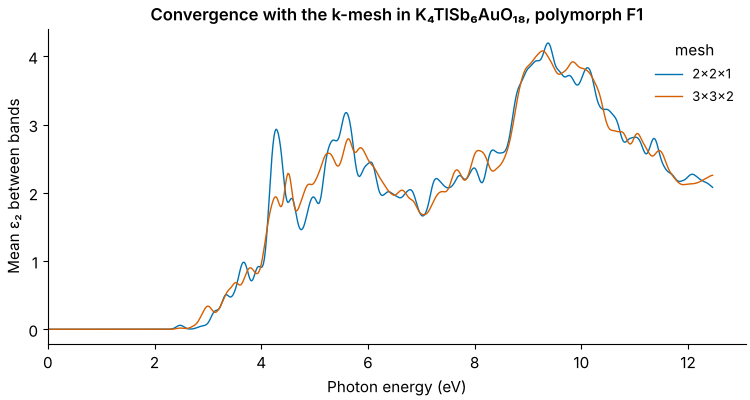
Ordering F1-3 (P1). The mean ε₂ of transitions between bands on each k-mesh, as calculated, with no shift and no further smoothing.

#### The gap

The band edges were sought on the finer mesh and in a further run at the held density, at Γ and at the band edges' own points. These are VASP's levels in eV round the gap, where the edges and the least direct gap lie.

```
 k-point     2 :       0.3333    0.3333    0.0000
  band No.  band energies     occupation
    267       2.6816      2.00000
    268       3.1417      2.00000
    269       5.8519      0.00000
    270       6.2189      0.00000
 k-point     1 :       0.0000    0.0000    0.0000
  band No.  band energies     occupation
    267       2.5993      2.00000
    268       2.9760      2.00000
    269       5.4554      0.00000
    270       5.7848      0.00000
```

So r²SCAN+rVV10 has the valence top at (0.333, 0.333, 0) and the conduction bottom at Γ, and its gap is 5.4554 − 3.1417 = 2.314 eV. The least direct gap is 2.479 eV, at Γ.

A semilocal functional tends to make gaps too narrow, so the levels were calculated again in the hybrid HSE06. A gap needs fewer k-points than a spectrum does. It was run at 500 eV on a 2×2×1 mesh, with the band edges' own points added at no weight where the mesh lacks them. r²SCAN was run first with the same settings and no rVV10, to give the starting orbitals and a gap to compare with.

```
 k-point     4 :       0.5000    0.5000    0.0000
  band No.  band energies     occupation
    267       2.7184      2.00000
    268       3.2145      2.00000
    269       6.1664      0.00000
    270       6.4086      0.00000
 k-point     1 :       0.0000    0.0000    0.0000
  band No.  band energies     occupation
    267       2.6214      2.00000
    268       2.9929      2.00000
    269       5.5043      0.00000
    270       5.8257      0.00000
```

Its gap is 5.5043 − 3.2145 = 2.290 eV, and its least direct gap among these few points 2.511 eV. The hybrid then took these settings and cycles.

```
ENCUT = 500
NBANDS = 288
GGA = PE
LHFCALC = True
HFSCREEN = 0.20787
PRECFOCK = Fast
```

```
       N       E                     dE             d eps       ncg     rms          rms(c)
DAV:   1    -0.435508943847E+03   -0.43551E+03   -0.82205E+00  5008   0.184E+01    0.707E+00
DAV:   2    -0.435638943204E+03   -0.13000E+00   -0.10184E+00  5760   0.705E+00    0.543E+00
DAV:   3    -0.435649585274E+03   -0.10642E-01   -0.16186E-01  5088   0.274E+00    0.438E+00
DAV:   4    -0.435651969874E+03   -0.23846E-02   -0.59101E-02  4368   0.168E+00    0.334E+00
DAV:   5    -0.435653556988E+03   -0.15871E-02   -0.23408E-02  3776   0.110E+00    0.255E+00
DAV:   6    -0.435653760727E+03   -0.20374E-03   -0.75543E-03  2880   0.815E-01    0.193E+00
DAV:   7    -0.435653471203E+03    0.28952E-03   -0.16605E-03  1920   0.645E-01
   1 F= -.43565347E+03 E0= -.43565347E+03  d E =-.386171E-21
```

These are its levels at every point that was run.

```
 k-point     1 :       0.0000    0.0000    0.0000
  band No.  band energies     occupation
    267       2.0915      2.00000
    268       2.5850      2.00000
    269       5.7673      0.00000
    270       6.0818      0.00000
 k-point     2 :       0.5000    0.0000    0.0000
  band No.  band energies     occupation
    267       2.4310      2.00000
    268       2.6506      2.00000
    269       6.3506      0.00000
    270       6.6859      0.00000
 k-point     3 :       0.0000    0.5000    0.0000
  band No.  band energies     occupation
    267       2.2860      2.00000
    268       2.5681      2.00000
    269       6.3977      0.00000
    270       6.9358      0.00000
 k-point     4 :       0.5000    0.5000    0.0000
  band No.  band energies     occupation
    267       2.2161      2.00000
    268       2.8383      2.00000
    269       6.5000      0.00000
    270       6.7145      0.00000
 k-point     5 :       0.3333    0.3333    0.0000
  band No.  band energies     occupation
    267       2.1949      2.00000
    268       2.7750      2.00000
    269       6.1897      0.00000
    270       6.5427      0.00000
```

The valence top lies at (0.5, 0.5, 0) and the conduction bottom at Γ, so the gap is 5.7673 − 2.8383 = 2.929 eV. Among these points the least direct gap is 3.182 eV, at Γ. At the same settings the hybrid thus changes the gap by +0.639 eV. Those settings, with no rVV10, a lower cutoff and fewer points, take the gap from r²SCAN+rVV10's 2.314 to 2.290 eV, which no error bar here covers. Against the gap of the spectrum's own bands, HSE06's lies 2.9290 − 2.3137 = 0.6153 eV higher. Moving all their empty levels up by that puts their least direct gap at 2.479 + 0.615 = 3.09 eV.

For an error bar both were run again on a 1×1×1 mesh. First r²SCAN, then HSE06:

```
 k-point     2 :       0.3333    0.3333    0.0000
  band No.  band energies     occupation
    267       2.6880      2.00000
    268       3.1415      2.00000
    269       5.9037      0.00000
    270       6.2669      0.00000
 k-point     1 :       0.0000    0.0000    0.0000
  band No.  band energies     occupation
    267       2.6110      2.00000
    268       2.9795      2.00000
    269       5.5110      0.00000
    270       5.8372      0.00000
```

```
 k-point     2 :       0.3333    0.3333    0.0000
  band No.  band energies     occupation
    267       2.1879      2.00000
    268       2.7691      2.00000
    269       6.2012      0.00000
    270       6.5589      0.00000
 k-point     1 :       0.0000    0.0000    0.0000
  band No.  band energies     occupation
    267       2.0687      2.00000
    268       2.5542      2.00000
    269       5.7985      0.00000
    270       6.1173      0.00000
```

Here the gaps are 5.5110 − 3.1415 = 2.369 eV and 5.7985 − 2.7691 = 3.029 eV, so the hybrid's change is +0.660 eV. HSE06's gaps on the two meshes differ by |2.9290 − 3.0294| = 0.1004 eV.

Heavy atoms' orbitals make up part of the band edges, so r²SCAN was also run with spinors and spin–orbit coupling, self-consistently on a 2×2×1 mesh with the band edges' own points added. Without the coupling it gave edges that are already printed above. These are the edges with it, where each level holds one electron.

```
 k-point     4 :       0.5000    0.5000    0.0000
  band No.  band energies     occupation
    533       2.7717      1.00000
    534       2.7717      1.00000
    535       3.2865      1.00000
    536       3.2865      1.00000
    537       6.1627      0.00000
    538       6.1627      0.00000
    539       6.3971      0.00000
    540       6.3971      0.00000
 k-point     1 :       0.0000    0.0000    0.0000
  band No.  band energies     occupation
    533       2.7341      1.00000
    534       2.7341      1.00000
    535       3.0453      1.00000
    536       3.0453      1.00000
    537       5.5032      0.00000
    538       5.5032      0.00000
    539       5.8152      0.00000
    540       5.8152      0.00000
```

The gap goes from 5.5043 − 3.2145 = 2.290 eV to 5.5032 − 3.2865 = 2.217 eV, a change of -0.073 eV. Added to HSE06's gap, that gives 2.86 eV. The spectrum below leaves the coupling out.

#### Which transitions are allowed

A transition's oscillator strength along an axis is f = ΔE |r|² / (ħ²/2m), with r the dipole between its two states, read from VASP's file WAVEDER. It is added up over degenerate levels, for one spin. ħ²/2m is 3.810 eV Å². Here and below, physical constants are CODATA's. V1 is the highest filled band and C1 the lowest empty one. Here a transition counts as allowed if f reaches 0.05 along some axis, as forbidden if it stays under 0.001, and as weak in between. These are the lowest at the points of the further run, among those from at most the 11 highest filled bands to at most the 7 lowest empty ones, with r²SCAN+rVV10's own energies.

At Γ:

| ΔE (eV) | From | To | r² along x, y, z (Å²) | f along x | f along y | f along z | Kind |
| --- | --- | --- | --- | --- | --- | --- | --- |
| 2.479 | V1 (O p 39%, Tl s 35% and Au d 15%) | C1 (O p 31%, Sb s 26% and O s 16%) | 0.0311, 0.0272, 0.0431 | 0.0202 | 0.0177 | 0.0280 | weak |
| 2.809 | V1 (O p 39%, Tl s 35% and Au d 15%) | C2 (O p 38%, Sb s 35% and O s 17%) | 0.0051, 0.0017, 0.0066 | 0.0037 | 0.0013 | 0.0049 | weak |
| 2.856 | V2 (Au d 40%, O p 35% and Tl s 11%) | C1 (O p 31%, Sb s 26% and O s 16%) | 0.0095, 0.0141, 0.0029 | 0.0071 | 0.0106 | 0.0022 | weak |
| 3.001 | V3 (O p 50%, Tl s 24% and Au d 13%) | C1 (O p 31%, Sb s 26% and O s 16%) | 0.0012, 0.0023, 0.0006 | 0.0009 | 0.0018 | 0.0005 | weak |
| 3.061 | V4 (Au d 55% and O p 40%) | C1 (O p 31%, Sb s 26% and O s 16%) | 0.0001, 0.0001, 0.0000 | 0.0000 | 0.0001 | 0.0000 | forbidden |
| 3.185 | V2 (Au d 40%, O p 35% and Tl s 11%) | C2 (O p 38%, Sb s 35% and O s 17%) | 0.0066, 0.0008, 0.0736 | 0.0055 | 0.0007 | 0.0616 | allowed |
| 3.285 | V5 (Au d 53% and O p 43%) | C1 (O p 31%, Sb s 26% and O s 16%) | 0.0010, 0.0000, 0.0031 | 0.0009 | 0.0000 | 0.0027 | weak |
| 3.330 | V3 (O p 50%, Tl s 24% and Au d 13%) | C2 (O p 38%, Sb s 35% and O s 17%) | 0.0169, 0.0071, 0.3662 | 0.0147 | 0.0062 | 0.3201 | allowed |
| 3.390 | V4 (Au d 55% and O p 40%) | C2 (O p 38%, Sb s 35% and O s 17%) | 0.0632, 0.0000, 0.0361 | 0.0562 | 0.0000 | 0.0322 | allowed |
| 3.396 | V6 (Au d 55% and O p 40%) | C1 (O p 31%, Sb s 26% and O s 16%) | 0.0007, 0.0001, 0.0015 | 0.0006 | 0.0001 | 0.0013 | weak |
| 3.543 | V7 (O p 60% and Au d 30%) | C1 (O p 31%, Sb s 26% and O s 16%) | 0.0003, 0.0000, 0.0003 | 0.0003 | 0.0000 | 0.0003 | forbidden |
| 3.578 | V8 (O p 51% and Au d 43%) | C1 (O p 31%, Sb s 26% and O s 16%) | 0.0000, 0.0001, 0.0002 | 0.0000 | 0.0001 | 0.0002 | forbidden |

At (0.333, 0.333, 0):

| ΔE (eV) | From | To | r² along x, y, z (Å²) | f along x | f along y | f along z | Kind |
| --- | --- | --- | --- | --- | --- | --- | --- |
| 2.710 | V1 (Tl s 33%, O p 29% and Au d 27%) | C1 (O p 35%, Sb s 26% and O s 14%) | 0.0041, 0.0072, 0.0418 | 0.0029 | 0.0051 | 0.0297 | weak |
| 3.077 | V1 (Tl s 33%, O p 29% and Au d 27%) | C2 (O p 42%, Sb s 33% and O s 14%) | 0.0191, 0.0107, 0.0457 | 0.0154 | 0.0086 | 0.0369 | weak |
| 3.170 | V2 (O p 47%, Tl s 24% and Au d 18%) | C1 (O p 35%, Sb s 26% and O s 14%) | 0.0894, 0.0166, 0.0161 | 0.0744 | 0.0138 | 0.0134 | allowed |
| 3.420 | V3 (O p 53%, Au d 18% and Tl s 15%) | C1 (O p 35%, Sb s 26% and O s 14%) | 0.1039, 0.0233, 0.0255 | 0.0933 | 0.0209 | 0.0229 | allowed |
| 3.477 | V4 (Au d 57% and O p 40%) | C1 (O p 35%, Sb s 26% and O s 14%) | 0.0002, 0.0003, 0.0009 | 0.0002 | 0.0003 | 0.0008 | forbidden |
| 3.521 | V1 (Tl s 33%, O p 29% and Au d 27%) | C3 (O p 39%, Sb s 25% and O s 12%) | 0.0997, 0.0418, 0.0023 | 0.0921 | 0.0386 | 0.0021 | allowed |
| 3.537 | V2 (O p 47%, Tl s 24% and Au d 18%) | C2 (O p 42%, Sb s 33% and O s 14%) | 0.0019, 0.0070, 0.1774 | 0.0018 | 0.0065 | 0.1647 | allowed |
| 3.652 | V5 (Au d 51% and O p 46%) | C1 (O p 35%, Sb s 26% and O s 14%) | 0.0021, 0.0049, 0.0042 | 0.0021 | 0.0047 | 0.0040 | weak |
| 3.775 | V1 (Tl s 33%, O p 29% and Au d 27%) | C4 (O p 41%, Sb s 26% and O s 10%) | 0.1528, 0.2033, 0.0325 | 0.1514 | 0.2014 | 0.0322 | allowed |
| 3.787 | V3 (O p 53%, Au d 18% and Tl s 15%) | C2 (O p 42%, Sb s 33% and O s 14%) | 0.0090, 0.0020, 0.1628 | 0.0090 | 0.0020 | 0.1618 | allowed |
| 3.795 | V6 (Au d 54% and O p 41%) | C1 (O p 35%, Sb s 26% and O s 14%) | 0.0002, 0.0020, 0.0002 | 0.0002 | 0.0020 | 0.0002 | weak |
| 3.844 | V4 (Au d 57% and O p 40%) | C2 (O p 42%, Sb s 33% and O s 14%) | 0.0202, 0.0027, 0.0043 | 0.0204 | 0.0027 | 0.0043 | weak |

The lowest transition, at Γ, goes from O p 39%, Tl s 35% and Au d 15% to O p 31%, Sb s 26% and O s 16%. It is weak, with f = 0.028 along z. The lowest allowed one at the points listed lies 0.691 eV higher, at (0.333, 0.333, 0).

#### The spectrum

These are rows of VASP's imaginary part, every 0.1 eV and then every 0.5, on the 3×3×2 mesh, from just under the gap, before any shift.

```
  frequency dependent IMAGINARY DIELECTRIC FUNCTION (independent particle, no local field effects) density-density
     E(ev)      X         Y         Z
    2.200000    0.000005    0.000004    0.000008
    2.300000    0.000504    0.000425    0.000859
    2.400000    0.006886    0.005681    0.012918
    2.500000    0.013090    0.010528    0.028062
    2.600000    0.006836    0.008340    0.019830
    2.700000    0.019134    0.038950    0.056171
    2.800000    0.034224    0.096406    0.162589
    2.900000    0.096279    0.185231    0.392513
    3.000000    0.207818    0.302436    0.494508
    3.100000    0.216924    0.279873    0.322887
    3.200000    0.169339    0.204846    0.490738
    3.300000    0.206151    0.408175    0.780019
    3.400000    0.399873    0.664634    0.691428
    3.500000    0.529015    0.671586    0.834328
    3.600000    0.589023    0.437288    0.927158
    3.700000    0.863289    0.759513    0.749426
    3.800000    0.754680    1.288071    0.675784
    3.900000    0.711292    1.184331    0.504253
    4.000000    0.925665    1.306038    0.634915
    4.100000    1.686099    1.942756    0.652993
    4.200000    2.573356    2.339566    0.603441
    4.300000    2.734935    2.071469    0.875443
    4.400000    2.751539    1.858133    0.890076
    4.500000    3.694023    2.274008    0.896396
    4.600000    2.667268    2.091557    0.938305
    4.700000    2.382268    2.031079    0.903554
    4.800000    2.756736    2.261618    0.954489
    4.900000    3.100877    2.184612    1.087653
    5.000000    2.787270    2.351859    1.358439
    5.100000    2.740358    2.575295    1.694118
    5.200000    3.067843    2.493626    2.091094
    5.300000    2.766795    2.382703    2.527766
    5.400000    2.335275    2.222358    2.680603
    5.500000    2.207885    2.304107    2.934799
    5.600000    2.716328    2.382859    3.189335
    5.700000    2.549081    2.220187    3.290364
    5.800000    2.240522    2.324194    3.289283
    5.900000    2.257413    2.277083    3.374676
    6.000000    2.098407    2.065610    3.274750
    6.100000    1.860278    2.031006    3.250391
    6.200000    1.743886    1.796465    3.239146
    6.300000    1.742107    1.624583    3.017626
    6.400000    1.502257    1.602335    2.949668
    6.500000    1.379888    1.670142    2.860889
    6.600000    1.451509    1.792747    2.812163
    6.700000    1.410281    1.861909    2.741573
    6.800000    1.287390    1.769092    2.659934
    6.900000    1.299271    1.582384    2.547858
    7.000000    1.316114    1.396169    2.391971
    7.100000    1.332030    1.399920    2.337071
    7.200000    1.493252    1.592834    2.352619
    7.300000    1.592825    1.797065    2.540360
    7.400000    1.659927    1.965906    2.440379
    7.500000    1.862134    2.129254    2.165564
    7.600000    2.200601    2.444311    2.137001
    7.700000    2.267359    2.609324    2.077540
    7.800000    2.245798    2.546209    1.773659
    7.900000    2.487936    2.678939    1.752119
    8.000000    2.914120    2.799963    1.979376
    8.100000    3.065346    2.782206    1.997633
    8.200000    2.814093    2.745465    2.042247
    8.300000    2.491576    2.499023    2.020742
    8.400000    2.538600    2.519943    1.989441
    8.500000    2.568849    2.773814    1.947476
    8.600000    2.665285    3.043899    2.070731
    8.700000    3.066918    3.275164    2.398094
    8.800000    3.691122    3.672198    2.731824
    8.900000    3.972503    3.950419    3.208332
    9.000000    4.094759    4.005647    3.498109
    9.100000    4.127143    4.050354    3.656535
    9.200000    4.142620    4.216365    3.770164
    9.300000    4.334266    4.117114    3.770303
    9.400000    4.178232    4.025506    3.673642
    9.500000    3.957394    4.029866    3.449425
    9.600000    4.033123    4.051456    3.149551
    9.700000    4.092017    4.142824    3.112852
    9.800000    4.246705    4.397834    3.034051
    9.900000    4.268625    4.468635    2.936430
   10.000000    4.233103    4.337455    2.891467
   10.100000    4.317938    4.193021    2.870534
   10.200000    4.184274    4.101560    2.812365
   10.300000    3.891152    3.940340    2.767655
   10.400000    3.538173    3.543819    2.718864
   10.500000    3.063825    3.143084    2.725052
   10.600000    2.883175    2.908338    2.936974
   10.700000    2.689734    2.635757    3.341763
   10.800000    2.548540    2.491737    3.563538
   10.900000    2.480712    2.341704    3.352539
   11.000000    2.446724    2.263607    3.769556
   11.100000    2.316589    2.226840    3.918439
   11.200000    2.163037    2.146408    3.715703
   11.300000    2.114571    2.063992    3.450455
   11.400000    2.193414    2.016247    3.542371
   11.500000    2.190917    2.092544    3.543603
   11.600000    2.116316    2.172669    2.962654
   11.700000    2.079697    2.141614    2.549592
   11.800000    2.044735    2.091170    2.354736
   11.900000    2.081509    2.041901    2.237414
   12.000000    2.103182    2.053361    2.232350
   12.100000    2.073565    2.050044    2.283101
   12.200000    2.057619    2.060526    2.331121
   12.300000    2.046860    2.123478    2.414650
   12.400000    2.061640    2.172708    2.495748
   12.500000    2.074528    2.164260    2.507592
   13.000000    1.705498    1.790076    2.007068
   13.500000    1.640197    1.688399    1.747943
   14.000000    1.654675    1.640678    1.553184
   14.500000    1.686455    1.653749    1.517994
   15.000000    1.888160    1.829521    1.442143
   15.500000    1.601206    1.564717    1.441998
   16.000000    1.461611    1.450635    1.316961
   16.500000    1.340061    1.344501    1.252038
   17.000000    1.233516    1.186697    1.209360
   17.500000    1.148265    1.138775    1.210879
   18.000000    1.218871    1.244462    1.167173
   18.500000    1.242756    1.278621    1.319093
   19.000000    1.286241    1.276599    1.236455
   19.500000    1.294618    1.353170    1.253311
   20.000000    1.673716    1.704701    1.262183
   20.500000    1.776959    1.784200    1.383032
   21.000000    1.381757    1.387244    1.121636
   21.500000    1.344966    1.328049    1.347282
   22.000000    1.202778    1.162801    1.363185
   22.500000    1.228915    1.185596    1.304889
   23.000000    1.285119    1.217057    1.457124
   23.500000    0.905048    0.867140    1.408667
   24.000000    0.987456    0.992167    1.331484
```

Every transition under 30 eV was moved up by the 0.615 eV that brings the gap to HSE06's, with its dipole kept, and ε₁ was found again. That takes the mean static permittivity from 3.60 to 3.42, with principal values from 3.37 to 3.46.

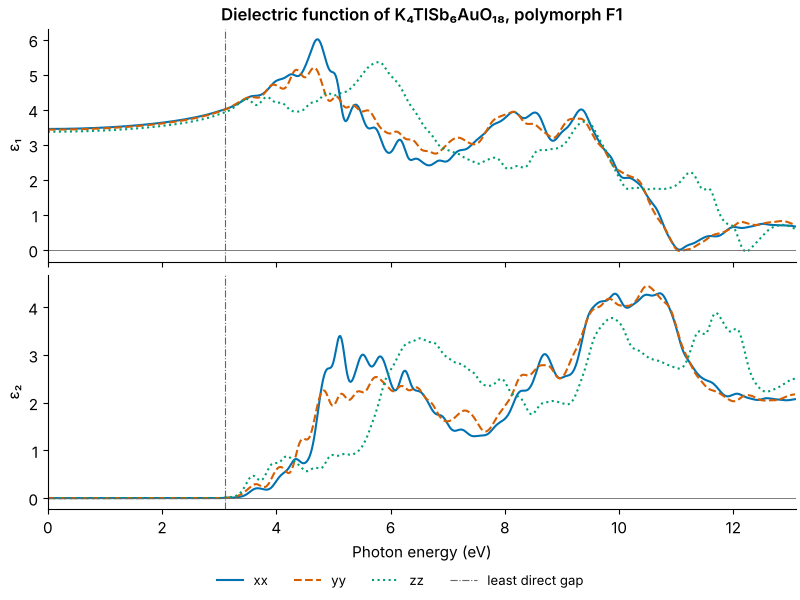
Ordering F1-3 (P1). The real (top) and imaginary (bottom) diagonal parts of the dielectric tensor from independent transitions in r²SCAN+rVV10, moved up by 0.62 eV to HSE06's gap, smoothed by 0.05 eV.

The table gives the tensor that results, in the axes above, each value as a mean over 0.02 eV. The complex index is n + ik = √ε, the absorption coefficient is α = 4πk/λ, and the reflectance face on is |(√ε − 1)/(√ε + 1)|². In the table n, k and α are those of the mean of the tensor's diagonal, and R is the mean over its three principal polarisations.

| Energy (eV) | ε₁ xx | ε₁ yy | ε₁ zz | ε₁ xy | ε₁ xz | ε₁ yz | ε₂ xx | ε₂ yy | ε₂ zz | ε₂ xy | ε₂ xz | ε₂ yz | n | k | α (1/µm) | R (%) |
| --- | --- | --- | --- | --- | --- | --- | --- | --- | --- | --- | --- | --- | --- | --- | --- | --- |
| 0.0 | 3.45 | 3.43 | 3.37 | 0.01 | 0.01 | 0.00 | 0.00 | 0.00 | 0.00 | 0.00 | 0.00 | 0.00 | 1.849 | 0.000 | 0.00 | 8.9 |
| 0.5 | 3.46 | 3.44 | 3.38 | 0.01 | 0.01 | 0.00 | 0.00 | 0.00 | 0.00 | 0.00 | 0.00 | 0.00 | 1.852 | 0.000 | 0.00 | 8.9 |
| 1.0 | 3.49 | 3.47 | 3.41 | 0.01 | 0.01 | 0.00 | 0.00 | 0.00 | 0.00 | 0.00 | 0.00 | 0.00 | 1.860 | 0.000 | 0.00 | 9.0 |
| 1.5 | 3.55 | 3.53 | 3.46 | 0.01 | 0.01 | 0.00 | 0.00 | 0.00 | 0.00 | 0.00 | 0.00 | 0.00 | 1.874 | 0.000 | 0.00 | 9.2 |
| 2.0 | 3.63 | 3.61 | 3.54 | 0.01 | 0.01 | 0.00 | 0.00 | 0.00 | 0.00 | 0.00 | 0.00 | 0.00 | 1.895 | 0.000 | 0.00 | 9.6 |
| 2.1 | 3.65 | 3.63 | 3.56 | 0.01 | 0.01 | 0.00 | 0.00 | 0.00 | 0.00 | 0.00 | 0.00 | 0.00 | 1.901 | 0.000 | 0.00 | 9.6 |
| 2.2 | 3.68 | 3.65 | 3.58 | 0.01 | 0.01 | 0.00 | 0.00 | 0.00 | 0.00 | 0.00 | 0.00 | 0.00 | 1.907 | 0.000 | 0.00 | 9.7 |
| 2.3 | 3.70 | 3.68 | 3.60 | 0.01 | 0.01 | 0.00 | 0.00 | 0.00 | 0.00 | 0.00 | 0.00 | 0.00 | 1.913 | 0.000 | 0.00 | 9.8 |
| 2.4 | 3.73 | 3.71 | 3.63 | 0.01 | 0.01 | 0.00 | 0.00 | 0.00 | 0.00 | 0.00 | 0.00 | 0.00 | 1.920 | 0.000 | 0.00 | 9.9 |
| 2.5 | 3.76 | 3.74 | 3.66 | 0.01 | 0.01 | 0.00 | 0.00 | 0.00 | 0.00 | 0.00 | 0.00 | 0.00 | 1.928 | 0.000 | 0.00 | 10.0 |
| 2.6 | 3.79 | 3.77 | 3.69 | 0.01 | 0.01 | 0.00 | 0.00 | 0.00 | 0.00 | 0.00 | 0.00 | 0.00 | 1.936 | 0.000 | 0.00 | 10.2 |
| 2.7 | 3.83 | 3.81 | 3.73 | 0.01 | 0.02 | 0.00 | 0.00 | 0.00 | 0.00 | 0.00 | 0.00 | 0.00 | 1.946 | 0.000 | 0.00 | 10.3 |
| 2.8 | 3.87 | 3.85 | 3.77 | 0.02 | 0.02 | 0.01 | 0.00 | 0.00 | 0.00 | 0.00 | 0.00 | 0.00 | 1.956 | 0.000 | 0.00 | 10.5 |
| 2.9 | 3.91 | 3.89 | 3.81 | 0.02 | 0.02 | 0.01 | 0.00 | 0.00 | 0.00 | 0.00 | 0.00 | 0.00 | 1.968 | 0.000 | 0.00 | 10.6 |
| 3.0 | 3.96 | 3.95 | 3.87 | 0.02 | 0.03 | 0.02 | 0.00 | 0.00 | 0.00 | 0.00 | 0.00 | 0.00 | 1.982 | 0.000 | 0.00 | 10.8 |
| 3.1 | 4.01 | 4.00 | 3.92 | 0.02 | 0.02 | 0.01 | 0.01 | 0.01 | 0.03 | 0.01 | 0.01 | 0.01 | 1.995 | 0.004 | 0.14 | 11.0 |
| 3.2 | 4.07 | 4.08 | 4.00 | 0.02 | 0.03 | 0.02 | 0.01 | 0.01 | 0.02 | 0.01 | 0.01 | 0.01 | 2.012 | 0.003 | 0.09 | 11.3 |
| 3.3 | 4.15 | 4.18 | 4.12 | 0.03 | 0.03 | 0.03 | 0.02 | 0.03 | 0.04 | 0.02 | 0.02 | 0.03 | 2.037 | 0.008 | 0.25 | 11.7 |
| 3.4 | 4.24 | 4.28 | 4.26 | 0.01 | 0.03 | 0.02 | 0.03 | 0.09 | 0.13 | 0.03 | 0.03 | 0.04 | 2.064 | 0.020 | 0.69 | 12.1 |
| 3.5 | 4.36 | 4.36 | 4.34 | -0.01 | 0.00 | 0.02 | 0.09 | 0.18 | 0.37 | 0.02 | 0.04 | 0.06 | 2.086 | 0.051 | 1.81 | 12.4 |
| 3.6 | 4.40 | 4.37 | 4.16 | -0.01 | 0.00 | -0.02 | 0.20 | 0.30 | 0.51 | -0.02 | 0.01 | 0.09 | 2.077 | 0.081 | 2.94 | 12.3 |
| 3.7 | 4.40 | 4.32 | 4.13 | 0.03 | -0.02 | -0.07 | 0.21 | 0.28 | 0.34 | -0.03 | 0.04 | 0.04 | 2.071 | 0.067 | 2.52 | 12.2 |
| 3.8 | 4.49 | 4.48 | 4.39 | 0.03 | -0.03 | -0.03 | 0.18 | 0.20 | 0.44 | -0.01 | -0.03 | 0.00 | 2.111 | 0.065 | 2.50 | 12.8 |
| 3.9 | 4.68 | 4.72 | 4.32 | 0.03 | 0.00 | -0.04 | 0.18 | 0.36 | 0.73 | -0.06 | -0.05 | 0.02 | 2.141 | 0.099 | 3.90 | 13.3 |
| 4.0 | 4.84 | 4.71 | 4.17 | 0.18 | 0.09 | -0.03 | 0.36 | 0.62 | 0.73 | -0.09 | -0.11 | -0.03 | 2.143 | 0.133 | 5.40 | 13.4 |
| 4.1 | 4.88 | 4.59 | 4.24 | 0.24 | 0.19 | 0.04 | 0.51 | 0.68 | 0.80 | 0.13 | 0.07 | -0.02 | 2.143 | 0.155 | 6.44 | 13.4 |
| 4.2 | 4.97 | 4.67 | 4.04 | 0.11 | 0.03 | 0.06 | 0.57 | 0.48 | 0.91 | 0.18 | 0.12 | 0.06 | 2.140 | 0.152 | 6.49 | 13.4 |
| 4.3 | 5.03 | 5.13 | 3.95 | 0.12 | 0.05 | 0.03 | 0.83 | 0.65 | 0.77 | 0.23 | 0.08 | 0.10 | 2.176 | 0.173 | 7.54 | 13.9 |
| 4.4 | 4.92 | 5.13 | 3.94 | -0.05 | -0.02 | -0.02 | 0.78 | 1.21 | 0.70 | 0.39 | 0.16 | 0.18 | 2.170 | 0.207 | 9.24 | 14.0 |
| 4.5 | 5.21 | 4.85 | 4.02 | -0.31 | -0.13 | -0.16 | 0.71 | 1.24 | 0.55 | 0.22 | 0.05 | 0.14 | 2.174 | 0.191 | 8.72 | 14.0 |
| 4.6 | 5.63 | 5.15 | 4.21 | -0.21 | -0.03 | -0.17 | 0.87 | 1.25 | 0.60 | -0.06 | -0.07 | 0.02 | 2.245 | 0.202 | 9.40 | 15.0 |
| 4.7 | 6.10 | 5.23 | 4.22 | 0.09 | 0.05 | -0.12 | 1.52 | 1.86 | 0.65 | 0.04 | -0.03 | -0.01 | 2.296 | 0.293 | 13.97 | 16.0 |
| 4.8 | 5.84 | 4.76 | 4.38 | -0.09 | 0.09 | -0.09 | 2.45 | 2.31 | 0.59 | 0.44 | 0.02 | 0.03 | 2.269 | 0.393 | 19.10 | 16.4 |
| 4.9 | 5.17 | 4.19 | 4.53 | -0.62 | 0.07 | -0.22 | 2.79 | 2.16 | 0.85 | 0.35 | 0.12 | 0.04 | 2.196 | 0.440 | 21.87 | 15.9 |
| 5.0 | 5.12 | 4.36 | 4.38 | -0.84 | -0.02 | -0.20 | 2.68 | 1.84 | 0.91 | -0.33 | 0.14 | -0.18 | 2.188 | 0.414 | 20.96 | 15.3 |
| 5.1 | 4.61 | 4.36 | 4.47 | -0.16 | -0.09 | -0.03 | 3.65 | 2.22 | 0.88 | -0.80 | 0.08 | -0.17 | 2.179 | 0.516 | 26.66 | 16.4 |
| 5.2 | 3.44 | 4.01 | 4.49 | 0.25 | -0.06 | 0.02 | 2.85 | 2.13 | 0.94 | -0.33 | 0.00 | -0.07 | 2.052 | 0.481 | 25.36 | 14.7 |
| 5.3 | 4.01 | 4.14 | 4.60 | 0.08 | 0.00 | -0.04 | 2.34 | 2.02 | 0.90 | -0.13 | 0.03 | -0.03 | 2.103 | 0.417 | 22.38 | 14.5 |
| 5.4 | 4.21 | 4.09 | 4.78 | 0.05 | -0.03 | -0.05 | 2.69 | 2.26 | 0.94 | -0.18 | 0.03 | -0.07 | 2.138 | 0.459 | 25.11 | 15.4 |
| 5.5 | 3.85 | 3.90 | 4.99 | 0.07 | 0.03 | -0.02 | 3.10 | 2.21 | 1.06 | -0.15 | 0.04 | -0.07 | 2.121 | 0.501 | 27.90 | 15.7 |
| 5.6 | 3.41 | 4.04 | 5.22 | 0.09 | -0.01 | -0.03 | 2.84 | 2.28 | 1.30 | -0.21 | 0.10 | -0.06 | 2.116 | 0.506 | 28.71 | 15.6 |
| 5.7 | 3.54 | 3.82 | 5.32 | 0.21 | -0.03 | -0.01 | 2.71 | 2.55 | 1.65 | -0.13 | 0.09 | -0.07 | 2.126 | 0.542 | 31.29 | 15.9 |
| 5.8 | 3.33 | 3.51 | 5.39 | 0.19 | -0.08 | 0.01 | 3.04 | 2.53 | 2.01 | -0.04 | 0.12 | -0.05 | 2.107 | 0.599 | 35.22 | 16.3 |
| 5.9 | 2.83 | 3.38 | 5.23 | 0.16 | -0.17 | -0.01 | 2.84 | 2.40 | 2.49 | 0.04 | 0.08 | -0.03 | 2.051 | 0.628 | 37.54 | 15.8 |
| 6.0 | 2.73 | 3.29 | 4.96 | 0.06 | -0.17 | -0.02 | 2.41 | 2.25 | 2.67 | 0.00 | -0.06 | -0.03 | 2.007 | 0.609 | 37.02 | 14.8 |
| 6.1 | 3.06 | 3.43 | 4.83 | 0.15 | -0.02 | -0.04 | 2.17 | 2.25 | 2.90 | -0.06 | -0.13 | -0.04 | 2.033 | 0.600 | 37.12 | 14.8 |
| 6.2 | 3.20 | 3.25 | 4.59 | 0.21 | 0.10 | -0.03 | 2.64 | 2.39 | 3.14 | 0.12 | 0.01 | -0.02 | 2.032 | 0.670 | 42.11 | 15.6 |
| 6.3 | 2.55 | 3.13 | 4.24 | -0.01 | 0.00 | -0.09 | 2.64 | 2.24 | 3.27 | 0.20 | 0.10 | -0.02 | 1.948 | 0.698 | 44.56 | 15.1 |
| 6.4 | 2.61 | 3.17 | 4.02 | -0.10 | -0.03 | -0.12 | 2.23 | 2.30 | 3.27 | 0.02 | 0.11 | -0.11 | 1.929 | 0.674 | 43.74 | 14.5 |
| 6.5 | 2.59 | 2.91 | 3.77 | 0.04 | -0.13 | -0.03 | 2.26 | 2.33 | 3.37 | -0.11 | 0.15 | -0.15 | 1.892 | 0.701 | 46.19 | 14.4 |
| 6.6 | 2.44 | 2.82 | 3.48 | 0.17 | -0.23 | -0.03 | 2.14 | 2.09 | 3.31 | 0.03 | 0.05 | -0.16 | 1.839 | 0.684 | 45.73 | 13.6 |
| 6.7 | 2.39 | 2.81 | 3.34 | 0.06 | -0.18 | 0.08 | 1.90 | 2.04 | 3.26 | 0.17 | -0.11 | -0.21 | 1.813 | 0.662 | 44.94 | 13.0 |
| 6.8 | 2.53 | 2.72 | 3.08 | -0.11 | -0.04 | 0.16 | 1.73 | 1.83 | 3.25 | 0.10 | -0.07 | -0.05 | 1.784 | 0.637 | 43.91 | 12.4 |
| 6.9 | 2.55 | 2.86 | 2.89 | -0.08 | -0.08 | 0.05 | 1.76 | 1.64 | 3.05 | -0.04 | -0.01 | 0.00 | 1.771 | 0.606 | 42.41 | 12.0 |
| 7.0 | 2.51 | 3.04 | 2.86 | -0.01 | -0.11 | 0.06 | 1.54 | 1.60 | 2.95 | -0.07 | -0.02 | -0.03 | 1.769 | 0.573 | 40.67 | 11.6 |
| 7.1 | 2.71 | 3.17 | 2.78 | 0.03 | -0.16 | 0.04 | 1.39 | 1.66 | 2.85 | -0.03 | -0.07 | 0.04 | 1.786 | 0.550 | 39.61 | 11.6 |
| 7.2 | 2.86 | 3.22 | 2.75 | 0.01 | -0.09 | -0.08 | 1.44 | 1.78 | 2.82 | -0.06 | -0.14 | 0.04 | 1.804 | 0.559 | 40.77 | 11.9 |
| 7.3 | 2.85 | 3.13 | 2.61 | 0.10 | -0.08 | -0.12 | 1.42 | 1.86 | 2.77 | -0.07 | -0.13 | -0.11 | 1.784 | 0.565 | 41.81 | 11.8 |
| 7.4 | 2.96 | 3.03 | 2.58 | 0.13 | -0.03 | -0.03 | 1.30 | 1.78 | 2.66 | 0.00 | -0.20 | -0.21 | 1.774 | 0.540 | 40.48 | 11.4 |
| 7.5 | 3.13 | 3.00 | 2.44 | 0.11 | 0.07 | 0.11 | 1.30 | 1.63 | 2.58 | 0.05 | -0.17 | -0.21 | 1.768 | 0.519 | 39.47 | 11.3 |
| 7.6 | 3.25 | 3.17 | 2.50 | 0.10 | 0.13 | 0.17 | 1.31 | 1.41 | 2.38 | 0.08 | -0.07 | -0.11 | 1.788 | 0.475 | 36.62 | 11.0 |
| 7.7 | 3.43 | 3.47 | 2.58 | 0.06 | 0.06 | 0.17 | 1.32 | 1.39 | 2.35 | 0.11 | 0.02 | -0.02 | 1.836 | 0.460 | 35.86 | 11.5 |
| 7.8 | 3.59 | 3.72 | 2.64 | 0.03 | -0.03 | 0.08 | 1.47 | 1.57 | 2.37 | 0.09 | -0.04 | 0.02 | 1.883 | 0.478 | 37.78 | 12.2 |
| 7.9 | 3.64 | 3.80 | 2.61 | 0.00 | 0.07 | 0.07 | 1.58 | 1.77 | 2.51 | 0.11 | -0.10 | -0.04 | 1.901 | 0.514 | 41.15 | 12.8 |
| 8.0 | 3.76 | 3.86 | 2.33 | -0.04 | 0.10 | 0.14 | 1.65 | 1.93 | 2.47 | 0.06 | -0.01 | -0.05 | 1.897 | 0.532 | 43.10 | 13.1 |
| 8.1 | 3.93 | 3.92 | 2.31 | 0.02 | 0.06 | 0.18 | 1.82 | 2.09 | 2.19 | 0.04 | 0.03 | 0.03 | 1.915 | 0.531 | 43.57 | 13.1 |
| 8.2 | 3.94 | 3.96 | 2.41 | -0.06 | 0.00 | 0.13 | 2.16 | 2.40 | 2.14 | 0.10 | 0.03 | 0.11 | 1.941 | 0.575 | 47.79 | 13.7 |
| 8.3 | 3.74 | 3.70 | 2.35 | -0.08 | 0.02 | 0.05 | 2.27 | 2.62 | 2.10 | -0.03 | -0.01 | 0.13 | 1.907 | 0.611 | 51.37 | 13.6 |
| 8.4 | 3.79 | 3.57 | 2.37 | 0.02 | 0.03 | -0.01 | 2.24 | 2.55 | 1.82 | -0.04 | 0.01 | 0.11 | 1.893 | 0.581 | 49.49 | 13.0 |
| 8.5 | 3.94 | 3.62 | 2.74 | 0.04 | 0.01 | -0.05 | 2.44 | 2.64 | 1.73 | 0.02 | 0.05 | 0.07 | 1.942 | 0.584 | 50.32 | 13.6 |
| 8.6 | 3.89 | 3.49 | 2.87 | 0.01 | -0.05 | -0.08 | 2.84 | 2.79 | 1.96 | 0.03 | 0.01 | 0.02 | 1.958 | 0.647 | 56.37 | 14.5 |
| 8.7 | 3.45 | 3.35 | 2.83 | 0.04 | 0.00 | -0.05 | 3.08 | 2.78 | 2.00 | -0.01 | -0.04 | -0.07 | 1.918 | 0.683 | 60.20 | 14.5 |
| 8.8 | 3.10 | 3.21 | 2.88 | 0.08 | 0.03 | 0.03 | 2.86 | 2.78 | 2.03 | 0.06 | 0.02 | -0.07 | 1.879 | 0.681 | 60.74 | 14.1 |
| 8.9 | 3.14 | 3.20 | 2.88 | 0.03 | -0.03 | 0.03 | 2.53 | 2.53 | 2.03 | 0.09 | 0.06 | -0.03 | 1.865 | 0.635 | 57.25 | 13.3 |
| 9.0 | 3.39 | 3.49 | 2.96 | -0.03 | -0.08 | 0.02 | 2.52 | 2.50 | 1.99 | 0.10 | 0.00 | -0.06 | 1.911 | 0.611 | 55.74 | 13.6 |
| 9.1 | 3.48 | 3.73 | 3.12 | -0.06 | -0.04 | 0.09 | 2.57 | 2.72 | 1.95 | 0.01 | -0.04 | -0.08 | 1.955 | 0.617 | 56.87 | 14.1 |
| 9.2 | 3.74 | 3.74 | 3.40 | 0.01 | -0.02 | 0.16 | 2.63 | 3.02 | 2.04 | -0.03 | -0.05 | -0.01 | 2.009 | 0.638 | 59.50 | 15.0 |
| 9.3 | 4.02 | 3.76 | 3.61 | 0.11 | 0.00 | 0.10 | 2.99 | 3.23 | 2.35 | 0.00 | -0.05 | 0.08 | 2.067 | 0.690 | 65.08 | 16.3 |
| 9.4 | 3.98 | 3.71 | 3.67 | 0.08 | 0.01 | 0.04 | 3.61 | 3.62 | 2.68 | 0.15 | -0.04 | 0.04 | 2.099 | 0.786 | 74.90 | 17.8 |
| 9.5 | 3.55 | 3.41 | 3.66 | -0.04 | 0.03 | 0.08 | 3.95 | 3.91 | 3.13 | 0.08 | -0.03 | 0.03 | 2.078 | 0.882 | 84.94 | 18.9 |
| 9.6 | 3.25 | 3.09 | 3.32 | 0.07 | 0.02 | 0.08 | 4.07 | 4.00 | 3.47 | 0.02 | 0.02 | 0.07 | 2.029 | 0.948 | 92.23 | 19.4 |
| 9.7 | 2.94 | 2.95 | 3.04 | 0.13 | -0.03 | 0.06 | 4.14 | 4.03 | 3.62 | 0.17 | 0.03 | 0.11 | 1.988 | 0.988 | 97.13 | 19.7 |
| 9.8 | 2.76 | 2.69 | 2.74 | -0.04 | -0.06 | -0.01 | 4.12 | 4.21 | 3.75 | 0.31 | -0.03 | 0.13 | 1.949 | 1.033 | 102.65 | 20.1 |
| 9.9 | 2.55 | 2.37 | 2.37 | -0.21 | -0.03 | -0.04 | 4.31 | 4.14 | 3.79 | 0.19 | -0.05 | 0.09 | 1.895 | 1.076 | 107.98 | 20.5 |
| 10.0 | 2.11 | 2.27 | 2.07 | -0.19 | -0.05 | -0.09 | 4.23 | 4.03 | 3.70 | 0.06 | -0.08 | 0.05 | 1.827 | 1.090 | 110.46 | 20.4 |
| 10.1 | 2.04 | 2.16 | 1.76 | -0.18 | 0.04 | -0.04 | 3.97 | 4.04 | 3.50 | 0.04 | -0.14 | -0.01 | 1.776 | 1.080 | 110.59 | 19.9 |
| 10.2 | 2.07 | 2.10 | 1.73 | -0.16 | 0.10 | -0.02 | 4.01 | 4.03 | 3.17 | -0.07 | -0.04 | -0.02 | 1.760 | 1.062 | 109.80 | 19.5 |
| 10.3 | 1.95 | 2.04 | 1.80 | -0.04 | 0.07 | 0.03 | 4.10 | 4.13 | 3.12 | -0.06 | 0.00 | 0.01 | 1.757 | 1.076 | 112.32 | 19.7 |
| 10.4 | 1.81 | 1.89 | 1.73 | 0.01 | 0.06 | -0.02 | 4.23 | 4.37 | 3.05 | 0.02 | 0.00 | 0.05 | 1.746 | 1.112 | 117.20 | 20.3 |
| 10.5 | 1.50 | 1.45 | 1.72 | -0.08 | 0.05 | -0.03 | 4.27 | 4.48 | 2.95 | 0.08 | 0.03 | -0.01 | 1.697 | 1.149 | 122.28 | 20.9 |
| 10.6 | 1.31 | 1.11 | 1.75 | -0.11 | 0.00 | 0.05 | 4.23 | 4.36 | 2.90 | 0.03 | 0.02 | -0.02 | 1.654 | 1.159 | 124.49 | 21.0 |
| 10.7 | 1.05 | 0.84 | 1.74 | -0.12 | 0.03 | 0.06 | 4.32 | 4.21 | 2.88 | 0.01 | -0.03 | 0.09 | 1.613 | 1.179 | 127.89 | 21.5 |
| 10.8 | 0.59 | 0.64 | 1.73 | -0.12 | 0.07 | -0.05 | 4.23 | 4.11 | 2.82 | -0.05 | 0.04 | 0.13 | 1.555 | 1.195 | 130.86 | 21.9 |
| 10.9 | 0.29 | 0.30 | 1.77 | -0.06 | 0.01 | -0.12 | 3.93 | 3.99 | 2.77 | -0.05 | 0.06 | 0.06 | 1.490 | 1.196 | 132.13 | 22.3 |
| 11.0 | 0.02 | -0.02 | 1.83 | -0.09 | -0.01 | -0.11 | 3.59 | 3.61 | 2.72 | -0.02 | 0.04 | -0.02 | 1.410 | 1.174 | 130.85 | 22.4 |
| 11.1 | 0.01 | -0.03 | 1.99 | -0.09 | -0.03 | -0.07 | 3.11 | 3.18 | 2.71 | -0.08 | 0.03 | -0.05 | 1.365 | 1.099 | 123.67 | 21.3 |
| 11.2 | 0.15 | 0.01 | 2.21 | -0.02 | -0.03 | -0.04 | 2.91 | 2.94 | 2.89 | -0.06 | 0.01 | -0.05 | 1.380 | 1.056 | 119.85 | 20.5 |
| 11.3 | 0.17 | 0.06 | 2.22 | -0.06 | -0.03 | -0.04 | 2.73 | 2.67 | 3.29 | -0.03 | -0.01 | -0.05 | 1.383 | 1.047 | 119.94 | 20.3 |
| 11.4 | 0.28 | 0.18 | 1.85 | -0.05 | 0.01 | -0.02 | 2.56 | 2.51 | 3.56 | -0.08 | -0.03 | -0.08 | 1.369 | 1.052 | 121.54 | 19.8 |
| 11.5 | 0.37 | 0.25 | 1.68 | -0.02 | 0.03 | 0.01 | 2.48 | 2.36 | 3.36 | -0.07 | 0.02 | -0.08 | 1.343 | 1.018 | 118.66 | 18.7 |
| 11.6 | 0.41 | 0.39 | 1.81 | -0.02 | 0.00 | 0.05 | 2.45 | 2.26 | 3.68 | -0.07 | 0.04 | -0.09 | 1.378 | 1.014 | 119.20 | 18.4 |
| 11.7 | 0.37 | 0.46 | 1.25 | 0.01 | -0.03 | 0.09 | 2.35 | 2.24 | 3.95 | -0.07 | 0.04 | -0.03 | 1.346 | 1.057 | 125.38 | 18.9 |
| 11.8 | 0.43 | 0.49 | 0.89 | 0.00 | -0.04 | 0.03 | 2.19 | 2.17 | 3.73 | -0.04 | 0.00 | 0.01 | 1.298 | 1.039 | 124.30 | 18.4 |
| 11.9 | 0.58 | 0.56 | 0.71 | 0.00 | -0.03 | 0.04 | 2.11 | 2.08 | 3.50 | -0.05 | 0.01 | -0.05 | 1.276 | 1.005 | 121.22 | 17.3 |
| 12.0 | 0.67 | 0.67 | 0.73 | 0.01 | -0.06 | 0.09 | 2.18 | 2.02 | 3.51 | -0.06 | 0.01 | 0.00 | 1.294 | 0.993 | 120.72 | 16.9 |
| 12.1 | 0.63 | 0.80 | 0.27 | 0.05 | -0.04 | 0.07 | 2.19 | 2.07 | 3.57 | -0.04 | -0.03 | 0.02 | 1.272 | 1.026 | 125.83 | 17.7 |
| 12.2 | 0.63 | 0.79 | -0.10 | 0.03 | -0.04 | 0.07 | 2.12 | 2.17 | 3.05 | 0.01 | -0.03 | 0.04 | 1.209 | 1.012 | 125.13 | 18.0 |
| 12.3 | 0.67 | 0.73 | 0.02 | -0.01 | -0.01 | 0.03 | 2.09 | 2.15 | 2.60 | 0.00 | -0.06 | 0.08 | 1.184 | 0.963 | 120.07 | 17.0 |
| 12.4 | 0.70 | 0.70 | 0.21 | 0.00 | 0.01 | -0.01 | 2.05 | 2.10 | 2.38 | -0.02 | -0.02 | 0.06 | 1.179 | 0.924 | 116.11 | 15.9 |
| 12.5 | 0.76 | 0.74 | 0.37 | 0.00 | -0.01 | 0.00 | 2.07 | 2.04 | 2.25 | -0.03 | -0.03 | 0.04 | 1.191 | 0.891 | 112.87 | 14.9 |
| 12.6 | 0.72 | 0.78 | 0.56 | 0.02 | 0.01 | 0.00 | 2.10 | 2.05 | 2.22 | -0.03 | -0.03 | 0.04 | 1.209 | 0.879 | 112.29 | 14.5 |
| 12.7 | 0.71 | 0.79 | 0.66 | 0.03 | 0.01 | -0.01 | 2.07 | 2.05 | 2.27 | 0.00 | -0.01 | 0.04 | 1.219 | 0.875 | 112.61 | 14.3 |
| 12.8 | 0.70 | 0.82 | 0.71 | 0.00 | 0.00 | -0.02 | 2.07 | 2.06 | 2.33 | 0.02 | -0.02 | 0.04 | 1.229 | 0.875 | 113.49 | 14.3 |
| 12.9 | 0.70 | 0.82 | 0.72 | -0.01 | 0.02 | -0.03 | 2.05 | 2.12 | 2.40 | -0.01 | 0.00 | 0.04 | 1.237 | 0.885 | 115.75 | 14.5 |
| 13.0 | 0.70 | 0.77 | 0.67 | -0.01 | -0.02 | -0.05 | 2.05 | 2.16 | 2.48 | 0.00 | 0.01 | 0.02 | 1.236 | 0.903 | 119.02 | 15.0 |
| 13.5 | 0.50 | 0.54 | 0.11 | 0.00 | -0.03 | 0.02 | 1.78 | 1.87 | 2.23 | -0.01 | -0.04 | 0.01 | 1.091 | 0.898 | 122.82 | 15.7 |
| 14.0 | 0.74 | 0.66 | 0.35 | 0.02 | 0.03 | -0.03 | 1.63 | 1.72 | 1.78 | -0.02 | -0.03 | 0.01 | 1.093 | 0.782 | 111.03 | 12.6 |
| 14.5 | 0.87 | 0.78 | 0.42 | 0.02 | 0.00 | -0.01 | 1.65 | 1.63 | 1.57 | -0.01 | -0.01 | -0.02 | 1.106 | 0.731 | 107.43 | 11.2 |
| 15.0 | 0.83 | 0.81 | 0.44 | 0.00 | 0.03 | 0.02 | 1.65 | 1.60 | 1.59 | 0.01 | 0.00 | 0.02 | 1.107 | 0.728 | 110.72 | 11.1 |
| 15.5 | 0.76 | 0.71 | 0.55 | 0.00 | 0.02 | -0.02 | 1.85 | 1.84 | 1.43 | 0.02 | 0.01 | 0.02 | 1.121 | 0.762 | 119.76 | 11.8 |
| 16.0 | 0.51 | 0.50 | 0.56 | -0.01 | 0.00 | -0.03 | 1.63 | 1.60 | 1.47 | -0.01 | -0.03 | -0.02 | 1.043 | 0.750 | 121.61 | 11.9 |
| 16.5 | 0.47 | 0.53 | 0.48 | 0.01 | -0.02 | 0.00 | 1.48 | 1.48 | 1.39 | 0.01 | 0.01 | -0.03 | 1.006 | 0.720 | 120.38 | 11.4 |
| 17.0 | 0.49 | 0.50 | 0.55 | -0.01 | 0.01 | 0.03 | 1.37 | 1.38 | 1.25 | -0.02 | -0.02 | 0.00 | 0.985 | 0.676 | 116.44 | 10.4 |
| 17.5 | 0.58 | 0.56 | 0.61 | 0.01 | 0.01 | 0.01 | 1.23 | 1.18 | 1.23 | -0.01 | 0.00 | -0.01 | 0.982 | 0.617 | 109.48 | 8.9 |
| 18.0 | 0.66 | 0.65 | 0.66 | 0.01 | -0.01 | 0.03 | 1.14 | 1.15 | 1.21 | 0.00 | 0.01 | 0.01 | 0.998 | 0.585 | 106.72 | 7.9 |
| 18.5 | 0.72 | 0.78 | 0.69 | 0.01 | 0.01 | 0.02 | 1.22 | 1.19 | 1.16 | -0.01 | 0.02 | 0.02 | 1.031 | 0.577 | 108.19 | 7.5 |
| 19.0 | 0.71 | 0.75 | 0.73 | 0.03 | -0.01 | 0.00 | 1.30 | 1.25 | 1.29 | 0.02 | -0.02 | 0.01 | 1.051 | 0.610 | 117.38 | 8.2 |
| 19.5 | 0.79 | 0.79 | 0.65 | 0.01 | 0.02 | 0.00 | 1.25 | 1.26 | 1.24 | 0.01 | -0.01 | 0.02 | 1.049 | 0.597 | 117.96 | 7.9 |
| 20.0 | 0.80 | 0.82 | 0.70 | -0.03 | -0.02 | -0.02 | 1.30 | 1.29 | 1.24 | -0.01 | 0.01 | 0.00 | 1.065 | 0.599 | 121.47 | 7.9 |
| 20.5 | 0.95 | 0.90 | 0.65 | 0.03 | 0.00 | 0.00 | 1.58 | 1.64 | 1.30 | -0.04 | 0.00 | -0.01 | 1.130 | 0.666 | 138.41 | 9.3 |
| 21.0 | 0.54 | 0.46 | 0.59 | 0.03 | 0.04 | -0.01 | 1.74 | 1.77 | 1.37 | 0.00 | -0.01 | -0.01 | 1.058 | 0.768 | 163.49 | 12.3 |
| 21.5 | 0.12 | 0.10 | 0.42 | 0.00 | 0.00 | -0.01 | 1.50 | 1.45 | 1.18 | 0.01 | -0.03 | -0.01 | 0.896 | 0.769 | 167.65 | 14.4 |
| 22.0 | 0.19 | 0.14 | 0.66 | 0.04 | -0.02 | -0.01 | 1.38 | 1.39 | 1.27 | 0.00 | 0.00 | 0.01 | 0.926 | 0.726 | 161.89 | 12.9 |
| 22.5 | 0.19 | 0.15 | 0.39 | 0.00 | -0.02 | 0.05 | 1.15 | 1.13 | 1.45 | 0.03 | 0.02 | 0.02 | 0.870 | 0.715 | 163.12 | 13.4 |
| 23.0 | 0.19 | 0.14 | 0.47 | 0.00 | -0.01 | -0.01 | 1.19 | 1.20 | 1.19 | 0.04 | 0.00 | 0.01 | 0.863 | 0.692 | 161.38 | 12.8 |
| 23.5 | 0.11 | 0.07 | 0.24 | -0.02 | -0.04 | -0.02 | 1.27 | 1.21 | 1.53 | 0.01 | -0.02 | 0.04 | 0.862 | 0.777 | 184.99 | 15.5 |
| 24.0 | -0.03 | -0.01 | 0.18 | 0.00 | 0.01 | -0.05 | 0.91 | 0.85 | 1.42 | -0.02 | -0.06 | 0.02 | 0.744 | 0.711 | 173.06 | 16.9 |
| 24.5 | 0.10 | 0.17 | -0.10 | 0.00 | 0.05 | 0.00 | 0.94 | 0.92 | 1.41 | -0.01 | 0.02 | -0.02 | 0.757 | 0.720 | 178.81 | 15.9 |

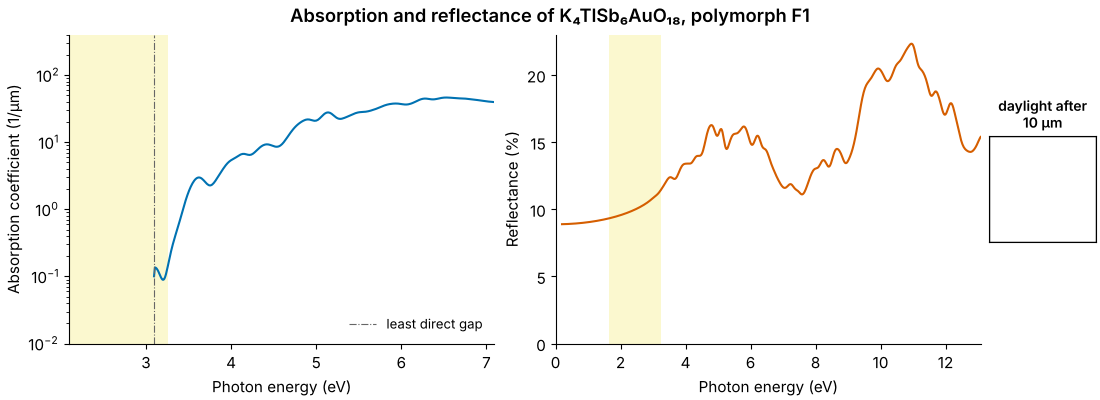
Ordering F1-3 (P1). The absorption coefficient of the mean permittivity (left), and the reflectance face on as a mean over polarisations, smoothed by 0.05 eV (middle), moved up by 0.62 eV to HSE06's gap. Yellow marks the visible range. The square is the colour of daylight after 10 µm of the crystal, with no loss to reflection.

Daylight that has passed 10 µm of the crystal has the CIELAB coordinates L* 100, a* 0, b* 0, which is colourless. With no shift it has L* 98, a* -21, b* 87, which is yellow. Daylight and the eye are the CIE's standards, D65 and the observer of 1931. Excitons, which are left out, absorb below the gap, and so could colour it.

These are the most prominent peaks of the mean ε₂ between bands below 13 eV, after smoothing by 0.1 eV. The shares are those of the transitions within 0.25 eV of each, by the shells on which they start and end.

| Energy (eV) | ε₂ | Largest shares |
| --- | --- | --- |
| 6.30 | 2.67 | O p → O p 30% and O p → Sb s 20% |
| 9.88 | 4.02 | O p → O p 19%, O p → Sb p 17% and O p → K d 11% |

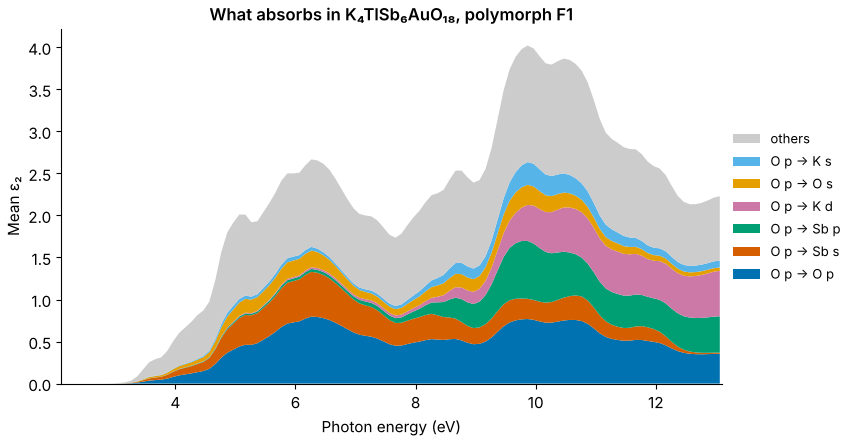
Ordering F1-3 (P1). The mean ε₂, moved up by 0.62 eV to HSE06's gap, smoothed by 0.1 eV and split by the shells on which its transitions start and end. The shares are those at the coarser mesh's points, by the states' weights in the atoms' spheres.

#### Energy loss and films

A fast electron loses energy in proportion to −Im(1/ε), which peaks at a plasmon, where ε₁ passes through zero. A peak at which ε₁ stays far from zero comes from transitions between bands, and the main plasmon can lie above the range shown. Local fields, which are left out, move such peaks, and transitions above 30 eV count here only by their static part. The curve is highest near the end of its range, and isn't reliable there, since local fields can damp such a rise strongly and the calculated bands are running out.

A free-standing film of thickness d passes the share |(1 − r²) e^(iδ) / (1 − r² e^(2iδ))|² of the light, with r = (√ε − 1)/(√ε + 1) and δ = 2π √ε d/λ. The table gives it in %, for the mean permittivity.

| Wavelength (nm) | 50 nm | 200 nm | 1000 nm |
| --- | --- | --- | --- |
| 193 | 9.1 | 0.0 | 0.0 |
| 248 | 28.9 | 1.1 | 0.0 |
| 355 | 58.8 | 48.8 | 13.9 |
| 405 | 64.4 | 99.4 | 87.2 |
| 486 | 69.0 | 68.4 | 98.9 |
| 589 | 74.6 | 77.1 | 68.3 |
| 656 | 77.7 | 91.1 | 82.4 |
| 1064 | 89.3 | 77.7 | 69.4 |
| 1550 | 94.5 | 69.8 | 72.0 |
| 2500 | 97.8 | 78.3 | 70.0 |

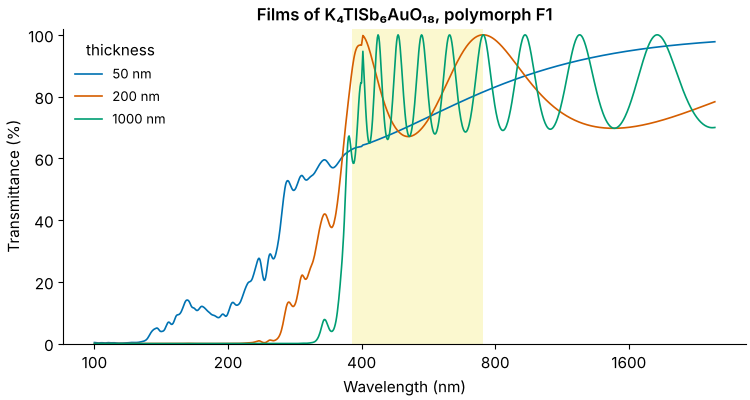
Ordering F1-3 (P1). The transmittance of free-standing films of fine grains, with their interference fringes, moved up by 0.62 eV to HSE06's gap. Yellow marks the visible range.

#### Refractive index

Under the gap the principal indices are the roots of the tensor's eigenvalues, and the birefringence is the greatest less the least. The lattice's part, which lowers the index in the infrared, is left out.

| Wavelength (nm) | Least | Middle | Greatest | Mean | Birefringence |
| --- | --- | --- | --- | --- | --- |
| 486 | 1.916 | 1.936 | 1.945 | 1.932 | 0.028 |
| 589 | 1.886 | 1.905 | 1.913 | 1.901 | 0.027 |
| 656 | 1.875 | 1.893 | 1.901 | 1.890 | 0.026 |
| 1064 | 1.850 | 1.867 | 1.874 | 1.864 | 0.024 |
| 1550 | 1.843 | 1.859 | 1.866 | 1.856 | 0.023 |
| 2500 | 1.839 | 1.855 | 1.862 | 1.852 | 0.023 |
| 5000 | 1.837 | 1.853 | 1.860 | 1.850 | 0.023 |

The Abbe number is (n₅₈₉ − 1)/(n₄₈₆ − n₆₅₆) = 0.9012/0.04224 = 21. Infrared phonons and excitons, which are missing, would both lower it.

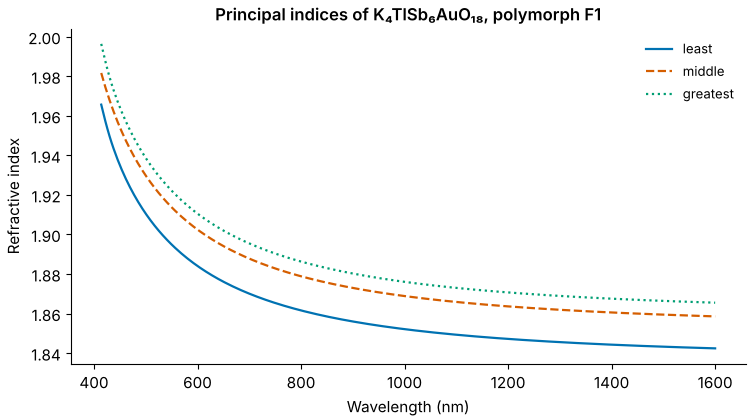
Ordering F1-3 (P1). The three principal refractive indices where the crystal doesn't absorb by direct transitions, moved up by 0.62 eV to HSE06's gap. The lattice's part is left out.

Up to 2.32 eV the mean permittivity fits Sellmeier's form n² = 2.2826 + 1.1373 λ²/(λ² − 0.05076), with λ in µm, and misses by 9.4e-05 as a root mean square. From it come the group index, n − λ dn/dλ, and the dispersion of the group velocity, λ³/(2πc²) d²n/dλ². The lattice's part, which turns the dispersion negative in the infrared, is left out.

| Wavelength (nm) | Index | Group index | Dispersion (fs²/mm) |
| --- | --- | --- | --- |
| 589 | 1.901 | 2.021 | 454 |
| 656 | 1.890 | 1.981 | 369 |
| 1064 | 1.864 | 1.894 | 179 |
| 1550 | 1.856 | 1.869 | 114 |
| 2500 | 1.852 | 1.857 | 68 |

#### Excitons

The gap is indirect, so this is the exciton between the two band edges, and not the one that light makes directly. The band structure's run gave the edges' curvatures along x, y and z, as inverse masses in units of the free electron's: 0.509, 0.341, 0.005 for holes and 1.627, 1.827, 0.199 for electrons. Their means are 0.285 and 1.218, so the reduced mass is μ = 1/(0.285 + 1.218) = 0.665. With the electronic permittivity ε = 3.42, the hydrogen model binds an exciton by 13.606 eV × μ/ε² = 774 meV, at a radius of 0.529 Å × ε/μ = 2.7 Å. That radius is under 8 Å, the least at which the model is trusted here, so the number only says that the exciton is tightly bound.

#### As a solar absorber

A film of thickness d with a mirror behind it absorbs the share 1 − exp(−2αd) of each energy in the standard spectrum AM1.5G (ASTM G173, 1000 W/m²), which gives its short-circuit current J. Its dark current is taken as the emission of a perfect absorber with its gap of 2.9290 eV, without spin–orbit coupling, at 300 K: J₀ = 2πq (kT)³ (x² + 2x + 2) exp(−x)/(h³c²) = 2.23e-43 mA/cm², with q the electron's charge and x the gap over kT. So a weak edge lowers the current, and isn't allowed to raise the open-circuit voltage, V = kT ln(J/J₀ + 1)/q. The efficiency is the greatest power on the diode's curve, J × V × the fill factor, over the sunlight's. All the sunlight above the gap would give 2.3 mA/cm² and 5.5%, which is Shockley and Queisser's limit. Defects, reflection and transport are left out.

| Thickness (nm) | J (mA/cm²) | Share of the light above the gap (%) | V (V) | Fill factor | Efficiency (%) |
| --- | --- | --- | --- | --- | --- |
| 50 | 0.14 | 6 | 2.488 | 0.943 | 0.3 |
| 100 | 0.25 | 11 | 2.503 | 0.943 | 0.6 |
| 200 | 0.41 | 18 | 2.516 | 0.943 | 1.0 |
| 500 | 0.66 | 29 | 2.528 | 0.943 | 1.6 |
| 1000 | 0.83 | 37 | 2.534 | 0.944 | 2.0 |
| 2000 | 1.00 | 44 | 2.539 | 0.944 | 2.4 |
| 5000 | 1.21 | 53 | 2.544 | 0.944 | 2.9 |

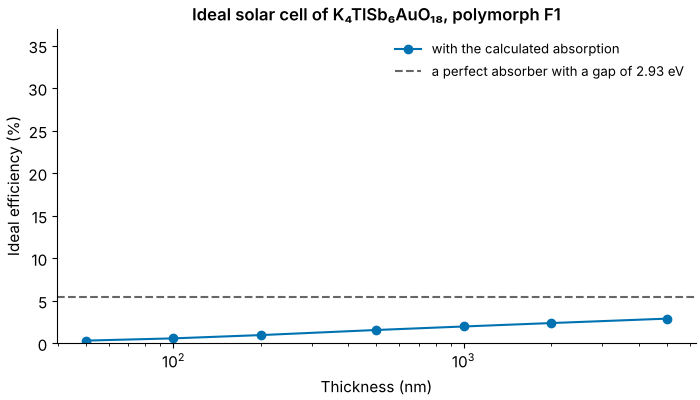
Ordering F1-3 (P1). An ideal solar cell's efficiency against the film's thickness, with two passes of the light and a perfect absorber's dark current.

#### Error bars

Each value was found again from the coarser mesh's spectrum, and with the gap raised by its own error bar. Its error bar is the root of the sum of the two changes' squares. That covers the sampling of the Brillouin zone alone. The last column has each value with r²SCAN+rVV10's own gap, and so shows how much it hangs on the functional. Neither covers excitons, local fields or the lattice's motion.

|  | Finer mesh | Coarser mesh | Gap raised by its error bar | ± | With no shift |
| --- | --- | --- | --- | --- | --- |
| Mean electronic permittivity after the shift | 3.420 | 3.420 | 3.393 | 0.027 | 3.603 |
| Least principal permittivity | 3.373 | 3.353 | 3.347 | 0.033 | 3.550 |
| Greatest principal permittivity | 3.456 | 3.469 | 3.428 | 0.031 | 3.645 |
| Mean index at 589 nm | 1.9012 | 1.9008 | 1.8912 | 0.0100 | 1.9740 |
| Birefringence at 589 nm without local fields | 0.0266 | 0.0398 | 0.0261 | 0.0132 | 0.0301 |
| Abbe number | 21.3 | 21.7 | 22.6 | 1.3 | – |
| Energy at which absorption first reaches 1 per µm (eV) | 3.435 | 3.635 | 3.532 | 0.222 | 2.841 |
| Absorption 0.5 eV above the least direct gap (1/µm) | 2.90 | 0.65 | 2.99 | 2.26 | 2.39 |
| Absorption 1 eV above the least direct gap (1/µm) | 6.38 | 4.93 | 6.54 | 1.46 | 5.38 |
| Ideal solar efficiency of a 500 nm film (%) | 1.57 | 1.11 | 1.20 | 0.59 | 5.91 |
| Ideal solar efficiency of a 2 µm film (%) | 2.39 | 2.09 | 1.88 | 0.59 | 8.52 |
| Solar limit of a perfect absorber with the same gap (%) | 5.48 | 5.48 | 4.26 | 1.22 | 16.21 |
| Reflectance at 589 nm (%) | 9.65 | 9.64 | 9.50 | 0.15 | 10.73 |

The error bar of HSE06's gaps is the 0.1004 eV between its two meshes, and covers the mesh alone.

### Means over the orderings

The weights are scaled to add to one: 0.708 and 0.292. The spread is the weighted standard deviation, and the error bar is the weighted mean of the orderings' own.

|  | F1-14 (P1) | F1-3 (P1) | Weighted mean | Spread |
| --- | --- | --- | --- | --- |
| Gap in r²SCAN+rVV10 (eV) | 2.41 | 2.31 | 2.38 | 0.05 |
| Least direct gap in r²SCAN+rVV10 (eV) | 2.46 | 2.48 | 2.47 | 0.01 |
| Gap in HSE06 (eV) | 3.11 | 2.93 | 3.06 ± 0.06 | 0.08 |
| Least direct gap after the shift (eV) | 3.16 | 3.09 | 3.14 ± 0.06 | 0.03 |
| Change of the gap by spin–orbit coupling (eV) | -0.07 | -0.07 | -0.07 | 0.00 |
| Gap in HSE06 with r²SCAN's spin–orbit change (eV) | 3.04 | 2.86 | 2.99 ± 0.06 | 0.08 |
| Mean electronic permittivity after the shift | 3.40 | 3.42 | 3.41 ± 0.02 | 0.01 |
| Most that the missing bands could add to it, by the sum rule | 0.67 | 0.68 | 0.67 | 0.00 |
| Least principal permittivity | 3.36 | 3.37 | 3.36 ± 0.03 | 0.01 |
| Greatest principal permittivity | 3.45 | 3.46 | 3.45 ± 0.02 | 0.00 |
| Mean permittivity with no shift | 3.61 | 3.60 | 3.61 | 0.00 |
| Mean index at 589 nm | 1.895 | 1.901 | 1.897 ± 0.006 | 0.003 |
| Birefringence at 589 nm without local fields | 0.027 | 0.027 | 0.027 ± 0.014 | 0.000 |
| Abbe number | 22 | 21 | 22 ± 1 | 0 |
| Energy at which absorption first reaches 1 per µm (eV) | 3.44 | 3.43 | 3.44 ± 0.15 | 0.00 |
| Absorption 0.5 eV above the least direct gap (1/µm) | 2.4 | 2.9 | 2.6 ± 1.0 | 0.2 |
| Absorption 1 eV above the least direct gap (1/µm) | 5.8 | 6.4 | 6.0 ± 2.5 | 0.3 |
| Exciton's radius in the hydrogen model (Å) | 2.2 | 2.7 | 2.3 | 0.2 |
| Ideal solar efficiency of a 500 nm film (%) | 1.6 | 1.6 | 1.6 ± 0.5 | 0.0 |
| Ideal solar efficiency of a 2 µm film (%) | 2.3 | 2.4 | 2.3 ± 0.5 | 0.0 |
| Solar limit of a perfect absorber with the same gap (%) | 3.4 | 5.5 | 4.0 ± 0.6 | 1.0 |
| Reflectance at 589 nm (%) | 9.6 | 9.6 | 9.6 ± 0.1 | 0.0 |

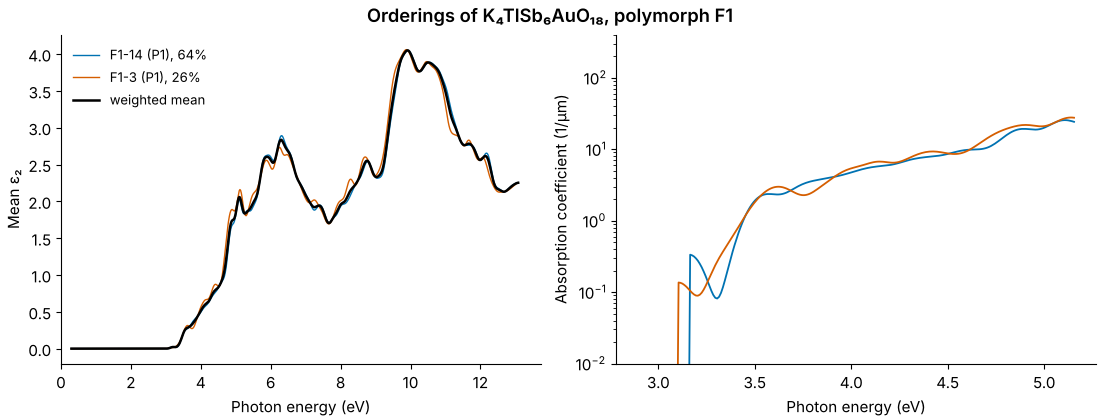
The mean ε₂ of each ordering, with the weight that it stands for at 300 K, and their weighted mean, smoothed by 0.05 eV (left), and each one's absorption near its edge (right). Any shift is each ordering's own.

### Limits

The shift rests on HSE06. Another hybrid can give another gap, which the error bars don't cover.

The exciton's radius is too small for the hydrogen model, so its binding is only a rough size.

Local fields differ between the axes, so they can change the birefringence by far more than its error bar here. A self-consistent response to a field includes them, and this spectrum doesn't.

Gaussians at a few k-points give the absorption just above the edge as separate bumps, and what they spill under the least direct gap is cut from ε₂ but kept in ε₁. So the onset and any thin film's efficiency are rough.

The search for the band edges of F1-3 (P1) left out the spectrum's 2×2×1 mesh, which has a higher valence top. These are VASP's levels there in r²SCAN+rVV10.

```
 k-point     4 :       0.5000    0.5000    0.0000
  band No.  band energies     occupation
    267       2.7016      2.00000
    268       3.1987      2.00000
    269       6.1278      0.00000
    270       6.3639      0.00000
```

With them the gap is 5.4554 − 3.1987 = 2.257 eV and not 2.314, so HSE06's gap or the shift may be off by about as much.



Further known sources of error: the limited number of empty bands.

## Carrier masses, polarons and mobility

The bands are VASP's, in r²SCAN, with a Hubbard U where the polymorph has one.

### Carrier masses, polarons and mobility of K4TlSb6AuO18 (F1)

The values are means over the orderings F1-3 (26%) and F1-14 (64%), by the shares that they stand for at 300 K. The other 10% of the polymorph is left out, and may differ. Each is treated as a perfect crystal, so the scattering by disorder among them is left out.

### Ordering F1-3

#### The bands

The cell, in Å, is the one relaxed in r²SCAN+rVV10, with 60 atoms. Tensors below are in its Cartesian frame, directions in square brackets are the nearest short multiples of its vectors, within 8°, and k-points are fractions of its reciprocal vectors.

```
    9.2831     0.0001    -0.0036
    4.6405     8.0780     0.0024
    2.8282     0.1364    12.3982
```

The density was found in r²SCAN without spin–orbit coupling, in VASP, with plane waves to 500 eV on a 4×3×2 mesh. rVV10, which serves the forces, is left out.

VASP printed these iterations, with the energy, its change and the residuals:

```
       N       E                     dE             d eps       ncg     rms          rms(c)
DAV:   1    -0.894277624949E+03   -0.89428E+03   -0.13407E+01 16940   0.340E+01    0.635E+00
DAV:   2    -0.893858761094E+03    0.41886E+00   -0.20287E+00 17360   0.236E+01    0.416E+00
DAV:   3    -0.893819060423E+03    0.39701E-01   -0.71950E-01 18200   0.781E+00    0.264E+00
DAV:   4    -0.893831806691E+03   -0.12746E-01   -0.13797E-01 18200   0.337E+00    0.183E+00
DAV:   5    -0.893837220523E+03   -0.54138E-02   -0.46915E-02 18200   0.171E+00    0.600E-01
DAV:   6    -0.893835665609E+03    0.15549E-02   -0.12142E-02 17020   0.120E+00    0.466E-01
DAV:   7    -0.893835516427E+03    0.14918E-03   -0.39181E-03 14100   0.402E-01    0.200E-01
DAV:   8    -0.893835559426E+03   -0.42998E-04   -0.63939E-04  9960   0.348E-01    0.118E-01
DAV:   9    -0.893835520570E+03    0.38856E-04   -0.11506E-04  7360   0.272E-01    0.407E-02
DAV:  10    -0.893835512874E+03    0.76957E-05   -0.17630E-04  7340   0.140E-01    0.129E-02
DAV:  11    -0.893835518955E+03   -0.60804E-05   -0.11135E-04  7280   0.198E-01
   1 F= -.89383552E+03 E0= -.89383552E+03  d E =-.268129E-47
```

Transport needs the bands' slopes within a few kT of each edge, which a uniform mesh smooths over where a valley is narrow. So the levels were found on a 6×6×4 mesh, and its spacing was then halved, up to three times, wherever a band bends sharply near an edge. That gave 236 distinct k-points, 76 of them on the uniform mesh. 6 valence and 4 conduction bands come within 1.2 eV of the edges, and BoltzTraP2 fitted each by a Fourier series that reaches 92 Å in real space. The density, the levels and the fit took 12326 s on 60 CPUs (AMD EPYC).

These are the levels in eV that VASP returned at the 160 k-points that come nearest to either edge, with the nearest first. V1 is the highest valence level and C1 the lowest conduction level.

| k | V3 | V2 | V1 | C1 | C2 | C3 |
| --- | --- | --- | --- | --- | --- | --- |
| (0.5, 0.5, 0) | 2.4489 | 2.7201 | 3.2159 | 6.1655 | 6.4079 | 6.6303 |
| (0, 0, 0) | 2.4746 | 2.6220 | 2.9945 | 5.5038 | 5.8251 | 6.9111 |
| (0.5, 0.5, 0.125) | 2.4494 | 2.7214 | 3.2157 | 6.1696 | 6.4188 | 6.6202 |
| (0.5, 0.5, 0.25) | 2.4504 | 2.7249 | 3.2151 | 6.1797 | 6.4495 | 6.5968 |
| (0.5, 0.5, 0.375) | 2.4514 | 2.7284 | 3.2145 | 6.1902 | 6.4922 | 6.5751 |
| (0.5, 0.5, 0.5) | 2.4519 | 2.7299 | 3.2143 | 6.1948 | 6.5191 | 6.5684 |
| (0, 0, 0.125) | 2.4816 | 2.6231 | 2.9949 | 5.5073 | 5.8143 | 6.9118 |
| (0.5, 0.417, −0.125) | 2.4469 | 2.7302 | 3.2086 | 6.1542 | 6.4047 | 6.5958 |
| (0.5, 0.417, 0) | 2.4460 | 2.7289 | 3.2085 | 6.1313 | 6.4317 | 6.6124 |
| (0.5, 0.417, −0.25) | 2.4480 | 2.7335 | 3.2083 | 6.1801 | 6.3949 | 6.5787 |
| (0.5, 0.417, 0.125) | 2.4459 | 2.7304 | 3.2081 | 6.1225 | 6.4688 | 6.6167 |
| (0.5, 0.417, −0.375) | 2.4486 | 2.7372 | 3.2078 | 6.1888 | 6.4146 | 6.5728 |
| (0.5, 0.417, 0.25) | 2.4466 | 2.7339 | 3.2076 | 6.1296 | 6.5050 | 6.6060 |
| (0.5, 0.417, 0.375) | 2.4477 | 2.7375 | 3.2073 | 6.1493 | 6.5068 | 6.5930 |
| (0.5, 0.417, 0.5) | 2.4485 | 2.7388 | 3.2073 | 6.1736 | 6.4621 | 6.5805 |
| (0.417, 0.5, −0.125) | 2.4541 | 2.7219 | 3.2034 | 6.1693 | 6.3986 | 6.5903 |
| (0.417, 0.5, −0.25) | 2.4554 | 2.7263 | 3.2033 | 6.1938 | 6.3922 | 6.5719 |
| (0.417, 0.5, 0) | 2.4532 | 2.7189 | 3.2029 | 6.1485 | 6.4221 | 6.6070 |
| (0.417, 0.5, −0.375) | 2.4564 | 2.7295 | 3.2028 | 6.2033 | 6.4129 | 6.5635 |
| (0, 0, 0.25) | 2.4982 | 2.6263 | 2.9958 | 5.5169 | 5.7874 | 6.9134 |
| (0.417, 0.5, 0.125) | 2.4533 | 2.7189 | 3.2023 | 6.1412 | 6.4567 | 6.6102 |
| (0.417, 0.5, 0.5) | 2.4565 | 2.7297 | 3.2021 | 6.1904 | 6.4587 | 6.5680 |
| (0.417, 0.5, 0.25) | 2.4543 | 2.7220 | 3.2018 | 6.1489 | 6.4925 | 6.5971 |
| (0.417, 0.5, 0.375) | 2.4556 | 2.7265 | 3.2017 | 6.1679 | 6.4991 | 6.5792 |
| (0.417, 0.417, −0.125) | 2.4515 | 2.7180 | 3.2013 | 6.0933 | 6.3540 | 6.5891 |
| (0.417, 0.417, −0.25) | 2.4532 | 2.7225 | 3.2012 | 6.1362 | 6.3037 | 6.5887 |
| (0.417, 0.417, 0) | 2.4499 | 2.7151 | 3.2007 | 6.0640 | 6.4040 | 6.5941 |
| (0.417, 0.417, −0.375) | 2.4541 | 2.7259 | 3.2003 | 6.1608 | 6.2861 | 6.5963 |
| (0.417, 0.417, 0.125) | 2.4495 | 2.7153 | 3.1998 | 6.0548 | 6.4379 | 6.6014 |
| (0.417, 0.417, 0.5) | 2.4538 | 2.7262 | 3.1993 | 6.1334 | 6.3327 | 6.6106 |
| (0.417, 0.417, 0.25) | 2.4505 | 2.7187 | 3.1990 | 6.0660 | 6.4363 | 6.6147 |
| (0.417, 0.417, 0.375) | 2.4524 | 2.7232 | 3.1988 | 6.0945 | 6.3947 | 6.6217 |
| (0, 0, 0.375) | 2.5137 | 2.6306 | 2.9967 | 5.5286 | 5.7589 | 6.9149 |
| (0.083, 0, 0) | 2.4643 | 2.6488 | 2.9987 | 5.5292 | 5.8562 | 6.8728 |
| (0.083, 0.083, 0) | 2.4715 | 2.6310 | 3.0089 | 5.5313 | 5.8576 | 6.9001 |
| (0.5, 0.333, −0.25) | 2.4403 | 2.7582 | 3.1882 | 6.1421 | 6.3566 | 6.5890 |
| (0.083, 0, 0.125) | 2.4660 | 2.6525 | 2.9987 | 5.5317 | 5.8494 | 6.8735 |
| (0.5, 0.333, 0) | 2.4387 | 2.7533 | 3.1876 | 6.0756 | 6.4405 | 6.6132 |
| (0.5, 0.333, 0.5) | 2.4400 | 2.7637 | 3.1875 | 6.1336 | 6.4009 | 6.5985 |
| (0, 0.083, 0) | 2.4782 | 2.6299 | 2.9939 | 5.5325 | 5.8571 | 6.8971 |
| (0.5, 0.333, 0.25) | 2.4386 | 2.7586 | 3.1870 | 6.0736 | 6.4910 | 6.6159 |
| (0, 0.083, −0.125) | 2.4839 | 2.6326 | 2.9951 | 5.5329 | 5.8495 | 6.8972 |
| (0.083, 0.083, −0.125) | 2.4810 | 2.6320 | 3.0102 | 5.5340 | 5.8448 | 6.9000 |
| (0, 0, 0.5) | 2.5197 | 2.6327 | 2.9971 | 5.5343 | 5.7462 | 6.9154 |
| (0.083, 0, −0.125) | 2.4734 | 2.6491 | 2.9995 | 5.5361 | 5.8391 | 6.8732 |
| (0.083, 0.083, 0.125) | 2.4740 | 2.6334 | 3.0082 | 5.5380 | 5.8468 | 6.9011 |
| (0, 0.083, 0.125) | 2.4854 | 2.6299 | 2.9938 | 5.5412 | 5.8412 | 6.8986 |
| (0, 0.083, −0.25) | 2.4983 | 2.6373 | 2.9966 | 5.5426 | 5.8225 | 6.8986 |
| (0.083, 0, 0.25) | 2.4768 | 2.6587 | 2.9995 | 5.5433 | 5.8219 | 6.8749 |
| (0.083, 0.083, −0.25) | 2.4962 | 2.6365 | 3.0115 | 5.5459 | 5.8149 | 6.9007 |
| (0.083, 0, −0.25) | 2.4877 | 2.6541 | 3.0006 | 5.5508 | 5.8063 | 6.8743 |
| (0.333, 0.5, −0.25) | 2.4682 | 2.7270 | 3.1685 | 6.1786 | 6.3656 | 6.5862 |
| (0.083, 0.083, 0.25) | 2.4865 | 2.6383 | 3.0085 | 5.5519 | 5.8171 | 6.9024 |
| (0.333, 0.5, 0.5) | 2.4691 | 2.7303 | 3.1676 | 6.1809 | 6.3912 | 6.5994 |
| (0.333, 0.5, 0) | 2.4646 | 2.7173 | 3.1664 | 6.1152 | 6.4444 | 6.6030 |
| (0.333, 0.5, 0.25) | 2.4656 | 2.7204 | 3.1656 | 6.1192 | 6.4787 | 6.6095 |
| (0, 0.083, 0.25) | 2.5010 | 2.6331 | 2.9947 | 5.5560 | 5.8093 | 6.9005 |
| (0.333, 0.333, −0.25) | 2.4595 | 2.7108 | 3.1611 | 5.9671 | 6.1472 | 6.6925 |
| (0, 0.083, −0.375) | 2.5125 | 2.6418 | 2.9975 | 5.5588 | 5.7895 | 6.9004 |
| (0.083, 0, 0.375) | 2.4900 | 2.6645 | 3.0006 | 5.5599 | 5.7873 | 6.8759 |
| (0.333, 0.333, 0) | 2.4528 | 2.7007 | 3.1595 | 5.8958 | 6.2542 | 6.7020 |
| (0.333, 0.333, 0.5) | 2.4601 | 2.7154 | 3.1587 | 6.0057 | 6.1100 | 6.7120 |
| (0.333, 0.333, 0.25) | 2.4536 | 2.7049 | 3.1572 | 5.9128 | 6.2382 | 6.7256 |
| (0.083, 0.083, −0.375) | 2.5074 | 2.6427 | 3.0118 | 5.5626 | 5.7827 | 6.9017 |
| (0.083, 0, −0.375) | 2.4977 | 2.6614 | 3.0014 | 5.5668 | 5.7749 | 6.8753 |
| (0.083, 0.083, 0.375) | 2.5008 | 2.6438 | 3.0096 | 5.5673 | 5.7838 | 6.9030 |
| (0, 0.083, 0.375) | 2.5148 | 2.6387 | 2.9961 | 5.5701 | 5.7785 | 6.9017 |
| (0.083, 0, 0.5) | 2.4983 | 2.6660 | 3.0013 | 5.5715 | 5.7660 | 6.8760 |
| (0, 0.083, 0.5) | 2.5190 | 2.6427 | 2.9972 | 5.5718 | 5.7696 | 6.9016 |
| (0.083, 0.083, 0.5) | 2.5090 | 2.6461 | 3.0110 | 5.5731 | 5.7683 | 6.9027 |
| (0.167, 0.083, 0) | 2.4518 | 2.6749 | 3.0307 | 5.5795 | 5.9179 | 6.8355 |
| (0.083, −0.083, 0) | 2.4652 | 2.6791 | 2.9875 | 5.5826 | 5.9169 | 6.8296 |
| (0.083, −0.083, 0.125) | 2.4662 | 2.6835 | 2.9884 | 5.5827 | 5.9126 | 6.8302 |
| (0.167, 0.083, 0.125) | 2.4507 | 2.6782 | 3.0298 | 5.5842 | 5.9123 | 6.8371 |
| (0.167, 0.083, −0.125) | 2.4600 | 2.6770 | 3.0320 | 5.5885 | 5.8959 | 6.8341 |
| (0.083, 0.167, 0) | 2.4859 | 2.6285 | 3.0171 | 5.5893 | 5.9207 | 6.8995 |
| (0.083, 0.167, −0.125) | 2.4939 | 2.6309 | 3.0191 | 5.5912 | 5.9089 | 6.8982 |
| (0.083, −0.083, −0.125) | 2.4729 | 2.6795 | 2.9879 | 5.5956 | 5.8938 | 6.8303 |
| (0.083, −0.083, 0.25) | 2.4746 | 2.6906 | 2.9901 | 5.5961 | 5.8830 | 6.8319 |
| (0.333, −0.333, 0.5) | 2.4528 | 2.8008 | 3.1228 | 6.2114 | 6.5281 | 6.7233 |
| (0.5, 0.167, 0.5) | 2.4201 | 2.8405 | 3.1219 | 6.0928 | 6.3906 | 6.5127 |
| (0.5, 0.167, −0.25) | 2.4210 | 2.8349 | 3.1208 | 6.0912 | 6.3606 | 6.5030 |
| (0.333, −0.333, −0.25) | 2.4539 | 2.7965 | 3.1207 | 6.1926 | 6.5153 | 6.7256 |
| (0.333, −0.333, 0.25) | 2.4496 | 2.7934 | 3.1199 | 6.1842 | 6.5063 | 6.7495 |
| (0.083, 0.167, 0.125) | 2.4890 | 2.6295 | 3.0161 | 5.5999 | 5.9059 | 6.9017 |
| (0.5, 0.167, 0.25) | 2.4210 | 2.8346 | 3.1196 | 6.0290 | 6.4695 | 6.5514 |
| (0.5, 0.167, 0) | 2.4216 | 2.8291 | 3.1185 | 6.0252 | 6.4301 | 6.5500 |
| (0.167, 0.083, 0.25) | 2.4572 | 2.6852 | 3.0297 | 5.6015 | 5.8809 | 6.8380 |
| (0.333, −0.333, 0) | 2.4506 | 2.7892 | 3.1177 | 6.1681 | 6.4864 | 6.7880 |
| (0.167, 0, 0) | 2.4476 | 2.7087 | 3.0106 | 5.6021 | 5.9454 | 6.7842 |
| (0.167, 0, 0.125) | 2.4464 | 2.7126 | 3.0104 | 5.6034 | 5.9430 | 6.7864 |
| (0.083, 0.167, −0.25) | 2.5073 | 2.6362 | 3.0209 | 5.6058 | 5.8763 | 6.8983 |
| (0.333, 0.167, −0.25) | 2.4366 | 2.7599 | 3.1115 | 5.8570 | 6.0469 | 6.6827 |
| (0.333, 0.167, 0.5) | 2.4350 | 2.7668 | 3.1101 | 5.8983 | 6.0039 | 6.6918 |
| (0.333, 0.167, 0) | 2.4301 | 2.7503 | 3.1096 | 5.7831 | 6.1579 | 6.6906 |
| (0.167, 0.083, −0.25) | 2.4703 | 2.6839 | 3.0331 | 5.6101 | 5.8558 | 6.8337 |
| (0.333, 0.167, 0.25) | 2.4289 | 2.7570 | 3.1083 | 5.8006 | 6.1382 | 6.7003 |
| (0.167, 0.167, 0) | 2.4647 | 2.6529 | 3.0486 | 5.6116 | 5.9501 | 6.8662 |
| (0.25, 0.25, −0.25) | 2.4697 | 2.6901 | 3.1062 | 5.7870 | 6.0057 | 6.7941 |
| (0.25, 0.25, −0.375) | 2.4730 | 2.6962 | 3.1056 | 5.8327 | 5.9494 | 6.7962 |
| (0.25, 0.25, −0.125) | 2.4635 | 2.6828 | 3.1054 | 5.7527 | 6.0582 | 6.7969 |
| (0, 0.167, 0) | 2.4859 | 2.6534 | 2.9918 | 5.6147 | 5.9492 | 6.8669 |
| (0, 0.167, −0.125) | 2.4899 | 2.6573 | 2.9938 | 5.6150 | 5.9416 | 6.8663 |
| (0.25, 0.25, 0.5) | 2.4717 | 2.6971 | 3.1038 | 5.8441 | 5.9407 | 6.8021 |
| (0.25, 0.25, 0) | 2.4578 | 2.6786 | 3.1037 | 5.7374 | 6.0887 | 6.8035 |
| (0.167, 0, −0.125) | 2.4545 | 2.7106 | 3.0116 | 5.6162 | 5.9183 | 6.7825 |
| (0.25, 0.25, 0.125) | 2.4565 | 2.6795 | 3.1021 | 5.7419 | 6.0870 | 6.8099 |
| (0.25, 0.25, 0.375) | 2.4668 | 2.6924 | 3.1021 | 5.8030 | 5.9964 | 6.8087 |
| (0.25, 0.25, 0.25) | 2.4604 | 2.6851 | 3.1014 | 5.7649 | 6.0526 | 6.8121 |
| (0.083, −0.083, −0.25) | 2.4845 | 2.6852 | 2.9893 | 5.6183 | 5.8530 | 6.8316 |
| (0.167, 0.167, −0.125) | 2.4730 | 2.6558 | 3.0505 | 5.6184 | 5.9305 | 6.8638 |
| (0.167, 0.167, 0.125) | 2.4642 | 2.6551 | 3.0473 | 5.6194 | 5.9414 | 6.8683 |
| (0.167, 0, 0.25) | 2.4512 | 2.7202 | 3.0111 | 5.6199 | 5.9120 | 6.7881 |
| (0.083, 0.167, 0.25) | 2.5011 | 2.6339 | 3.0165 | 5.6199 | 5.8704 | 6.9031 |
| (0.083, −0.083, 0.375) | 2.4853 | 2.6969 | 2.9915 | 5.6199 | 5.8412 | 6.8332 |
| (0.167, 0.083, 0.375) | 2.4670 | 2.6924 | 3.0306 | 5.6266 | 5.8372 | 6.8377 |
| (0, 0.167, 0.125) | 2.4922 | 2.6533 | 2.9914 | 5.6282 | 5.9283 | 6.8695 |
| (0.083, 0.167, −0.375) | 2.5177 | 2.6419 | 3.0213 | 5.6292 | 5.8378 | 6.8997 |
| (0, 0.167, −0.25) | 2.5008 | 2.6635 | 2.9962 | 5.6297 | 5.9095 | 6.8680 |
| (0.25, 0.167, −0.25) | 2.4560 | 2.7107 | 3.0840 | 5.7284 | 5.9492 | 6.7828 |
| (0.25, 0.167, −0.375) | 2.4589 | 2.7174 | 3.0835 | 5.7710 | 5.8956 | 6.7839 |
| (0.167, 0.083, −0.375) | 2.4761 | 2.6918 | 3.0330 | 5.6362 | 5.8161 | 6.8344 |
| (0.25, 0.167, −0.125) | 2.4496 | 2.7034 | 3.0833 | 5.6948 | 6.0014 | 6.7847 |
| (0.25, 0.167, 0.5) | 2.4569 | 2.7194 | 3.0820 | 5.7787 | 5.8906 | 6.7874 |
| (0.25, 0.167, 0) | 2.4435 | 2.6999 | 3.0817 | 5.6791 | 6.0326 | 6.7885 |
| (0.25, 0.167, 0.375) | 2.4512 | 2.7154 | 3.0805 | 5.7402 | 5.9439 | 6.7915 |
| (0.25, 0.167, 0.125) | 2.4415 | 2.7019 | 3.0804 | 5.6826 | 6.0319 | 6.7922 |
| (0.167, 0.167, −0.25) | 2.4835 | 2.6627 | 3.0516 | 5.6394 | 5.8911 | 6.8624 |
| (0.25, 0.167, 0.25) | 2.4448 | 2.7081 | 3.0799 | 5.7040 | 5.9987 | 6.7934 |
| (0.167, 0.167, 0.25) | 2.4717 | 2.6613 | 3.0470 | 5.6397 | 5.9072 | 6.8690 |
| (0.083, −0.083, −0.375) | 2.4924 | 2.6932 | 2.9910 | 5.6408 | 5.8150 | 6.8328 |
| (0.083, 0.167, 0.375) | 2.5138 | 2.6400 | 3.0181 | 5.6413 | 5.8314 | 6.9031 |
| (0.083, −0.083, 0.5) | 2.4925 | 2.6982 | 2.9919 | 5.6422 | 5.8093 | 6.8335 |
| (0.167, 0, −0.25) | 2.4631 | 2.7177 | 3.0128 | 5.6433 | 5.8724 | 6.7823 |
| (0.167, 0.083, 0.5) | 2.4746 | 2.6954 | 3.0320 | 5.6454 | 5.8062 | 6.8361 |
| (0.5, 0, 0.5) | 2.4116 | 2.8934 | 3.0737 | 6.1026 | 6.4055 | 6.5217 |
| (0.167, 0.333, −0.25) | 2.5063 | 2.6728 | 3.0736 | 5.8625 | 6.0929 | 6.8045 |
| (0.167, 0.333, 0.5) | 2.5111 | 2.6794 | 3.0728 | 5.9362 | 6.0067 | 6.8166 |
| (0.083, 0.167, 0.5) | 2.5201 | 2.6437 | 3.0201 | 5.6472 | 5.8160 | 6.9016 |
| (0.5, 0, 0.25) | 2.4130 | 2.8874 | 3.0711 | 6.0666 | 6.4043 | 6.5447 |
| (0.167, 0, 0.375) | 2.4592 | 2.7275 | 3.0123 | 5.6485 | 5.8646 | 6.7878 |
| (0.167, 0.333, 0) | 2.4953 | 2.6604 | 3.0688 | 5.8172 | 6.1691 | 6.8092 |
| (0.5, 0, 0) | 2.4139 | 2.8815 | 3.0685 | 6.0359 | 6.3858 | 6.6283 |
| (0.167, 0.333, 0.25) | 2.5011 | 2.6663 | 3.0681 | 5.8520 | 6.1203 | 6.8227 |
| (0, 0.167, 0.25) | 2.5045 | 2.6577 | 2.9928 | 5.6521 | 5.8875 | 6.8723 |
| (0.167, 0.25, −0.375) | 2.5036 | 2.6645 | 3.0661 | 5.7645 | 5.9241 | 6.8538 |
| (0.167, 0.25, −0.25) | 2.4980 | 2.6580 | 3.0661 | 5.7282 | 5.9733 | 6.8522 |
| (0.167, 0.25, −0.125) | 2.4892 | 2.6507 | 3.0646 | 5.7030 | 6.0166 | 6.8546 |
| (0.167, 0.25, 0.5) | 2.5037 | 2.6658 | 3.0644 | 5.7857 | 5.9022 | 6.8583 |
| (0, 0.167, −0.375) | 2.5120 | 2.6688 | 2.9977 | 5.6557 | 5.8668 | 6.8707 |
| (0.167, 0.25, 0) | 2.4826 | 2.6466 | 3.0624 | 5.6948 | 6.0374 | 6.8597 |
| (0.167, 0.25, 0.375) | 2.4984 | 2.6609 | 3.0622 | 5.7622 | 5.9376 | 6.8633 |
| (0.167, 0.25, 0.125) | 2.4828 | 2.6477 | 3.0608 | 5.7039 | 6.0273 | 6.8644 |
| (0.167, 0.25, 0.25) | 2.4897 | 2.6533 | 3.0608 | 5.7282 | 5.9894 | 6.8659 |
| (0.167, 0.5, 0.5) | 2.5013 | 2.7493 | 3.0586 | 6.1697 | 6.3736 | 6.7012 |
| (0.25, 0.083, −0.375) | 2.4483 | 2.7513 | 3.0576 | 5.7718 | 5.8831 | 6.7334 |
| (0.25, 0.083, −0.25) | 2.4463 | 2.7441 | 3.0576 | 5.7269 | 5.9393 | 6.7315 |
| (0.25, 0.083, 0.5) | 2.4459 | 2.7540 | 3.0568 | 5.7722 | 5.8852 | 6.7376 |
| (0.25, 0.083, −0.125) | 2.4409 | 2.7368 | 3.0567 | 5.6900 | 5.9953 | 6.7329 |
| (0.167, 0.5, −0.25) | 2.4992 | 2.7435 | 3.0558 | 6.1325 | 6.4105 | 6.6857 |

BoltzTraP2 returned 3.2158 eV for the valence band's top and 5.5038 eV for the conduction band's bottom. Their difference is a gap of 2.288 eV, against 2.314 eV in the run that relaxed the cell, which had rVV10 and other settings. A semilocal gap is too narrow, and a hybrid functional widens it by mixing in exact exchange. In separate runs in our DFT code, the dielectric-dependent hybrid of r²SCAN made this state's gap 1.902 eV wider than r²SCAN did, so for transport the two sides were moved that much further apart. That matters only for carriers that heat excites across it, and leaves the masses as they are.

A series can swing between its points, so 40 further k-points beside the edges were calculated and kept out of the fit:

| k | V1 calculated | V1 fitted | C1 calculated | C1 fitted |
| --- | --- | --- | --- | --- |
| (0.005, −0.012, −0.011) | 2.9944 | 2.9944 | 5.5048 | 5.5048 |
| (−0.026, −0.009, 0.028) | 2.9953 | 2.9953 | 5.5060 | 5.5060 |
| (−0.016, 0.032, −0.071) | 2.9940 | 2.9940 | 5.5110 | 5.5110 |
| (−0.068, 0.059, 0.057) | 2.9909 | 2.9909 | 5.5534 | 5.5535 |
| (0.005, −0.012, 0.239) | 2.9957 | 2.9958 | 5.5158 | 5.5158 |
| (−0.026, −0.009, 0.278) | 2.9971 | 2.9971 | 5.5223 | 5.5223 |
| (−0.016, 0.032, 0.179) | 2.9944 | 2.9944 | 5.5213 | 5.5213 |
| (−0.068, 0.059, 0.307) | 2.9931 | 2.9931 | 5.5872 | 5.5872 |
| (0.005, −0.012, 0.489) | 2.9970 | 2.9970 | 5.5353 | 5.5353 |
| (−0.026, −0.009, −0.472) | 2.9977 | 2.9978 | 5.5368 | 5.5369 |
| (−0.016, 0.032, 0.429) | 2.9963 | 2.9963 | 5.5435 | 5.5436 |
| (−0.068, 0.059, −0.443) | 2.9944 | 2.9944 | 5.5920 | 5.5922 |
| (0.171, −0.012, −0.011) | 3.0085 | 3.0086 | 5.6159 | 5.6160 |
| (0.14, −0.009, 0.028) | 3.0042 | 3.0042 | 5.5783 | 5.5783 |
| (0.15, 0.032, −0.071) | 3.0155 | 3.0155 | 5.5754 | 5.5754 |
| (0.099, 0.059, 0.057) | 3.0087 | 3.0087 | 5.5325 | 5.5325 |
| (0.171, 0.155, −0.011) | 3.0483 | 3.0483 | 5.6067 | 5.6068 |
| (0.14, 0.158, 0.028) | 3.0365 | 3.0365 | 5.5936 | 5.5935 |
| (0.15, 0.199, −0.071) | 3.0486 | 3.0486 | 5.6330 | 5.6331 |
| (0.099, 0.226, 0.057) | 3.0267 | 3.0266 | 5.6612 | 5.6612 |
| (−0.495, 0.322, −0.011) | 3.1830 | 3.1832 | 6.0762 | 6.0766 |
| (0.474, 0.325, 0.028) | 3.1866 | 3.1865 | 6.0357 | 6.0353 |
| (0.484, 0.365, −0.071) | 3.1984 | 3.1983 | 6.0940 | 6.0965 |
| (0.432, 0.392, 0.057) | 3.1999 | 3.1999 | 6.0444 | 6.0429 |
| (−0.495, 0.322, 0.489) | 3.1832 | 3.1833 | 6.1292 | 6.1296 |
| (0.474, 0.325, −0.472) | 3.1865 | 3.1864 | 6.1172 | 6.1175 |
| (0.484, 0.365, 0.429) | 3.1971 | 3.1970 | 6.1180 | 6.1189 |
| (0.432, 0.392, −0.443) | 3.1994 | 3.1993 | 6.1392 | 6.1395 |
| (−0.495, 0.488, −0.011) | 3.2156 | 3.2157 | 6.1655 | 6.1652 |
| (0.474, 0.491, 0.028) | 3.2146 | 3.2146 | 6.1592 | 6.1598 |
| (0.484, −0.468, −0.071) | 3.2139 | 3.2139 | 6.1631 | 6.1626 |
| (0.432, −0.441, 0.057) | 3.2005 | 3.2005 | 6.1758 | 6.1675 |
| (−0.495, 0.488, 0.239) | 3.2149 | 3.2149 | 6.1757 | 6.1760 |
| (0.474, 0.491, 0.278) | 3.2135 | 3.2135 | 6.1687 | 6.1693 |
| (0.484, −0.468, 0.179) | 3.2135 | 3.2136 | 6.1786 | 6.1770 |
| (0.432, −0.441, 0.307) | 3.2000 | 3.2001 | 6.1938 | 6.1896 |
| (−0.495, 0.488, 0.489) | 3.2140 | 3.2141 | 6.1944 | 6.1944 |
| (0.474, 0.491, −0.472) | 3.2132 | 3.2132 | 6.1946 | 6.1944 |
| (0.484, −0.468, 0.429) | 3.2125 | 3.2126 | 6.1958 | 6.1951 |
| (0.432, −0.441, −0.443) | 3.2003 | 3.2004 | 6.2025 | 6.1997 |

Over all the bands, weighted by how near each level is to its edge, the root mean square miss is 0.1 meV. The series doesn't overshoot the calculated edges.

#### Valleys and band edges

A valley is a minimum of a band's distance from the gap. Minima with a barrier of under 15 meV between them count as one valley, which is placed at a point of symmetry if it holds one, and its depth is that of its lowest point. These lie within 0.3 eV of their edge. Copies are those that symmetry makes, less any that are joined in that way, and more copies or bands hold more carriers at the same energy.

| Carriers | k | Depth (eV) | Copies | Bands |
| --- | --- | --- | --- | --- |
| holes | (0.5, 0.5, 0) | 0.000 | 1 | 1 |
| electrons | (0, 0, 0) | 0.000 | 1 | 1 |
| electrons | (0, 0, 0.5) | 0.242 | 1 | 1 |

The highest valence band is 0.25 eV wide among the calculated points, and the lowest conduction band 0.71 eV.

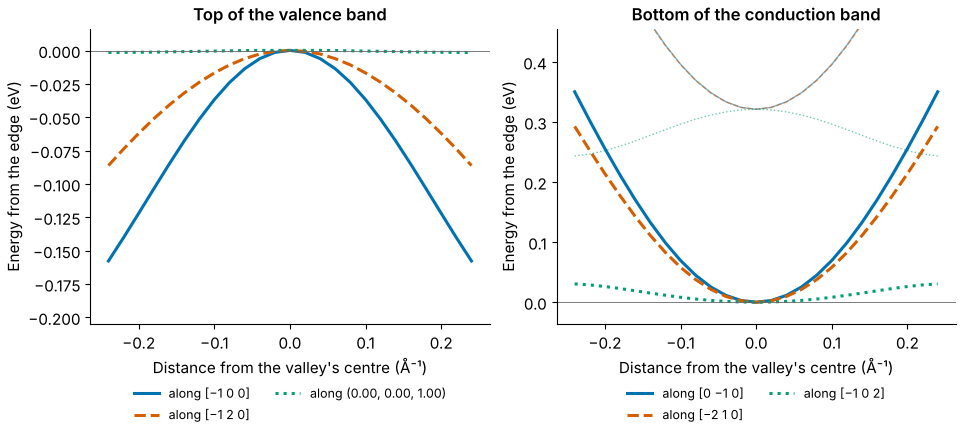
The interpolated bands of ordering F1-3 of K4TlSb6AuO18 (F1) near each edge, in r²SCAN, along the three principal axes of that side's conductivity. Thick lines are the band at the edge, and thin ones any of the next three that come into view. The two panels have their own scales.

The band at the holes' edge, in eV from that edge, through k = (0.5, 0.5, 0):

| Distance (Å⁻¹) | Along [−1 0 0] | Along [−1 2 0] | Along (0.00, 0.00, 1.00) |
| --- | --- | --- | --- |
| −0.24 | −0.1577 | −0.0862 | −0.0015 |
| −0.22 | −0.1402 | −0.0738 | −0.0014 |
| −0.20 | −0.1220 | −0.0621 | −0.0013 |
| −0.18 | −0.1036 | −0.0511 | −0.0012 |
| −0.16 | −0.0854 | −0.0410 | −0.0010 |
| −0.14 | −0.0679 | −0.0319 | −0.0008 |
| −0.12 | −0.0516 | −0.0238 | −0.0006 |
| −0.10 | −0.0368 | −0.0168 | −0.0004 |
| −0.08 | −0.0240 | −0.0108 | −0.0002 |
| −0.06 | −0.0137 | −0.0061 | 0.0000 |
| −0.04 | −0.0061 | −0.0026 | 0.0001 |
| −0.02 | −0.0014 | −0.0006 | 0.0001 |
| 0.00 | 0.0001 | 0.0001 | 0.0001 |
| 0.02 | −0.0014 | −0.0006 | 0.0001 |
| 0.04 | −0.0061 | −0.0026 | 0.0001 |
| 0.06 | −0.0137 | −0.0061 | 0.0000 |
| 0.08 | −0.0240 | −0.0108 | −0.0002 |
| 0.10 | −0.0368 | −0.0168 | −0.0004 |
| 0.12 | −0.0516 | −0.0238 | −0.0006 |
| 0.14 | −0.0679 | −0.0319 | −0.0008 |
| 0.16 | −0.0854 | −0.0410 | −0.0010 |
| 0.18 | −0.1036 | −0.0511 | −0.0012 |
| 0.20 | −0.1220 | −0.0621 | −0.0013 |
| 0.22 | −0.1402 | −0.0738 | −0.0014 |
| 0.24 | −0.1577 | −0.0862 | −0.0015 |

Its rise is its mean move away from the gap at ±0.04 Å⁻¹, and a parabola has m/mₑ = 3.81 eV Å² × k² over that rise. These masses are the fitted series' at this one point, and the next section's average over all the warm carriers.

| Along | Rise (meV) | Mass (mₑ) |
| --- | --- | --- |
| [−1 0 0] | 6.20 | 0.98 |
| [−1 2 0] | 2.70 | 2.3 |
| (0.00, 0.00, 1.00) | 0.00 | flat |

The band at the electrons' edge, in eV from that edge, through k = (0, 0, 0):

| Distance (Å⁻¹) | Along [0 −1 0] | Along [−2 1 0] | Along [−1 0 2] |
| --- | --- | --- | --- |
| −0.24 | 0.3504 | 0.2928 | 0.0305 |
| −0.22 | 0.3021 | 0.2526 | 0.0288 |
| −0.20 | 0.2557 | 0.2140 | 0.0261 |
| −0.18 | 0.2118 | 0.1774 | 0.0228 |
| −0.16 | 0.1707 | 0.1429 | 0.0190 |
| −0.14 | 0.1329 | 0.1112 | 0.0152 |
| −0.12 | 0.0990 | 0.0828 | 0.0116 |
| −0.10 | 0.0695 | 0.0581 | 0.0082 |
| −0.08 | 0.0449 | 0.0376 | 0.0053 |
| −0.06 | 0.0254 | 0.0214 | 0.0030 |
| −0.04 | 0.0114 | 0.0096 | 0.0014 |
| −0.02 | 0.0029 | 0.0024 | 0.0004 |
| 0.00 | 0.0000 | 0.0000 | 0.0000 |
| 0.02 | 0.0029 | 0.0024 | 0.0004 |
| 0.04 | 0.0114 | 0.0096 | 0.0014 |
| 0.06 | 0.0254 | 0.0214 | 0.0030 |
| 0.08 | 0.0449 | 0.0376 | 0.0053 |
| 0.10 | 0.0695 | 0.0581 | 0.0082 |
| 0.12 | 0.0990 | 0.0828 | 0.0116 |
| 0.14 | 0.1329 | 0.1112 | 0.0152 |
| 0.16 | 0.1707 | 0.1429 | 0.0190 |
| 0.18 | 0.2118 | 0.1774 | 0.0228 |
| 0.20 | 0.2557 | 0.2140 | 0.0261 |
| 0.22 | 0.3021 | 0.2526 | 0.0288 |
| 0.24 | 0.3504 | 0.2928 | 0.0305 |

Its rises and masses are found in the same way.

| Along | Rise (meV) | Mass (mₑ) |
| --- | --- | --- |
| [0 −1 0] | 11.40 | 0.53 |
| [−2 1 0] | 9.60 | 0.63 |
| [−1 0 2] | 1.40 | 4.4 |

#### Effective masses

The mass that counts for conduction averages over every valley and band that the carriers occupy. With one time τ between collisions, σ = ne²τ/m, so the calculated σ/τ and n give the tensor 1/m without any knowledge of τ.

For holes at 300 K, BoltzTraP2 returned these densities and conductivities, with σ/τ in 10¹⁶ S/(m s):

| Fermi level into the band (eV) | Holes per cm³ | xx | xy | xz | yy | yz | zz |
| --- | --- | --- | --- | --- | --- | --- | --- |
| −0.240 | 1.28×10¹⁶ | 0.0310 | 0.0018 | 0.0000 | 0.0136 | 0.0000 | 0.0000 |
| −0.220 | 2.78×10¹⁶ | 0.0672 | 0.0040 | 0.0000 | 0.0295 | 0.0000 | 0.0000 |
| −0.200 | 6.02×10¹⁶ | 0.1456 | 0.0086 | −0.0001 | 0.0639 | 0.0000 | 0.0001 |
| −0.180 | 1.30×10¹⁷ | 0.3154 | 0.0187 | −0.0002 | 0.1384 | 0.0001 | 0.0002 |
| −0.160 | 2.82×10¹⁷ | 0.6834 | 0.0406 | −0.0003 | 0.2999 | 0.0002 | 0.0005 |
| −0.140 | 6.12×10¹⁷ | 1.4795 | 0.0878 | −0.0007 | 0.6492 | 0.0003 | 0.0010 |
| −0.120 | 1.32×10¹⁸ | 3.1986 | 0.1897 | −0.0016 | 1.4036 | 0.0007 | 0.0022 |
| −0.100 | 2.85×10¹⁸ | 6.8941 | 0.4082 | −0.0034 | 3.0250 | 0.0016 | 0.0047 |
| −0.080 | 6.11×10¹⁸ | 14.7637 | 0.8704 | −0.0073 | 6.4772 | 0.0034 | 0.0101 |
| −0.060 | 1.29×10¹⁹ | 31.1960 | 1.8229 | −0.0152 | 13.6825 | 0.0073 | 0.0213 |
| −0.040 | 2.68×10¹⁹ | 64.1920 | 3.6818 | −0.0302 | 28.1372 | 0.0154 | 0.0437 |
| −0.020 | 5.29×10¹⁹ | 125.8690 | 6.9540 | −0.0557 | 55.1046 | 0.0318 | 0.0858 |
| 0.000 | 9.78×10¹⁹ | 228.7370 | 11.7661 | −0.0922 | 99.9058 | 0.0619 | 0.1581 |

Between those rows, the 1.0×10¹⁷ holes per cm³ of a net doping of 10¹⁷ have this σ/τ, in the same unit:

```
    0.2420     0.0144    -0.0001
    0.0144     0.1062     0.0001
   -0.0001     0.0001     0.0002
```

Dividing by ne²/mₑ = 0.2818, also in that unit, gives 1/m in 1/mₑ:

```
    0.859     0.051     0.000
    0.051     0.377     0.000
    0.000     0.000     0.001
```

Its principal masses are 1.2 along [1 0 0], 2.7 along [−1 2 0] and over 30 along (0.00, 0.00, 1.00). The conductivity mass of grains side by side is their harmonic mean, 2.43 mₑ. The Fermi level lies 0.187 eV from the edge, inside the gap, where one parabolic band of free electrons would hold 1.82×10¹⁶ per cm³. The density-of-states mass is therefore (1.00×10¹⁷/1.82×10¹⁶)^(2/3) = 3.11 mₑ.

With four different tenths of the k-points left out of the fit, though never the two at the edges, the conductivity mass is 2.426, 2.425, 2.426 and 2.429. Its largest change, 0.0020 mₑ, is taken as the error from the sampling.

For electrons at 300 K, BoltzTraP2 returned these densities and conductivities, with σ/τ in 10¹⁶ S/(m s):

| Fermi level into the band (eV) | Electrons per cm³ | xx | xy | xz | yy | yz | zz |
| --- | --- | --- | --- | --- | --- | --- | --- |
| −0.200 | 1.29×10¹⁶ | 0.0637 | 0.0032 | 0.0008 | 0.0692 | 0.0017 | 0.0052 |
| −0.180 | 2.80×10¹⁶ | 0.1380 | 0.0069 | 0.0017 | 0.1499 | 0.0038 | 0.0113 |
| −0.160 | 6.07×10¹⁶ | 0.2991 | 0.0149 | 0.0038 | 0.3249 | 0.0081 | 0.0245 |
| −0.140 | 1.32×10¹⁷ | 0.6478 | 0.0323 | 0.0082 | 0.7036 | 0.0176 | 0.0531 |
| −0.120 | 2.85×10¹⁷ | 1.4015 | 0.0700 | 0.0176 | 1.5222 | 0.0381 | 0.1147 |
| −0.100 | 6.14×10¹⁷ | 3.0255 | 0.1510 | 0.0379 | 3.2860 | 0.0819 | 0.2474 |
| −0.080 | 1.32×10¹⁸ | 6.5009 | 0.3243 | 0.0810 | 7.0602 | 0.1749 | 0.5303 |
| −0.060 | 2.81×10¹⁸ | 13.8335 | 0.6892 | 0.1700 | 15.0212 | 0.3673 | 1.1226 |
| −0.040 | 5.86×10¹⁸ | 28.8675 | 1.4344 | 0.3455 | 31.3360 | 0.7458 | 2.3180 |
| −0.020 | 1.18×10¹⁹ | 58.0937 | 2.8733 | 0.6601 | 63.0244 | 1.4238 | 4.5730 |
| 0.000 | 2.23×10¹⁹ | 110.1460 | 5.4107 | 1.1425 | 119.3840 | 2.4615 | 8.3887 |
| +0.020 | 3.90×10¹⁹ | 192.3060 | 9.3776 | 1.7333 | 208.1880 | 3.7321 | 13.9935 |
| +0.040 | 6.20×10¹⁹ | 305.5530 | 14.8404 | 2.2871 | 330.3970 | 4.9340 | 21.1696 |
| +0.060 | 9.05×10¹⁹ | 443.5140 | 21.5977 | 2.6807 | 479.1200 | 5.8268 | 29.5580 |

Between those rows, the 1.0×10¹⁷ electrons per cm³ of a net doping of 10¹⁷ have this σ/τ, in the same unit:

```
    0.4924     0.0246     0.0062
    0.0246     0.5348     0.0134
    0.0062     0.0134     0.0403
```

Dividing by ne²/mₑ = 0.2818, also in that unit, gives 1/m in 1/mₑ:

```
    1.747     0.087     0.022
    0.087     1.898     0.048
    0.022     0.048     0.143
```

Its principal masses are 0.52 along [0 1 0], 0.59 along [2 −1 0] and 7.1 along [−1 0 2]. The conductivity mass of grains side by side is their harmonic mean, 0.792 mₑ. The Fermi level lies 0.147 eV from the edge, inside the gap, where one parabolic band of free electrons would hold 8.47×10¹⁶ per cm³. The density-of-states mass is therefore (1.00×10¹⁷/8.47×10¹⁶)^(2/3) = 1.12 mₑ.

With four different tenths of the k-points left out of the fit, though never the two at the edges, the conductivity mass is 0.7919, 0.7917, 0.7922 and 0.7918. Its largest change, 3.4×10⁻⁴ mₑ, is taken as the error from the sampling. BoltzTraP2's four fits and sums, for both carriers, took 10 s on 4 CPUs (AMD EPYC).

Hotter carriers reach further from the edge, where a band is no longer a parabola and other valleys begin:

| Carriers | T (K) | Lightest | Middle | Heaviest | Conductivity mass | Density-of-states mass |
| --- | --- | --- | --- | --- | --- | --- |
| holes | 300 | 1.16 | 2.69 | over 30 | 2.43 | 3.11 |
| holes | 600 | 1.50 | 3.66 | over 30 | 3.19 | 2.66 |
| holes | 900 | 1.99 | 5.02 | over 30 | 4.27 | 2.44 |
| electrons | 300 | 0.516 | 0.586 | 7.06 | 0.792 | 1.12 |
| electrons | 600 | 0.533 | 0.605 | 7.86 | 0.821 | 1.03 |
| electrons | 900 | 0.563 | 0.646 | 7.37 | 0.867 | 0.980 |

#### Polarons

A carrier in a polar crystal polarises the ions round it, and drags that cloud along. The coupling comes from the gap between the electronic permittivity ε∞ and the static one ε₀, which were calculated with the infrared response:

```
    3.623     0.013     0.016
    0.013     3.587    -0.012
    0.016    -0.012     3.193
```

```
    8.348     0.138     0.142
    0.138     8.768    -0.055
    0.142    -0.055     6.627
```

For long waves along x, y and z the longitudinal modes are the zeros of ε(ω), and each contributes a part of 1/ε∞ − 1/ε₀, here divided by three for the mean over the directions. The strongest are:

| Wave along | Energy (meV) | Frequency (THz) | Part of 1/ε∞ − 1/ε₀ |
| --- | --- | --- | --- |
| y | 43.6 | 10.55 | 0.0083 |
| x | 43.6 | 10.55 | 0.0079 |
| x | 82.6 | 19.96 | 0.0067 |
| z | 89.0 | 21.51 | 0.0067 |
| z | 83.9 | 20.29 | 0.0066 |
| z | 25.0 | 6.04 | 0.0062 |
| y | 83.0 | 20.07 | 0.0055 |
| x | 83.2 | 20.13 | 0.0054 |
| y | 83.2 | 20.12 | 0.0049 |
| y | 82.4 | 19.93 | 0.0039 |
| y | 79.7 | 19.27 | 0.0036 |
| x | 82.1 | 19.86 | 0.0033 |
| y | 5.9 | 1.43 | 0.0030 |
| z | 27.1 | 6.56 | 0.0029 |
| x | 83.0 | 20.08 | 0.0028 |
| x | 81.4 | 19.69 | 0.0027 |
| z | 84.4 | 20.40 | 0.0026 |
| z | 25.0 | 6.04 | 0.0024 |
| y | 79.9 | 19.32 | 0.0024 |
| z | 8.7 | 2.09 | 0.0022 |
| y | 80.0 | 19.34 | 0.0022 |
| x | 6.5 | 1.57 | 0.0022 |
| y | 16.8 | 4.07 | 0.0020 |
| x | 79.7 | 19.26 | 0.0020 |
| z | 81.5 | 19.72 | 0.0019 |
| z | 24.2 | 5.86 | 0.0018 |
| y | 81.1 | 19.62 | 0.0018 |
| y | 82.5 | 19.95 | 0.0014 |
| x | 81.8 | 19.77 | 0.0014 |
| x | 81.3 | 19.65 | 0.0013 |

All of them add up to 0.1611. They are replaced by the one phonon that a slow carrier would absorb as often, which is 39.8 meV at 300 K.

For holes, with their conductivity mass at 300 K, Fröhlich's coupling is α = (1/ε∞ − 1/ε₀) √(m Ry/ħω) = 0.1611 × √(2.43 × 13.606/0.0398) = 4.64. Feynman's model ties the carrier by a spring to a second particle that stands for the cloud, and chooses its two frequencies v and w, in units of ω, to make the energy least. At 0 K they are 3.88 and 2.23, which binds the polaron by 199 meV. At 300 K the free energy is least for 7.05 and 3.41. The length √(ħ/mω) is 8.9 Å, so the radius is 8.9 × √(3v/(2(v² − w²))) = 4.7 Å. That is under 5 Å, no more than a few bonds, so the continuum fails: its binding isn't to be believed, and its mass and mobility aren't given. Such a carrier is likely to trap itself on one site and move by hopping.

For electrons, with their conductivity mass at 300 K, Fröhlich's coupling is α = (1/ε∞ − 1/ε₀) √(m Ry/ħω) = 0.1611 × √(0.792 × 13.606/0.0398) = 2.65. Feynman's model ties the carrier by a spring to a second particle that stands for the cloud, and chooses its two frequencies v and w, in units of ω, to make the energy least. At 0 K they are 3.35 and 2.62, which binds the polaron by 109 meV. At 300 K the free energy is least for 5.73 and 4.02. The length √(ħ/mω) is 15.6 Å, so the radius is 15.6 × √(3v/(2(v² − w²))) = 11 Å. That spans many atoms, so the continuum applies. The mass rises by a factor of about (v/w)² = 2.03, and Hellwarth and Biaggio's formula gives a mobility of 10 cm²/(V s).

| Carriers | T (K) | Phonon (meV) | α | v | w | Radius (Å) | Mobility (cm²/(V s)) |
| --- | --- | --- | --- | --- | --- | --- | --- |
| holes | 300 | 39.8 | 4.64 | 7.05 | 3.41 | 4.7 | none |
| holes | 600 | 42.8 | 4.47 | 10.77 | 6.51 | 4.0 | none |
| holes | 900 | 43.1 | 4.46 | 14.89 | 9.96 | 3.6 | none |
| electrons | 300 | 39.8 | 2.65 | 5.73 | 4.02 | 11 | 10 |
| electrons | 600 | 42.8 | 2.56 | 9.39 | 7.24 | 9.4 | 6.2 |
| electrons | 900 | 43.1 | 2.55 | 13.37 | 10.82 | 8.5 | 5.0 |

The model takes one round, parabolic band, with its mass at 300 K in every row, and one phonon, and leaves out the short-range pull of the lattice, which can trap a carrier even where the radius is large.

#### Deformation potentials

A sound wave scatters a carrier by moving its level. So the cell was stretched and sheared by 1% in each of the six ways, which takes 6 distinct runs, and every level was followed on a 3×3×3 mesh, without spin–orbit coupling. The atoms shift with each strain, as they would in a sound wave, by the linear response of the potential PET-MAD, at most 0.032 Å here. Without rVV10 the cell isn't quite at rest, so a strain can lower the energy. A periodic cell has no vacuum to measure from, so levels are measured from the mean electrostatic potential at the atoms' cores. The table has the highest valence and lowest conduction levels on that mesh. The first strained cell took 2041 s on 16 CPUs (AMD EPYC).

For the unstrained cell VASP printed:

```
       N       E                     dE             d eps       ncg     rms          rms(c)
DAV:   1    -0.894063682809E+03   -0.89406E+03   -0.12715E+01 16376   0.322E+01    0.652E+00
DAV:   2    -0.893851552911E+03    0.21213E+00   -0.17848E+00 17488   0.199E+01    0.393E+00
DAV:   3    -0.893826618136E+03    0.24935E-01   -0.72317E-01 18032   0.918E+00    0.217E+00
DAV:   4    -0.893835350253E+03   -0.87321E-02   -0.15778E-01 18032   0.367E+00    0.169E+00
DAV:   5    -0.893839628442E+03   -0.42782E-02   -0.31812E-02 18032   0.121E+00    0.725E-01
DAV:   6    -0.893834906969E+03    0.47215E-02   -0.17543E-02 16576   0.163E+00    0.482E-01
DAV:   7    -0.893835008015E+03   -0.10105E-03   -0.71677E-03 13848   0.463E-01    0.133E-01
DAV:   8    -0.893835156620E+03   -0.14861E-03   -0.15210E-03 11440   0.360E-01    0.562E-02
DAV:   9    -0.893835137590E+03    0.19030E-04   -0.14426E-04  7160   0.227E-01    0.648E-02
DAV:  10    -0.893835147603E+03   -0.10013E-04   -0.10295E-04  6952   0.173E-01
   1 F= -.89383515E+03 E0= -.89383515E+03  d E =-.452211E-16
```

Its potentials at the cores, in eV, are O −120.7843, O −119.8186, O −120.1500, O −119.9294, O −119.7956, O −119.8415, O −119.9059, O −120.0261, O −119.9352, O −119.7861, O −120.0554, O −119.8230, O −119.8075, O −119.9562, O −119.7034, O −119.8856, O −120.1189, O −119.8460, O −119.8350, O −119.8868, O −119.7035, O −120.8592, O −119.8083, O −119.9498, O −120.0280, O −120.7880, O −119.8691, O −119.9353, O −119.9195, O −120.1356, O −120.1172, O −119.8495, O −119.9265, O −120.0408, O −119.8688, O −120.8547, K −81.1741, K −81.4303, K −81.3495, K −81.5491, K −81.4904, K −81.4254, K −81.3284, K −81.4228, Sb −89.0935, Sb −89.2299, Sb −89.0463, Sb −89.2013, Sb −89.0513, Sb −89.0109, Sb −89.1597, Sb −89.0137, Sb −89.3688, Sb −89.2114, Sb −89.2117, Sb −89.1475, Au −94.7908, Au −94.9956, Tl −53.8364 and Tl −53.7020. A shift in the table is the change in a level less the change in their mean.

| Strain | Energy change (meV) | Core potential (eV) | Valence top (eV) | Conduction bottom (eV) | Top's shift (meV) | Bottom's shift (meV) |
| --- | --- | --- | --- | --- | --- | --- |
| none | 0.0 | −105.6464 | 3.1609 | 5.5041 | 0.0 | 0.0 |
| +xx | −16.6 | −105.7365 | 3.0460 | 5.3397 | −24.9 | −74.4 |
| +yy | −20.2 | −105.7352 | 3.0524 | 5.3402 | −19.7 | −75.1 |
| +zz | −31.4 | −105.7287 | 3.0393 | 5.3963 | −39.3 | −25.5 |
| +yz | 4.2 | −105.6469 | 3.1634 | 5.5095 | +3.0 | +5.9 |
| +xz | 9.3 | −105.6471 | 3.1469 | 5.5060 | −13.3 | +2.6 |
| +xy | 8.7 | −105.6464 | 3.1601 | 5.5064 | −0.8 | +2.3 |

A deformation potential is the size of a level's shift over the strain. AMSET takes each level's own. To sum them up, each level counts by exp(−ΔE/30 meV), where ΔE is its distance from the edge. These levels have 99% of the weight at the holes' edge, with their potentials in eV:

| Level | k | ΔE (meV) | Weight | xx | yy | zz | yz | xz | xy |
| --- | --- | --- | --- | --- | --- | --- | --- | --- | --- |
| V1 | (0.333, 0.333, −0.333) | 0 | 0.134 | 2.49 | 1.97 | 3.93 | 0.30 | 1.33 | 0.08 |
| V1 | (−0.333, −0.333, 0.333) | 0 | 0.134 | 2.49 | 1.97 | 3.93 | 0.30 | 1.33 | 0.08 |
| V1 | (0.333, 0.333, 0) | 1 | 0.129 | 2.47 | 1.99 | 3.93 | 0.29 | 1.33 | 0.08 |
| V1 | (−0.333, −0.333, 0) | 1 | 0.129 | 2.47 | 1.99 | 3.93 | 0.29 | 1.33 | 0.08 |
| V1 | (0.333, 0.333, 0.333) | 3 | 0.120 | 2.50 | 1.95 | 3.91 | 0.28 | 1.34 | 0.07 |
| V1 | (−0.333, −0.333, −0.333) | 3 | 0.120 | 2.50 | 1.95 | 3.91 | 0.28 | 1.34 | 0.07 |
| V1 | (0.333, −0.333, −0.333) | 39 | 0.037 | 2.63 | 1.82 | 4.12 | 0.23 | 1.11 | 0.23 |
| V1 | (−0.333, 0.333, 0.333) | 39 | 0.037 | 2.63 | 1.82 | 4.12 | 0.23 | 1.11 | 0.23 |
| V1 | (0.333, −0.333, 0.333) | 39 | 0.036 | 2.65 | 1.80 | 4.07 | 0.25 | 1.10 | 0.23 |
| V1 | (−0.333, 0.333, −0.333) | 39 | 0.036 | 2.65 | 1.80 | 4.07 | 0.25 | 1.10 | 0.23 |
| V1 | (0.333, −0.333, 0) | 43 | 0.032 | 2.64 | 1.84 | 4.06 | 0.26 | 1.09 | 0.24 |
| V1 | (−0.333, 0.333, 0) | 43 | 0.032 | 2.64 | 1.84 | 4.06 | 0.26 | 1.09 | 0.24 |
| V1 | (0.333, 0, −0.333) | 111 | 0.003 | 2.49 | 1.13 | 4.49 | 0.12 | 1.38 | 0.28 |
| V1 | (−0.333, 0, 0.333) | 111 | 0.003 | 2.49 | 1.13 | 4.49 | 0.12 | 1.38 | 0.28 |
| V1 | (0.333, 0, 0.333) | 111 | 0.003 | 2.50 | 1.13 | 4.51 | 0.08 | 1.38 | 0.27 |
| V1 | (−0.333, 0, −0.333) | 111 | 0.003 | 2.50 | 1.13 | 4.51 | 0.08 | 1.38 | 0.27 |

The mean over all the levels is:

```
    2.51     0.12     1.29
    0.12     1.93     0.28
    1.29     0.28     3.97
```

These levels have 100% of the weight at the electrons' edge, with their potentials in eV:

| Level | k | ΔE (meV) | Weight | xx | yy | zz | yz | xz | xy |
| --- | --- | --- | --- | --- | --- | --- | --- | --- | --- |
| C1 | (0, 0, 0) | 0 | 0.502 | 7.44 | 7.51 | 2.55 | 0.59 | 0.26 | 0.23 |
| C1 | (0, 0, 0.333) | 21 | 0.249 | 8.17 | 8.35 | 0.98 | 0.24 | 0.06 | 0.03 |
| C1 | (0, 0, −0.333) | 21 | 0.249 | 8.17 | 8.35 | 0.98 | 0.24 | 0.06 | 0.03 |

The mean over all the levels is:

```
    7.80     0.13     0.16
    0.13     7.93     0.42
    0.16     0.42     1.77
```

#### The undoped crystal, and its dopants

A band holds carriers as N = 2(m kT/2πħ²)^(3/2) levels at its edge would, with m the density-of-states mass above. Heat then excites nᵢ = √(N_c N_v) exp(−E_g/2kT) of each kind. The gap is 2.288 + 1.902 = 4.190 eV, with the correction from the dielectric-dependent hybrid of r²SCAN, and is kept at its value for atoms at rest. Hybrids differ in how much exact exchange they mix in, and so in the gap. In the calculation of this polymorph's optics, HSE06 widens it by 3.058 − 2.384 = 0.674 eV. That would multiply nᵢ at 300 K by exp((1.902 − 0.674) eV/2kT), which is about 2.1×10¹⁰, and shows how uncertain nᵢ is.

| T (K) | N_c (per cm³) | N_v (per cm³) | E_g/2kT | nᵢ (per cm³) | Fermi level above the valence top (eV) |
| --- | --- | --- | --- | --- | --- |
| 300 | 2.96×10¹⁹ | 1.38×10²⁰ | 81.04 | 4.08×10⁻¹⁶ | 2.115 |
| 600 | 7.39×10¹⁹ | 3.09×10²⁰ | 40.52 | 382 | 2.132 |
| 900 | 1.27×10²⁰ | 4.97×10²⁰ | 27.01 | 4.65×10⁸ | 2.148 |

A singly charged acceptor that kept the band's shape would hold one of its holes as a hydrogen atom does. With the mean static permittivity of 7.914, it is bound by 13.606 eV × 2.43/7.914² = 527 meV, at a radius of 0.529 Å × 7.914/2.43 = 1.7 Å. That is under 5 Å, too small for this picture, so the real level depends on the dopant and is likely to be deep.

A singly charged donor that kept the band's shape would hold one of its electrons as a hydrogen atom does. With the mean static permittivity of 7.914, it is bound by 13.606 eV × 0.792/7.914² = 172 meV, at a radius of 0.529 Å × 7.914/0.792 = 5.3 Å. The band is far from round, and a carrier that can't spread along one axis is bound more tightly, so this is rough.

Doping fills the band, which moves the absorption edge up once the Fermi level is inside it, and the free carriers reflect light below their plasma energy ħ√((σ/τ)/(ε_vac ε∞)), where ε_vac is the vacuum's permittivity. Carriers with a mass over 3 are left out. With a mean ε∞ of 3.47, at 300 K:

| Carriers | Per cm³ | Fermi level into the band (eV) | Mean σ/τ (10¹⁶ S/(m s)) | Plasma energy (eV) |
| --- | --- | --- | --- | --- |
| holes | 10¹⁸ | −0.127 | 1.16 | 0.0128 |
| holes | 10¹⁹ | −0.067 | 11.6 | 0.0404 |
| holes | 10²⁰ | +0.001 | 112 | 0.126 |
| holes | 10²¹ | +0.146 | 604 | 0.292 |
| electrons | 10¹⁸ | −0.087 | 3.56 | 0.0224 |
| electrons | 10¹⁹ | −0.025 | 35.6 | 0.0708 |
| electrons | 10²⁰ | +0.066 | 350 | 0.222 |
| electrons | 10²¹ | +0.385 | 2670 | 0.614 |

#### The Hall effect

With one kind of carrier alone, a Hall measurement gives n/r in place of the carriers' density n. With one time between collisions, the factor r is 1 for a single parabolic band, and departs from it where bands are warped or where light and heavy carriers conduct together. The sums were taken on a mesh of 63×63×45. For each carrier, S is the sum of v²(−∂f/∂E) along an axis, in 1/mₑ, and A is that of the slopes times the band's curvature in the plane of two axes, in 1/mₑ². For a field along axis 3, r₃ = A₁₂/(S₁S₂), and likewise for the others. None is given where the carriers would have to move along an axis with a mass over 3, since they would hop. A time that changes with energy would raise r. The fit and these sums took 4 s on 16 CPUs (AMD EPYC).

For holes, axes 1, 2 and 3 lie along [−1 0 0], [−1 2 0] and (0.00, 0.00, 1.00).

| T (K) | Per cm³ | S₁ | S₂ | S₃ | A₂₃ | A₁₃ | A₁₂ | r₃ |
| --- | --- | --- | --- | --- | --- | --- | --- | --- |
| 300 | 10¹⁷ | 0.8641 | 0.3714 | 5.868×10⁻⁴ | 1.358×10⁻⁴ | 6.298×10⁻⁵ | 0.3250 | 1.01 |
| 300 | 10¹⁹ | 0.8612 | 0.3702 | 5.836×10⁻⁴ | 1.309×10⁻⁴ | 5.499×10⁻⁵ | 0.3230 | 1.01 |
| 300 | 10²⁰ | 0.8334 | 0.3586 | 5.738×10⁻⁴ | 9.258×10⁻⁵ | −3.482×10⁻⁶ | 0.3031 | 1.01 |
| 600 | 10¹⁷ | 0.6662 | 0.2749 | 7.379×10⁻⁴ | −7.438×10⁻⁶ | −2.070×10⁻⁴ | 0.2085 | 1.14 |
| 600 | 10¹⁹ | 0.6634 | 0.2735 | 7.401×10⁻⁴ | −9.482×10⁻⁶ | −2.108×10⁻⁴ | 0.2068 | 1.14 |
| 600 | 10²⁰ | 0.6370 | 0.2605 | 7.619×10⁻⁴ | −2.745×10⁻⁵ | −2.456×10⁻⁴ | 0.1915 | 1.16 |
| 900 | 10¹⁷ | 0.5004 | 0.2020 | 8.516×10⁻⁴ | −5.174×10⁻⁵ | −3.256×10⁻⁴ | 0.1367 | 1.36 |
| 900 | 10¹⁹ | 0.4981 | 0.2010 | 8.534×10⁻⁴ | −5.263×10⁻⁵ | −3.278×10⁻⁴ | 0.1356 | 1.37 |
| 900 | 10²⁰ | 0.4767 | 0.1912 | 8.691×10⁻⁴ | −6.022×10⁻⁵ | −3.465×10⁻⁴ | 0.1257 | 1.39 |

For electrons, axes 1, 2 and 3 lie along [0 −1 0], [−2 1 0] and [−1 0 2].

| T (K) | Per cm³ | S₁ | S₂ | S₃ | A₂₃ | A₁₃ | A₁₂ | r₃ |
| --- | --- | --- | --- | --- | --- | --- | --- | --- |
| 300 | 10¹⁷ | 1.940 | 1.707 | 0.1416 | 0.1720 | 0.2198 | 3.349 | 1.01 |
| 300 | 10¹⁹ | 1.940 | 1.709 | 0.1373 | 0.1608 | 0.2085 | 3.355 | 1.01 |
| 300 | 10²⁰ | 1.915 | 1.696 | 0.1149 | 0.08770 | 0.1416 | 3.297 | 1.02 |
| 600 | 10¹⁷ | 1.876 | 1.652 | 0.1276 | 0.09551 | 0.1566 | 3.157 | 1.02 |
| 600 | 10¹⁹ | 1.873 | 1.649 | 0.1269 | 0.09150 | 0.1533 | 3.146 | 1.02 |
| 600 | 10²⁰ | 1.833 | 1.611 | 0.1253 | 0.06247 | 0.1323 | 3.019 | 1.02 |
| 900 | 10¹⁷ | 1.775 | 1.549 | 0.1362 | 0.07289 | 0.1399 | 2.847 | 1.04 |
| 900 | 10¹⁹ | 1.771 | 1.544 | 0.1364 | 0.07134 | 0.1388 | 2.833 | 1.04 |
| 900 | 10²⁰ | 1.728 | 1.500 | 0.1403 | 0.06088 | 0.1316 | 2.698 | 1.04 |

### Ordering F1-14

#### The bands

The cell, in Å, is the one relaxed in r²SCAN+rVV10, with 60 atoms. Tensors below are in its Cartesian frame, directions in square brackets are the nearest short multiples of its vectors, within 8°, and k-points are fractions of its reciprocal vectors.

```
    9.2862     0.0012     0.0006
    4.6280     8.0792     0.0045
    2.8577    -0.1095    12.4032
```

The density was found in r²SCAN without spin–orbit coupling, in VASP, with plane waves to 500 eV on a 4×3×2 mesh. rVV10, which serves the forces, is left out.

VASP printed these iterations, with the energy, its change and the residuals:

```
       N       E                     dE             d eps       ncg     rms          rms(c)
DAV:   1    -0.894214008321E+03   -0.89421E+03   -0.12956E+01 16690   0.334E+01    0.640E+00
DAV:   2    -0.893846753724E+03    0.36725E+00   -0.19869E+00 17440   0.225E+01    0.421E+00
DAV:   3    -0.893809171519E+03    0.37582E-01   -0.69557E-01 18200   0.767E+00    0.253E+00
DAV:   4    -0.893821344614E+03   -0.12173E-01   -0.13613E-01 18180   0.337E+00    0.184E+00
DAV:   5    -0.893826497054E+03   -0.51524E-02   -0.42572E-02 18200   0.165E+00    0.602E-01
DAV:   6    -0.893825037673E+03    0.14594E-02   -0.11133E-02 17340   0.118E+00    0.476E-01
DAV:   7    -0.893824888109E+03    0.14956E-03   -0.35517E-03 14420   0.373E-01    0.216E-01
DAV:   8    -0.893824910212E+03   -0.22103E-04   -0.52679E-04  9330   0.296E-01    0.120E-01
DAV:   9    -0.893824871736E+03    0.38476E-04   -0.11438E-04  7340   0.246E-01    0.477E-02
DAV:  10    -0.893824877352E+03   -0.56161E-05   -0.21165E-04  7720   0.145E-01    0.135E-02
DAV:  11    -0.893824880525E+03   -0.31731E-05   -0.87687E-05  7280   0.161E-01
   1 F= -.89382488E+03 E0= -.89382488E+03  d E =-.348204E-81
```

Transport needs the bands' slopes within a few kT of each edge, which a uniform mesh smooths over where a valley is narrow. So the levels were found on a 6×6×4 mesh, and its spacing was then halved at some of the places where a band bends sharply near an edge, the sharpest first. That gave 175 distinct k-points, 76 of them on the uniform mesh. 8 valence and 4 conduction bands come within 1.2 eV of the edges, and BoltzTraP2 fitted each by a Fourier series that reaches 92 Å in real space. The density, the levels and the fit took 18673 s on 60 CPUs (AMD EPYC).

These are the levels in eV that VASP returned at the 160 k-points that come nearest to either edge, with the nearest first. V1 is the highest valence level and C1 the lowest conduction level.

| k | V3 | V2 | V1 | C1 | C2 | C3 |
| --- | --- | --- | --- | --- | --- | --- |
| (0.5, 0.5, 0.5) | 2.3878 | 2.8865 | 3.0895 | 6.2329 | 6.3824 | 6.5602 |
| (0, 0, 0) | 2.4854 | 2.5947 | 3.0189 | 5.5096 | 5.8087 | 6.7706 |
| (0, 0, 0.125) | 2.4867 | 2.6016 | 3.0196 | 5.5108 | 5.8007 | 6.7701 |
| (0.5, 0.5, 0.25) | 2.3885 | 2.8827 | 3.0860 | 6.1987 | 6.3968 | 6.5389 |
| (0, 0, 0.25) | 2.4891 | 2.6184 | 3.0217 | 5.5137 | 5.7815 | 6.7690 |
| (0.5, 0.333, 0.5) | 2.3908 | 2.8931 | 3.0852 | 6.1620 | 6.3650 | 6.5274 |
| (0.5, 0.333, −0.25) | 2.3910 | 2.8891 | 3.0838 | 6.1731 | 6.3476 | 6.4882 |
| (0, 0, 0.375) | 2.4908 | 2.6352 | 3.0241 | 5.5163 | 5.7629 | 6.7679 |
| (0.5, 0.5, 0) | 2.3892 | 2.8790 | 3.0823 | 6.1759 | 6.3760 | 6.5924 |
| (0, 0, 0.5) | 2.4913 | 2.6421 | 3.0252 | 5.5172 | 5.7554 | 6.7674 |
| (0.5, 0.333, 0.25) | 2.3889 | 2.8910 | 3.0803 | 6.1063 | 6.4287 | 6.5570 |
| (0.5, 0.333, 0) | 2.3892 | 2.8872 | 3.0788 | 6.1118 | 6.4123 | 6.5181 |
| (0.5, 0.167, 0.5) | 2.3959 | 2.9056 | 3.0774 | 6.0943 | 6.3888 | 6.5696 |
| (0.5, 0.167, −0.25) | 2.3935 | 2.9033 | 3.0764 | 6.1095 | 6.3462 | 6.5574 |
| (0.5, 0, 0.5) | 2.3981 | 2.9115 | 3.0738 | 6.0773 | 6.4953 | 6.5628 |
| (0.5, 0.167, 0.25) | 2.3911 | 2.9051 | 3.0733 | 6.0508 | 6.4580 | 6.5832 |
| (0.5, 0.167, 0) | 2.3886 | 2.9030 | 3.0724 | 6.0591 | 6.4171 | 6.5721 |
| (0.5, 0, 0.25) | 2.3932 | 2.9110 | 3.0716 | 6.0647 | 6.4622 | 6.6065 |
| (0.333, 0.5, 0.5) | 2.4096 | 2.8519 | 3.0709 | 6.1653 | 6.3368 | 6.5339 |
| (0.5, 0, 0) | 2.3882 | 2.9106 | 3.0695 | 6.0517 | 6.4426 | 6.6563 |
| (0.333, 0.5, 0.25) | 2.4076 | 2.8412 | 3.0690 | 6.0944 | 6.4236 | 6.5661 |
| (0.333, 0.5, −0.25) | 2.4105 | 2.8481 | 3.0685 | 6.1468 | 6.3690 | 6.4892 |
| (0.333, 0.333, 0.5) | 2.4031 | 2.8439 | 3.0679 | 5.9933 | 6.1184 | 6.5661 |
| (0.333, −0.333, 0.5) | 2.4163 | 2.8644 | 3.0671 | 6.1655 | 6.5170 | 6.6876 |
| (0.333, 0.333, −0.25) | 2.4041 | 2.8386 | 3.0670 | 5.9915 | 6.1239 | 6.5420 |
| (0.333, 0.5, 0) | 2.4084 | 2.8373 | 3.0667 | 6.0853 | 6.4393 | 6.5246 |
| (0.333, −0.333, 0.25) | 2.4136 | 2.8559 | 3.0660 | 6.1299 | 6.5173 | 6.7397 |
| (0.333, −0.333, −0.25) | 2.4142 | 2.8623 | 3.0651 | 6.1571 | 6.4918 | 6.7006 |
| (0.333, 0.333, 0.25) | 2.3990 | 2.8328 | 3.0643 | 5.9186 | 6.2249 | 6.5748 |
| (0.083, 0, 0.125) | 2.4644 | 2.6375 | 3.0219 | 5.5349 | 5.8374 | 6.7670 |
| (0.333, −0.333, 0) | 2.4115 | 2.8537 | 3.0640 | 6.1227 | 6.4886 | 6.7649 |
| (0, 0.083, 0) | 2.4879 | 2.5992 | 3.0194 | 5.5352 | 5.8404 | 6.7658 |
| (0.333, 0.333, 0) | 2.4000 | 2.8274 | 3.0635 | 5.9183 | 6.2291 | 6.5486 |
| (0.083, 0, 0) | 2.4640 | 2.6321 | 3.0223 | 5.5362 | 5.8402 | 6.7659 |
| (0.333, 0.167, −0.25) | 2.4009 | 2.8434 | 3.0624 | 5.8966 | 6.0264 | 6.6135 |
| (0.333, −0.167, 0.5) | 2.4160 | 2.8682 | 3.0618 | 6.0618 | 6.3799 | 6.6320 |
| (0.333, 0.167, 0.5) | 2.4023 | 2.8483 | 3.0617 | 5.8847 | 6.0359 | 6.6283 |
| (0.333, −0.167, −0.25) | 2.4115 | 2.8663 | 3.0615 | 6.0668 | 6.3598 | 6.6190 |
| (0, 0.083, 0.125) | 2.4891 | 2.6058 | 3.0202 | 5.5377 | 5.8315 | 6.7653 |
| (0.083, 0.083, 0.125) | 2.4655 | 2.6348 | 3.0221 | 5.5379 | 5.8374 | 6.7506 |
| (0, 0.083, −0.125) | 2.4889 | 2.6061 | 3.0202 | 5.5380 | 5.8301 | 6.7657 |
| (0.333, 0, −0.25) | 2.4047 | 2.8570 | 3.0602 | 5.9573 | 6.0988 | 6.6475 |
| (0.083, 0, 0.25) | 2.4683 | 2.6511 | 3.0231 | 5.5391 | 5.8181 | 6.7669 |
| (0.333, −0.167, 0.25) | 2.4111 | 2.8612 | 3.0597 | 6.0026 | 6.4756 | 6.6482 |
| (0.333, −0.167, 0) | 2.4065 | 2.8594 | 3.0596 | 6.0044 | 6.4547 | 6.6345 |
| (0.083, 0.083, 0) | 2.4653 | 2.6292 | 3.0225 | 5.5396 | 5.8392 | 6.7496 |
| (0.333, 0, 0.5) | 2.4087 | 2.8601 | 3.0593 | 5.9414 | 6.1160 | 6.6621 |
| (0.333, 0.167, 0) | 2.3938 | 2.8340 | 3.0582 | 5.8211 | 6.1362 | 6.6162 |
| (0.083, 0.083, 0.25) | 2.4688 | 2.6489 | 3.0233 | 5.5409 | 5.8197 | 6.7503 |
| (0.333, 0.167, 0.25) | 2.3954 | 2.8390 | 3.0574 | 5.8158 | 6.1387 | 6.6321 |
| (0.333, 0, 0) | 2.3974 | 2.8495 | 3.0570 | 5.8659 | 6.2316 | 6.6488 |
| (0.083, 0, −0.125) | 2.4677 | 2.6379 | 3.0241 | 5.5428 | 5.8242 | 6.7642 |
| (0.333, 0, 0.25) | 2.4016 | 2.8527 | 3.0559 | 5.8601 | 6.2380 | 6.6662 |
| (0, 0.083, 0.25) | 2.4911 | 2.6223 | 3.0222 | 5.5444 | 5.8085 | 6.7645 |
| (0, 0.083, −0.25) | 2.4910 | 2.6226 | 3.0222 | 5.5449 | 5.8068 | 6.7650 |
| (0.083, 0.083, −0.125) | 2.4688 | 2.6353 | 3.0242 | 5.5455 | 5.8235 | 6.7479 |
| (0.083, 0, 0.375) | 2.4726 | 2.6651 | 3.0257 | 5.5471 | 5.7932 | 6.7656 |
| (0.25, 0.25, −0.375) | 2.4224 | 2.7905 | 3.0519 | 5.8312 | 5.9478 | 6.6257 |
| (0.083, 0.083, 0.375) | 2.4726 | 2.6635 | 3.0259 | 5.5473 | 5.7964 | 6.7489 |
| (0.25, 0.25, 0.5) | 2.4213 | 2.7922 | 3.0508 | 5.8141 | 5.9673 | 6.6326 |
| (0.25, 0.167, −0.375) | 2.4202 | 2.7902 | 3.0500 | 5.7694 | 5.9047 | 6.6592 |
| (0.25, 0.083, −0.375) | 2.4207 | 2.7938 | 3.0488 | 5.7718 | 5.8922 | 6.6905 |
| (0.25, 0, −0.375) | 2.4237 | 2.8003 | 3.0485 | 5.8378 | 5.9112 | 6.7137 |
| (0.25, 0.167, 0.5) | 2.4195 | 2.7920 | 3.0485 | 5.7527 | 5.9239 | 6.6649 |
| (0.083, 0, −0.25) | 2.4723 | 2.6518 | 3.0265 | 5.5514 | 5.7984 | 6.7630 |
| (0, 0.083, 0.375) | 2.4926 | 2.6388 | 3.0246 | 5.5517 | 5.7849 | 6.7638 |
| (0.25, 0.083, 0.5) | 2.4204 | 2.7955 | 3.0471 | 5.7509 | 5.9155 | 6.6955 |
| (0, 0.083, −0.375) | 2.4926 | 2.6390 | 3.0246 | 5.5521 | 5.7837 | 6.7642 |
| (0.25, 0, 0.5) | 2.4241 | 2.8018 | 3.0468 | 5.8052 | 5.9467 | 6.7186 |
| (0.083, 0.083, −0.25) | 2.4730 | 2.6499 | 3.0267 | 5.5528 | 5.7993 | 6.7465 |
| (0.083, 0.083, 0.5) | 2.4751 | 2.6699 | 3.0281 | 5.5539 | 5.7803 | 6.7472 |
| (0.25, 0, 0) | 2.4111 | 2.7824 | 3.0444 | 5.7289 | 6.0661 | 6.7124 |
| (0.083, 0, 0.5) | 2.4751 | 2.6712 | 3.0279 | 5.5547 | 5.7764 | 6.7640 |
| (0.25, 0, 0.375) | 2.4208 | 2.7976 | 3.0443 | 5.7601 | 6.0068 | 6.7222 |
| (0.25, 0.083, 0.375) | 2.4169 | 2.7909 | 3.0443 | 5.7179 | 5.9625 | 6.6993 |
| (0.25, 0.083, 0) | 2.4083 | 2.7738 | 3.0442 | 5.6960 | 6.0109 | 6.6906 |
| (0, 0.083, 0.5) | 2.4931 | 2.6456 | 3.0256 | 5.5551 | 5.7745 | 6.7637 |
| (0.25, 0, 0.125) | 2.4114 | 2.7838 | 3.0428 | 5.7196 | 6.0784 | 6.7178 |
| (0.25, 0, 0.25) | 2.4156 | 2.7901 | 3.0426 | 5.7302 | 6.0558 | 6.7221 |
| (0.25, 0.083, 0.125) | 2.4080 | 2.7755 | 3.0426 | 5.6874 | 6.0222 | 6.6958 |
| (0.083, 0.083, −0.375) | 2.4753 | 2.6643 | 3.0284 | 5.5565 | 5.7812 | 6.7462 |
| (0.25, 0.083, 0.25) | 2.4117 | 2.7825 | 3.0425 | 5.6949 | 6.0034 | 6.6995 |
| (0.083, 0, −0.375) | 2.4751 | 2.6658 | 3.0282 | 5.5568 | 5.7782 | 6.7629 |
| (0.167, 0.5, 0.5) | 2.4650 | 2.7618 | 3.0407 | 6.1005 | 6.3325 | 6.5967 |
| (0.167, 0.333, 0.5) | 2.4559 | 2.7429 | 3.0402 | 5.9055 | 5.9939 | 6.6367 |
| (0.167, 0.5, −0.25) | 2.4644 | 2.7513 | 3.0400 | 6.0580 | 6.3967 | 6.5822 |
| (0.167, 0.333, −0.25) | 2.4560 | 2.7297 | 3.0397 | 5.8614 | 6.0511 | 6.6283 |
| (0.167, −0.333, 0.5) | 2.4664 | 2.7661 | 3.0390 | 6.0658 | 6.3516 | 6.6560 |
| (0.167, −0.333, −0.25) | 2.4634 | 2.7570 | 3.0390 | 6.0353 | 6.3908 | 6.6535 |
| (0.167, 0.25, 0.5) | 2.4504 | 2.7341 | 3.0386 | 5.7571 | 5.9110 | 6.6665 |
| (0.167, 0.167, −0.375) | 2.4469 | 2.7255 | 3.0380 | 5.6653 | 5.8462 | 6.6934 |
| (0.167, 0.5, 0.25) | 2.4608 | 2.7479 | 3.0379 | 6.0282 | 6.4204 | 6.6011 |
| (0.167, −0.167, −0.25) | 2.4537 | 2.7416 | 3.0378 | 5.8417 | 6.0402 | 6.7538 |
| (0.167, −0.083, −0.375) | 2.4516 | 2.7391 | 3.0376 | 5.7678 | 5.8770 | 6.7635 |
| (0.167, 0.5, 0) | 2.4601 | 2.7371 | 3.0374 | 6.0005 | 6.4816 | 6.5765 |
| (0.167, −0.167, 0.5) | 2.4582 | 2.7518 | 3.0373 | 5.8880 | 5.9791 | 6.7602 |
| (0.167, 0.083, −0.375) | 2.4452 | 2.7253 | 3.0371 | 5.6319 | 5.8206 | 6.7227 |
| (0.167, 0.167, −0.25) | 2.4445 | 2.7145 | 3.0370 | 5.6556 | 5.8680 | 6.6920 |
| (0.167, 0, −0.375) | 2.4470 | 2.7303 | 3.0370 | 5.6679 | 5.8315 | 6.7480 |
| (0.167, 0.167, 0.5) | 2.4463 | 2.7290 | 3.0368 | 5.6583 | 5.8529 | 6.6966 |
| (0.167, 0.333, 0.25) | 2.4509 | 2.7259 | 3.0366 | 5.8211 | 6.1095 | 6.6370 |
| (0.167, 0.25, 0.375) | 2.4476 | 2.7282 | 3.0364 | 5.7309 | 5.9494 | 6.6694 |
| (0.167, 0.333, 0) | 2.4507 | 2.7124 | 3.0363 | 5.8030 | 6.1420 | 6.6282 |
| (0.167, −0.083, 0.5) | 2.4522 | 2.7419 | 3.0363 | 5.7568 | 5.8872 | 6.7664 |
| (0.167, 0, −0.25) | 2.4433 | 2.7206 | 3.0362 | 5.6519 | 5.8605 | 6.7465 |
| (0.167, −0.333, 0) | 2.4581 | 2.7449 | 3.0360 | 5.9713 | 6.4920 | 6.6409 |
| (0.167, −0.333, 0.25) | 2.4613 | 2.7543 | 3.0358 | 5.9921 | 6.4554 | 6.6478 |
| (0.167, 0.083, 0.5) | 2.4449 | 2.7289 | 3.0357 | 5.6245 | 5.8274 | 6.7255 |
| (0.167, 0, 0.5) | 2.4472 | 2.7336 | 3.0356 | 5.6596 | 5.8390 | 6.7507 |
| (0.167, 0.167, 0.375) | 2.4430 | 2.7232 | 3.0342 | 5.6417 | 5.8813 | 6.6997 |
| (0.167, −0.167, 0) | 2.4462 | 2.7284 | 3.0341 | 5.7679 | 6.1493 | 6.7554 |
| (0.167, 0, −0.125) | 2.4376 | 2.7100 | 3.0340 | 5.6290 | 5.9014 | 6.7470 |
| (0.167, 0.083, −0.125) | 2.4365 | 2.7034 | 3.0339 | 5.6082 | 5.8742 | 6.7226 |
| (0.167, −0.083, 0.375) | 2.4492 | 2.7372 | 3.0337 | 5.7166 | 5.9396 | 6.7685 |
| (0.167, −0.167, 0.25) | 2.4511 | 2.7389 | 3.0332 | 5.7851 | 6.1153 | 6.7621 |
| (0.167, 0.083, 0.375) | 2.4414 | 2.7233 | 3.0329 | 5.6087 | 5.8547 | 6.7284 |
| (0.167, 0, 0.375) | 2.4437 | 2.7284 | 3.0328 | 5.6365 | 5.8738 | 6.7531 |
| (0.167, −0.083, 0) | 2.4389 | 2.7159 | 3.0328 | 5.6742 | 6.0166 | 6.7630 |
| (0.167, 0.167, 0) | 2.4359 | 2.6967 | 3.0326 | 5.6260 | 5.9269 | 6.6964 |
| (0.167, 0.167, 0.25) | 2.4385 | 2.7112 | 3.0321 | 5.6276 | 5.9126 | 6.7010 |
| (0.167, 0, 0) | 2.4334 | 2.7048 | 3.0317 | 5.6128 | 5.9299 | 6.7494 |
| (0.167, −0.083, 0.25) | 2.4440 | 2.7276 | 3.0317 | 5.6852 | 5.9898 | 6.7685 |
| (0.167, 0.083, 0) | 2.4322 | 2.6978 | 3.0316 | 5.5955 | 5.8989 | 6.7254 |
| (0.167, −0.083, 0.125) | 2.4396 | 2.7188 | 3.0314 | 5.6704 | 6.0192 | 6.7662 |
| (0.167, 0, 0.25) | 2.4382 | 2.7178 | 3.0307 | 5.6170 | 5.9112 | 6.7539 |
| (0.167, 0.083, 0.25) | 2.4361 | 2.7118 | 3.0307 | 5.5958 | 5.8850 | 6.7297 |
| (0.167, 0, 0.125) | 2.4337 | 2.7081 | 3.0304 | 5.6085 | 5.9333 | 6.7523 |
| (0.167, 0.083, 0.125) | 2.4320 | 2.7013 | 3.0302 | 5.5909 | 5.9028 | 6.7284 |
| (0.083, 0.167, 0.5) | 2.4785 | 2.6749 | 3.0292 | 5.6261 | 5.8209 | 6.7255 |
| (0.083, 0.25, −0.25) | 2.4836 | 2.6666 | 3.0289 | 5.7246 | 5.9453 | 6.6967 |
| (0.083, 0.25, 0.375) | 2.4821 | 2.6790 | 3.0287 | 5.7352 | 5.9277 | 6.6995 |
| (0.083, −0.083, 0.5) | 2.4787 | 2.6784 | 3.0285 | 5.6283 | 5.8097 | 6.7734 |
| (0.083, −0.167, −0.25) | 2.4811 | 2.6736 | 3.0283 | 5.7171 | 5.9419 | 6.7666 |
| (0, 0.333, 0.5) | 2.5067 | 2.6828 | 3.0279 | 5.9866 | 6.0393 | 6.6946 |
| (0, 0.5, 0.5) | 2.5103 | 2.6966 | 3.0278 | 6.0779 | 6.4470 | 6.5879 |
| (0.083, 0.167, −0.25) | 2.4774 | 2.6552 | 3.0276 | 5.6150 | 5.8492 | 6.7243 |
| (0.083, −0.167, 0.375) | 2.4823 | 2.6846 | 3.0275 | 5.7281 | 5.9197 | 6.7714 |
| (0.083, −0.083, −0.25) | 2.4756 | 2.6605 | 3.0272 | 5.6107 | 5.8467 | 6.7715 |
| (0.083, 0.167, 0.375) | 2.4764 | 2.6685 | 3.0271 | 5.6141 | 5.8427 | 6.7267 |
| (0.083, 0.25, −0.125) | 2.4814 | 2.6525 | 3.0268 | 5.6981 | 5.9901 | 6.6954 |
| (0, 0.167, 0.5) | 2.4975 | 2.6554 | 3.0266 | 5.6639 | 5.8279 | 6.7519 |
| (0, 0.25, −0.375) | 2.5023 | 2.6635 | 3.0265 | 5.7957 | 5.9460 | 6.7290 |
| (0.083, 0.25, 0.25) | 2.4800 | 2.6651 | 3.0265 | 5.7057 | 5.9752 | 6.6981 |
| (0.083, −0.083, 0.375) | 2.4763 | 2.6727 | 3.0263 | 5.6123 | 5.8346 | 6.7748 |
| (0.083, −0.167, −0.125) | 2.4773 | 2.6617 | 3.0262 | 5.6853 | 5.9925 | 6.7656 |
| (0, 0.167, 0.375) | 2.4970 | 2.6491 | 3.0256 | 5.6525 | 5.8468 | 6.7512 |
| (0, 0.167, −0.375) | 2.4971 | 2.6493 | 3.0256 | 5.6526 | 5.8452 | 6.7522 |
| (0, 0.333, 0.25) | 2.5049 | 2.6655 | 3.0255 | 5.8850 | 6.1659 | 6.6809 |
| (0, 0.5, 0.25) | 2.5084 | 2.6815 | 3.0254 | 6.0219 | 6.5075 | 6.6045 |
| (0.083, 0.25, 0) | 2.4792 | 2.6463 | 3.0254 | 5.6848 | 6.0145 | 6.6950 |
| (0.083, 0.167, −0.125) | 2.4743 | 2.6406 | 3.0253 | 5.6010 | 5.8805 | 6.7250 |
| (0.083, 0.25, 0.125) | 2.4787 | 2.6515 | 3.0253 | 5.6876 | 6.0088 | 6.6961 |
| (0.083, −0.167, 0.25) | 2.4786 | 2.6728 | 3.0252 | 5.6926 | 5.9732 | 6.7706 |
| (0, 0.333, −0.25) | 2.5054 | 2.6657 | 3.0251 | 5.8794 | 6.1716 | 6.6846 |
| (0.083, −0.083, −0.125) | 2.4712 | 2.6474 | 3.0250 | 5.5927 | 5.8824 | 6.7719 |
| (0, 0.25, 0.25) | 2.5009 | 2.6495 | 3.0248 | 5.7545 | 6.0064 | 6.7231 |
| (0.083, 0.167, 0.25) | 2.4735 | 2.6539 | 3.0247 | 5.6002 | 5.8738 | 6.7274 |
| (0.083, −0.167, 0) | 2.4746 | 2.6566 | 3.0246 | 5.6693 | 6.0185 | 6.7663 |
| (0, 0.25, −0.25) | 2.5012 | 2.6498 | 3.0245 | 5.7523 | 6.0063 | 6.7263 |
| (0.083, −0.167, 0.125) | 2.4752 | 2.6612 | 3.0241 | 5.6719 | 6.0108 | 6.7685 |

BoltzTraP2 returned 3.0894 eV for the valence band's top and 5.5096 eV for the conduction band's bottom. Their difference is a gap of 2.420 eV, against 2.412 eV in the run that relaxed the cell, which had rVV10 and other settings. A semilocal gap is too narrow, and a hybrid functional widens it by mixing in exact exchange. In separate runs in our DFT code, the dielectric-dependent hybrid of r²SCAN made this state's gap 1.970 eV wider than r²SCAN did, so for transport the two sides were moved that much further apart. That matters only for carriers that heat excites across it, and leaves the masses as they are.

A series can swing between its points, so 40 further k-points beside the edges were calculated and kept out of the fit:

| k | V1 calculated | V1 fitted | C1 calculated | C1 fitted |
| --- | --- | --- | --- | --- |
| (0.005, −0.007, −0.011) | 3.0189 | 3.0189 | 5.5100 | 5.5100 |
| (−0.026, −0.035, 0.028) | 3.0194 | 3.0194 | 5.5142 | 5.5141 |
| (−0.016, 0.016, −0.071) | 3.0192 | 3.0192 | 5.5124 | 5.5124 |
| (−0.068, −0.009, 0.057) | 3.0218 | 3.0217 | 5.5276 | 5.5277 |
| (0.005, −0.007, 0.239) | 3.0214 | 3.0214 | 5.5136 | 5.5136 |
| (−0.026, −0.035, 0.278) | 3.0232 | 3.0232 | 5.5210 | 5.5211 |
| (−0.016, 0.016, 0.179) | 3.0208 | 3.0208 | 5.5159 | 5.5160 |
| (−0.068, −0.009, 0.307) | 3.0262 | 3.0262 | 5.5396 | 5.5399 |
| (0.005, −0.007, 0.489) | 3.0252 | 3.0252 | 5.5177 | 5.5178 |
| (−0.026, −0.035, −0.472) | 3.0254 | 3.0253 | 5.5221 | 5.5221 |
| (−0.016, 0.016, 0.429) | 3.0252 | 3.0251 | 5.5215 | 5.5217 |
| (−0.068, −0.009, −0.443) | 3.0263 | 3.0263 | 5.5371 | 5.5371 |
| (0.005, 0.16, −0.011) | 3.0207 | 3.0207 | 5.5979 | 5.5979 |
| (−0.026, 0.132, 0.028) | 3.0208 | 3.0208 | 5.5857 | 5.5857 |
| (−0.016, 0.182, −0.071) | 3.0214 | 3.0213 | 5.6363 | 5.6363 |
| (−0.068, 0.157, 0.057) | 3.0239 | 3.0238 | 5.6479 | 5.6480 |
| (0.171, −0.007, −0.011) | 3.0326 | 3.0326 | 5.6233 | 5.6233 |
| (0.14, −0.035, 0.028) | 3.0282 | 3.0282 | 5.6009 | 5.6009 |
| (0.15, 0.016, −0.071) | 3.0307 | 3.0306 | 5.5947 | 5.5946 |
| (0.099, −0.009, 0.057) | 3.0232 | 3.0232 | 5.5482 | 5.5481 |
| (−0.495, 0.326, 0.489) | 3.0848 | 3.0847 | 6.1585 | 6.1589 |
| (0.474, 0.298, −0.472) | 3.0834 | 3.0834 | 6.1312 | 6.1303 |
| (0.484, 0.349, 0.429) | 3.0847 | 3.0847 | 6.1379 | 6.1448 |
| (0.432, 0.324, −0.443) | 3.0819 | 3.0818 | 6.1181 | 6.1114 |
| (−0.495, 0.326, −0.261) | 3.0837 | 3.0837 | 6.1750 | 6.1743 |
| (0.474, 0.298, −0.222) | 3.0813 | 3.0814 | 6.1310 | 6.1356 |
| (0.484, 0.349, −0.321) | 3.0853 | 3.0853 | 6.1860 | 6.1771 |
| (0.432, 0.324, −0.193) | 3.0788 | 3.0789 | 6.0861 | 6.0956 |
| (−0.495, 0.493, −0.011) | 3.0823 | 3.0823 | 6.1760 | 6.1757 |
| (0.474, 0.465, 0.028) | 3.0817 | 3.0817 | 6.1578 | 6.1621 |
| (0.484, −0.484, −0.071) | 3.0823 | 3.0823 | 6.1780 | 6.1753 |
| (0.432, 0.491, 0.057) | 3.0797 | 3.0797 | 6.1436 | 6.1473 |
| (−0.495, 0.493, 0.239) | 3.0856 | 3.0856 | 6.1963 | 6.1959 |
| (0.474, 0.465, 0.278) | 3.0856 | 3.0856 | 6.1722 | 6.1816 |
| (0.484, −0.484, 0.179) | 3.0845 | 3.0845 | 6.1875 | 6.1863 |
| (0.432, 0.491, 0.307) | 3.0841 | 3.0840 | 6.1654 | 6.1753 |
| (−0.495, 0.493, 0.489) | 3.0895 | 3.0895 | 6.2327 | 6.2325 |
| (0.474, 0.465, −0.472) | 3.0888 | 3.0887 | 6.2245 | 6.2233 |
| (0.484, −0.484, 0.429) | 3.0890 | 3.0890 | 6.2279 | 6.2271 |
| (0.432, 0.491, −0.443) | 3.0856 | 3.0855 | 6.2212 | 6.2146 |

Over all the bands, weighted by how near each level is to its edge, the root mean square miss is 0.2 meV. The series doesn't overshoot the calculated edges.

#### Valleys and band edges

A valley is a minimum of a band's distance from the gap. Minima with a barrier of under 15 meV between them count as one valley, which is placed at a point of symmetry if it holds one, and its depth is that of its lowest point. These lie within 0.3 eV of their edge. Copies are those that symmetry makes, less any that are joined in that way, and more copies or bands hold more carriers at the same energy.

| Carriers | k | Depth (eV) | Copies | Bands |
| --- | --- | --- | --- | --- |
| holes | (0.5, 0.5, 0.5) | 0.000 | 1 | 1 |
| holes | (0.5, 0, 0.5) | 0.178 | 1 | 1 |
| electrons | (0, 0, 0) | 0.000 | 1 | 1 |
| electrons | (0, 0, 0.5) | 0.246 | 1 | 1 |

The highest valence band is 0.07 eV wide among the calculated points, and the lowest conduction band 0.72 eV.

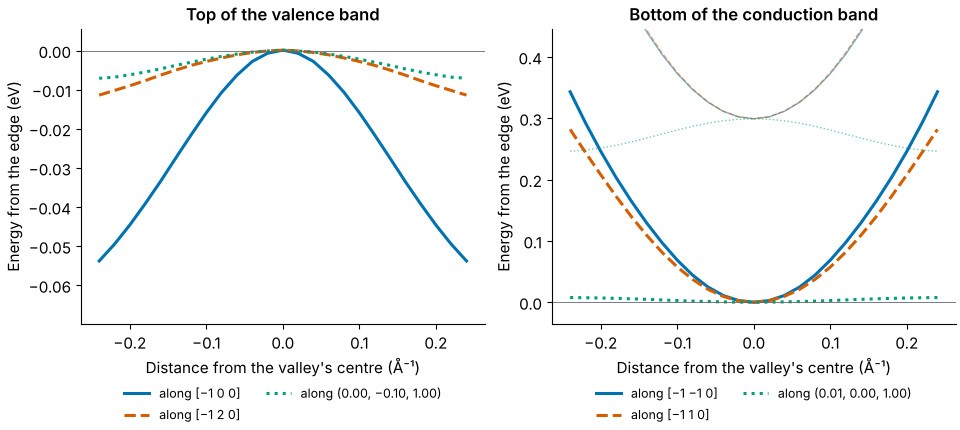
The interpolated bands of ordering F1-14 of K4TlSb6AuO18 (F1) near each edge, in r²SCAN, along the three principal axes of that side's conductivity. Thick lines are the band at the edge, and thin ones any of the next three that come into view. The two panels have their own scales.

The band at the holes' edge, in eV from that edge, through k = (0.5, 0.5, 0.5):

| Distance (Å⁻¹) | Along [−1 0 0] | Along [−1 2 0] | Along (0.00, −0.10, 1.00) |
| --- | --- | --- | --- |
| −0.24 | −0.0538 | −0.0114 | −0.0071 |
| −0.22 | −0.0495 | −0.0102 | −0.0068 |
| −0.20 | −0.0446 | −0.0090 | −0.0062 |
| −0.18 | −0.0392 | −0.0077 | −0.0055 |
| −0.16 | −0.0335 | −0.0063 | −0.0047 |
| −0.14 | −0.0275 | −0.0050 | −0.0038 |
| −0.12 | −0.0216 | −0.0038 | −0.0030 |
| −0.10 | −0.0159 | −0.0028 | −0.0022 |
| −0.08 | −0.0107 | −0.0019 | −0.0015 |
| −0.06 | −0.0063 | −0.0011 | −0.0009 |
| −0.04 | −0.0028 | −0.0005 | −0.0004 |
| −0.02 | −0.0007 | −0.0001 | −0.0001 |
| 0.00 | 0.0001 | 0.0001 | 0.0001 |
| 0.02 | −0.0007 | −0.0001 | −0.0001 |
| 0.04 | −0.0028 | −0.0005 | −0.0004 |
| 0.06 | −0.0063 | −0.0011 | −0.0009 |
| 0.08 | −0.0107 | −0.0019 | −0.0015 |
| 0.10 | −0.0159 | −0.0028 | −0.0022 |
| 0.12 | −0.0216 | −0.0038 | −0.0030 |
| 0.14 | −0.0275 | −0.0050 | −0.0038 |
| 0.16 | −0.0335 | −0.0063 | −0.0047 |
| 0.18 | −0.0392 | −0.0077 | −0.0055 |
| 0.20 | −0.0446 | −0.0090 | −0.0062 |
| 0.22 | −0.0495 | −0.0102 | −0.0068 |
| 0.24 | −0.0538 | −0.0114 | −0.0071 |

Its rise is its mean move away from the gap at ±0.04 Å⁻¹, and a parabola has m/mₑ = 3.81 eV Å² × k² over that rise. These masses are the fitted series' at this one point, and the next section's average over all the warm carriers.

| Along | Rise (meV) | Mass (mₑ) |
| --- | --- | --- |
| [−1 0 0] | 2.90 | 2.1 |
| [−1 2 0] | 0.60 | 10 |
| (0.00, −0.10, 1.00) | 0.50 | 12 |

The band at the electrons' edge, in eV from that edge, through k = (0, 0, 0):

| Distance (Å⁻¹) | Along [−1 −1 0] | Along [−1 1 0] | Along (0.01, 0.00, 1.00) |
| --- | --- | --- | --- |
| −0.24 | 0.3431 | 0.2817 | 0.0076 |
| −0.22 | 0.2926 | 0.2443 | 0.0073 |
| −0.20 | 0.2460 | 0.2078 | 0.0069 |
| −0.18 | 0.2034 | 0.1727 | 0.0063 |
| −0.16 | 0.1647 | 0.1396 | 0.0055 |
| −0.14 | 0.1293 | 0.1091 | 0.0047 |
| −0.12 | 0.0972 | 0.0815 | 0.0037 |
| −0.10 | 0.0686 | 0.0574 | 0.0027 |
| −0.08 | 0.0442 | 0.0372 | 0.0018 |
| −0.06 | 0.0249 | 0.0211 | 0.0011 |
| −0.04 | 0.0110 | 0.0095 | 0.0005 |
| −0.02 | 0.0027 | 0.0024 | 0.0001 |
| 0.00 | 0.0000 | 0.0000 | 0.0000 |
| 0.02 | 0.0027 | 0.0024 | 0.0001 |
| 0.04 | 0.0110 | 0.0095 | 0.0005 |
| 0.06 | 0.0249 | 0.0211 | 0.0011 |
| 0.08 | 0.0442 | 0.0372 | 0.0018 |
| 0.10 | 0.0686 | 0.0574 | 0.0027 |
| 0.12 | 0.0972 | 0.0815 | 0.0037 |
| 0.14 | 0.1293 | 0.1091 | 0.0047 |
| 0.16 | 0.1647 | 0.1396 | 0.0055 |
| 0.18 | 0.2034 | 0.1727 | 0.0063 |
| 0.20 | 0.2460 | 0.2078 | 0.0069 |
| 0.22 | 0.2926 | 0.2443 | 0.0073 |
| 0.24 | 0.3431 | 0.2817 | 0.0076 |

Its rises and masses are found in the same way.

| Along | Rise (meV) | Mass (mₑ) |
| --- | --- | --- |
| [−1 −1 0] | 11.00 | 0.55 |
| [−1 1 0] | 9.50 | 0.64 |
| (0.01, 0.00, 1.00) | 0.50 | 12 |

#### Effective masses

The mass that counts for conduction averages over every valley and band that the carriers occupy. With one time τ between collisions, σ = ne²τ/m, so the calculated σ/τ and n give the tensor 1/m without any knowledge of τ.

For holes at 300 K, BoltzTraP2 returned these densities and conductivities, with σ/τ in 10¹⁶ S/(m s):

| Fermi level into the band (eV) | Holes per cm³ | xx | xy | xz | yy | yz | zz |
| --- | --- | --- | --- | --- | --- | --- | --- |
| −0.280 | 1.23×10¹⁶ | 0.0055 | 0.0001 | 0.0000 | 0.0002 | 0.0000 | 0.0001 |
| −0.260 | 2.68×10¹⁶ | 0.0119 | 0.0002 | 0.0001 | 0.0004 | 0.0000 | 0.0002 |
| −0.240 | 5.80×10¹⁶ | 0.0258 | 0.0005 | 0.0002 | 0.0009 | 0.0000 | 0.0005 |
| −0.220 | 1.26×10¹⁷ | 0.0558 | 0.0011 | 0.0003 | 0.0021 | 0.0001 | 0.0010 |
| −0.200 | 2.72×10¹⁷ | 0.1210 | 0.0025 | 0.0008 | 0.0045 | 0.0002 | 0.0022 |
| −0.180 | 5.91×10¹⁷ | 0.2622 | 0.0053 | 0.0016 | 0.0097 | 0.0005 | 0.0049 |
| −0.160 | 1.28×10¹⁸ | 0.5680 | 0.0115 | 0.0036 | 0.0209 | 0.0011 | 0.0105 |
| −0.140 | 2.77×10¹⁸ | 1.2290 | 0.0250 | 0.0077 | 0.0452 | 0.0023 | 0.0227 |
| −0.120 | 5.99×10¹⁸ | 2.6539 | 0.0538 | 0.0165 | 0.0974 | 0.0050 | 0.0490 |
| −0.100 | 1.29×10¹⁹ | 5.7056 | 0.1152 | 0.0354 | 0.2085 | 0.0107 | 0.1051 |
| −0.080 | 2.77×10¹⁹ | 12.1521 | 0.2433 | 0.0748 | 0.4404 | 0.0223 | 0.2224 |
| −0.060 | 5.87×10¹⁹ | 25.3786 | 0.4990 | 0.1531 | 0.9039 | 0.0449 | 0.4589 |

Between those rows, the 1.0×10¹⁷ holes per cm³ of a net doping of 10¹⁷ have this σ/τ, in the same unit:

```
    0.044416     0.000903     0.000278
    0.000903     0.001635     0.000084
    0.000278     0.000084     0.000822
```

Dividing by ne²/mₑ = 0.2818, also in that unit, gives 1/m in 1/mₑ:

```
    0.15762     0.00321     0.00099
    0.00321     0.00580     0.00030
    0.00099     0.00030     0.00292
```

Its principal masses are 6.3 along [1 0 0], over 30 along [−1 2 0] and over 30 along (0.00, −0.10, 1.00). The conductivity mass of grains side by side is their harmonic mean, 18.0 mₑ. The Fermi level lies 0.226 eV from the edge, inside the gap, where one parabolic band of free electrons would hold 4.02×10¹⁵ per cm³. The density-of-states mass is therefore (1.00×10¹⁷/4.02×10¹⁵)^(2/3) = 8.52 mₑ.

With four different tenths of the k-points left out of the fit, though never the two at the edges, the conductivity mass is 18.07, 18.21, 18.06 and 18.03. Its largest change, 0.17 mₑ, is taken as the error from the sampling.

For electrons at 300 K, BoltzTraP2 returned these densities and conductivities, with σ/τ in 10¹⁶ S/(m s):

| Fermi level into the band (eV) | Electrons per cm³ | xx | xy | xz | yy | yz | zz |
| --- | --- | --- | --- | --- | --- | --- | --- |
| −0.210 | 1.16×10¹⁶ | 0.0633 | 0.0021 | −0.0004 | 0.0600 | −0.0001 | 0.0013 |
| −0.190 | 2.52×10¹⁶ | 0.1373 | 0.0046 | −0.0008 | 0.1299 | −0.0001 | 0.0029 |
| −0.170 | 5.47×10¹⁶ | 0.2974 | 0.0101 | −0.0017 | 0.2816 | −0.0003 | 0.0063 |
| −0.150 | 1.19×10¹⁷ | 0.6443 | 0.0218 | −0.0037 | 0.6099 | −0.0006 | 0.0135 |
| −0.130 | 2.56×10¹⁷ | 1.3944 | 0.0472 | −0.0081 | 1.3200 | −0.0013 | 0.0293 |
| −0.110 | 5.54×10¹⁷ | 3.0123 | 0.1020 | −0.0174 | 2.8517 | −0.0029 | 0.0634 |
| −0.090 | 1.19×10¹⁸ | 6.4825 | 0.2195 | −0.0373 | 6.1367 | −0.0062 | 0.1365 |
| −0.070 | 2.55×10¹⁸ | 13.8368 | 0.4686 | −0.0786 | 13.0986 | −0.0132 | 0.2917 |
| −0.050 | 5.35×10¹⁸ | 29.0455 | 0.9841 | −0.1607 | 27.4952 | −0.0275 | 0.6143 |
| −0.030 | 1.09×10¹⁹ | 59.0397 | 2.0024 | −0.3107 | 55.8849 | −0.0546 | 1.2577 |
| −0.010 | 2.10×10¹⁹ | 113.4990 | 3.8582 | −0.5478 | 107.4160 | −0.1004 | 2.4553 |
| +0.010 | 3.72×10¹⁹ | 201.0190 | 6.8597 | −0.8554 | 190.1670 | −0.1641 | 4.4834 |
| +0.030 | 6.02×10¹⁹ | 322.8190 | 11.0686 | −1.1864 | 305.1180 | −0.2307 | 7.5884 |
| +0.050 | 8.87×10¹⁹ | 471.3790 | 16.2220 | −1.5158 | 444.8220 | −0.2729 | 11.9605 |

Between those rows, the 1.0×10¹⁷ electrons per cm³ of a net doping of 10¹⁷ have this σ/τ, in the same unit:

```
    0.5437     0.0184    -0.0032
    0.0184     0.5147    -0.0005
   -0.0032    -0.0005     0.0114
```

Dividing by ne²/mₑ = 0.2818, also in that unit, gives 1/m in 1/mₑ:

```
    1.929     0.065    -0.011
    0.065     1.826    -0.002
   -0.011    -0.002     0.041
```

Its principal masses are 0.51 along [1 1 0], 0.56 along [−1 1 0] and 25 along (0.01, 0.00, 1.00). The conductivity mass of grains side by side is their harmonic mean, 0.790 mₑ. The Fermi level lies 0.154 eV from the edge, inside the gap, where one parabolic band of free electrons would hold 6.39×10¹⁶ per cm³. The density-of-states mass is therefore (1.00×10¹⁷/6.39×10¹⁶)^(2/3) = 1.35 mₑ.

With four different tenths of the k-points left out of the fit, though never the two at the edges, the conductivity mass is 0.7910, 0.7903, 0.7898 and 0.7905. Its largest change, 8.3×10⁻⁴ mₑ, is taken as the error from the sampling. BoltzTraP2's four fits and sums, for both carriers, took 10 s on 4 CPUs (AMD EPYC).

Hotter carriers reach further from the edge, where a band is no longer a parabola and other valleys begin:

| Carriers | T (K) | Lightest | Middle | Heaviest | Conductivity mass | Density-of-states mass |
| --- | --- | --- | --- | --- | --- | --- |
| holes | 300 | 6.34 | over 30 | over 30 | 18.0 | 8.52 |
| holes | 600 | 10.6 | over 30 | over 30 | over 30 | 6.21 |
| holes | 900 | 11.2 | over 30 | over 30 | over 30 | 4.90 |
| electrons | 300 | 0.510 | 0.557 | 24.7 | 0.790 | 1.35 |
| electrons | 600 | 0.534 | 0.590 | 16.8 | 0.827 | 1.14 |
| electrons | 900 | 0.568 | 0.643 | 12.0 | 0.883 | 1.06 |

#### Polarons

A carrier in a polar crystal polarises the ions round it, and drags that cloud along. The coupling comes from the gap between the electronic permittivity ε∞ and the static one ε₀, which were calculated with the infrared response:

```
    3.654     0.010     0.002
    0.010     3.528    -0.005
    0.002    -0.005     3.202
```

```
    8.502    -0.033     0.008
   -0.033     8.535    -0.040
    0.008    -0.040     6.715
```

For long waves along x, y and z the longitudinal modes are the zeros of ε(ω), and each contributes a part of 1/ε∞ − 1/ε₀, here divided by three for the mean over the directions. The strongest are:

| Wave along | Energy (meV) | Frequency (THz) | Part of 1/ε∞ − 1/ε₀ |
| --- | --- | --- | --- |
| y | 43.6 | 10.54 | 0.0090 |
| x | 43.6 | 10.53 | 0.0078 |
| z | 84.1 | 20.33 | 0.0073 |
| z | 89.0 | 21.51 | 0.0066 |
| z | 24.9 | 6.02 | 0.0066 |
| y | 81.3 | 19.65 | 0.0056 |
| y | 83.0 | 20.08 | 0.0055 |
| x | 83.7 | 20.23 | 0.0049 |
| y | 83.7 | 20.24 | 0.0048 |
| x | 82.2 | 19.89 | 0.0047 |
| z | 24.5 | 5.93 | 0.0038 |
| x | 82.8 | 20.01 | 0.0034 |
| x | 81.3 | 19.66 | 0.0033 |
| x | 83.4 | 20.17 | 0.0032 |
| y | 79.8 | 19.30 | 0.0031 |
| x | 81.5 | 19.70 | 0.0029 |
| z | 81.4 | 19.69 | 0.0028 |
| y | 82.5 | 19.94 | 0.0022 |
| z | 26.8 | 6.48 | 0.0022 |
| z | 84.0 | 20.30 | 0.0020 |
| z | 26.1 | 6.31 | 0.0018 |
| x | 82.6 | 19.97 | 0.0017 |
| x | 17.0 | 4.12 | 0.0017 |
| y | 80.1 | 19.36 | 0.0016 |
| y | 16.8 | 4.06 | 0.0016 |
| y | 80.6 | 19.50 | 0.0016 |
| y | 4.6 | 1.12 | 0.0015 |
| y | 82.5 | 19.96 | 0.0015 |
| x | 5.7 | 1.38 | 0.0014 |
| z | 9.3 | 2.25 | 0.0014 |

All of them add up to 0.1619. They are replaced by the one phonon that a slow carrier would absorb as often, which is 40.0 meV at 300 K.

For holes, with their conductivity mass at 300 K, Fröhlich's coupling is α = (1/ε∞ − 1/ε₀) √(m Ry/ħω) = 0.1619 × √(18.0 × 13.606/0.0400) = 12.68. Feynman's model ties the carrier by a spring to a second particle that stands for the cloud, and chooses its two frequencies v and w, in units of ω, to make the energy least. At 0 K they are 21.03 and 1.11, which binds the polaron by 797 meV. At 300 K the free energy is least for 24.45 and 1.59. The length √(ħ/mω) is 3.2 Å, so the radius is 3.2 × √(3v/(2(v² − w²))) = 0.81 Å. That is under 5 Å, no more than a few bonds, so the continuum fails: its binding isn't to be believed, and its mass and mobility aren't given. Such a carrier is likely to trap itself on one site and move by hopping.

For electrons, with their conductivity mass at 300 K, Fröhlich's coupling is α = (1/ε∞ − 1/ε₀) √(m Ry/ħω) = 0.1619 × √(0.790 × 13.606/0.0400) = 2.65. Feynman's model ties the carrier by a spring to a second particle that stands for the cloud, and chooses its two frequencies v and w, in units of ω, to make the energy least. At 0 K they are 3.35 and 2.62, which binds the polaron by 110 meV. At 300 K the free energy is least for 5.70 and 4.00. The length √(ħ/mω) is 15.5 Å, so the radius is 15.5 × √(3v/(2(v² − w²))) = 11 Å. That spans many atoms, so the continuum applies. The mass rises by a factor of about (v/w)² = 2.04, and Hellwarth and Biaggio's formula gives a mobility of 10 cm²/(V s).

| Carriers | T (K) | Phonon (meV) | α | v | w | Radius (Å) | Mobility (cm²/(V s)) |
| --- | --- | --- | --- | --- | --- | --- | --- |
| holes | 300 | 40.0 | 12.68 | 24.45 | 1.59 | 0.81 | none |
| holes | 600 | 43.0 | 12.23 | 25.40 | 3.26 | 0.77 | none |
| holes | 900 | 43.4 | 12.18 | 28.40 | 5.77 | 0.73 | none |
| electrons | 300 | 40.0 | 2.65 | 5.70 | 4.00 | 11 | 10 |
| electrons | 600 | 43.0 | 2.56 | 9.35 | 7.20 | 9.4 | 6.1 |
| electrons | 900 | 43.4 | 2.55 | 13.31 | 10.76 | 8.5 | 5.0 |

The model takes one round, parabolic band, with its mass at 300 K in every row, and one phonon, and leaves out the short-range pull of the lattice, which can trap a carrier even where the radius is large. Unlike the Boltzmann solver below, it allows for a collision that only deflects a carrier slightly, and doesn't follow hot carriers into other parts of the bands.

#### Deformation potentials

A sound wave scatters a carrier by moving its level. So the cell was stretched and sheared by 1% in each of the six ways, which takes 6 distinct runs, and every level was followed on a 3×3×3 mesh, without spin–orbit coupling. The atoms shift with each strain, as they would in a sound wave, by the linear response of the potential PET-MAD, at most 0.113 Å here. Without rVV10 the cell isn't quite at rest, so a strain can lower the energy. A periodic cell has no vacuum to measure from, so levels are measured from the mean electrostatic potential at the atoms' cores. The table has the highest valence and lowest conduction levels on that mesh. The first strained cell took 2669 s on 16 CPUs (AMD EPYC).

For the unstrained cell VASP printed:

```
       N       E                     dE             d eps       ncg     rms          rms(c)
DAV:   1    -0.894040443406E+03   -0.89404E+03   -0.12617E+01 16360   0.321E+01    0.635E+00
DAV:   2    -0.893838926686E+03    0.20152E+00   -0.18188E+00 17408   0.202E+01    0.408E+00
DAV:   3    -0.893812123048E+03    0.26804E-01   -0.65280E-01 18032   0.842E+00    0.234E+00
DAV:   4    -0.893822357036E+03   -0.10234E-01   -0.14268E-01 18032   0.350E+00    0.163E+00
DAV:   5    -0.893826771134E+03   -0.44141E-02   -0.32483E-02 18016   0.128E+00    0.649E-01
DAV:   6    -0.893823802222E+03    0.29689E-02   -0.13070E-02 16648   0.136E+00    0.492E-01
DAV:   7    -0.893823820924E+03   -0.18702E-04   -0.59162E-03 13640   0.414E-01    0.120E-01
DAV:   8    -0.893823901563E+03   -0.80639E-04   -0.10375E-03 10464   0.344E-01    0.421E-02
DAV:   9    -0.893823892055E+03    0.95078E-05   -0.12032E-04  7120   0.253E-01    0.610E-02
DAV:  10    -0.893823914861E+03   -0.22806E-04   -0.22903E-04  7592   0.141E-01    0.229E-02
DAV:  11    -0.893823920017E+03   -0.51554E-05   -0.72307E-05  6944   0.158E-01
   1 F= -.89382392E+03 E0= -.89382392E+03  d E =-.384937E-61
```

Its potentials at the cores, in eV, are O −120.8218, O −119.8369, O −120.2230, O −119.9039, O −119.7707, O −119.7964, O −119.9151, O −120.0913, O −119.9730, O −119.8811, O −119.8652, O −119.8366, O −119.8462, O −119.9780, O −119.6857, O −119.8921, O −120.0974, O −119.8824, O −119.8809, O −119.9346, O −119.7323, O −120.8529, O −119.9784, O −119.8688, O −120.0253, O −120.8095, O −119.9322, O −119.8978, O −119.9165, O −120.1045, O −120.1259, O −119.8420, O −119.9370, O −119.8914, O −119.8534, O −120.8582, K −81.4176, K −81.3466, K −81.5641, K −81.1126, K −81.4866, K −81.4269, K −81.2217, K −81.4282, Sb −89.0924, Sb −89.2606, Sb −89.0211, Sb −89.2519, Sb −89.0386, Sb −89.0314, Sb −89.1696, Sb −89.0248, Sb −89.3315, Sb −89.2204, Sb −89.1790, Sb −89.1814, Au −94.8233, Au −95.1388, Tl −53.7930 and Tl −53.8980. A shift in the table is the change in a level less the change in their mean.

| Strain | Energy change (meV) | Core potential (eV) | Valence top (eV) | Conduction bottom (eV) | Top's shift (meV) | Bottom's shift (meV) |
| --- | --- | --- | --- | --- | --- | --- |
| none | 0.0 | −105.6533 | 3.0682 | 5.5096 | 0.0 | 0.0 |
| +xx | −16.4 | −105.7428 | 2.9680 | 5.3436 | −10.7 | −76.5 |
| +yy | −20.4 | −105.7421 | 2.9837 | 5.3420 | +4.3 | −78.8 |
| +zz | −32.5 | −105.7351 | 2.9407 | 5.4041 | −45.7 | −23.7 |
| +yz | 7.2 | −105.6535 | 3.0819 | 5.5074 | +13.8 | −2.1 |
| +xz | 9.9 | −105.6543 | 3.0665 | 5.5072 | −0.8 | −1.5 |
| +xy | 11.1 | −105.6526 | 3.0661 | 5.5092 | −2.8 | −1.1 |

A deformation potential is the size of a level's shift over the strain. AMSET takes each level's own. To sum them up, each level counts by exp(−ΔE/30 meV), where ΔE is its distance from the edge. These levels have 80% of the weight at the holes' edge, with their potentials in eV:

| Level | k | ΔE (meV) | Weight | xx | yy | zz | yz | xz | xy |
| --- | --- | --- | --- | --- | --- | --- | --- | --- | --- |
| V1 | (0.333, 0.333, −0.333) | 0 | 0.057 | 1.07 | 0.43 | 4.57 | 1.38 | 0.08 | 0.28 |
| V1 | (−0.333, −0.333, 0.333) | 0 | 0.057 | 1.07 | 0.43 | 4.57 | 1.38 | 0.08 | 0.28 |
| V1 | (0.333, −0.333, 0.333) | 1 | 0.055 | 0.98 | 0.50 | 4.53 | 1.48 | 0.04 | 0.31 |
| V1 | (−0.333, 0.333, −0.333) | 1 | 0.055 | 0.98 | 0.50 | 4.53 | 1.48 | 0.04 | 0.31 |
| V1 | (0.333, −0.333, −0.333) | 2 | 0.053 | 0.95 | 0.55 | 4.53 | 1.53 | 0.02 | 0.31 |
| V1 | (−0.333, 0.333, 0.333) | 2 | 0.053 | 0.95 | 0.55 | 4.53 | 1.53 | 0.02 | 0.31 |
| V1 | (0.333, 0.333, 0.333) | 2 | 0.053 | 1.11 | 0.39 | 4.56 | 1.35 | 0.07 | 0.30 |
| V1 | (−0.333, −0.333, −0.333) | 2 | 0.053 | 1.11 | 0.39 | 4.56 | 1.35 | 0.07 | 0.30 |
| V1 | (0.333, −0.333, 0) | 4 | 0.050 | 0.97 | 0.50 | 4.50 | 1.49 | 0.00 | 0.30 |
| V1 | (−0.333, 0.333, 0) | 4 | 0.050 | 0.97 | 0.50 | 4.50 | 1.49 | 0.00 | 0.30 |
| V1 | (0.333, 0.333, 0) | 5 | 0.049 | 1.11 | 0.39 | 4.52 | 1.36 | 0.04 | 0.29 |
| V1 | (−0.333, −0.333, 0) | 5 | 0.049 | 1.11 | 0.39 | 4.52 | 1.36 | 0.04 | 0.29 |
| V1 | (0.333, 0, −0.333) | 7 | 0.045 | 0.93 | 0.55 | 4.69 | 1.57 | 0.07 | 0.38 |
| V1 | (−0.333, 0, 0.333) | 7 | 0.045 | 0.93 | 0.55 | 4.69 | 1.57 | 0.07 | 0.38 |
| V1 | (0.333, 0, 0) | 11 | 0.039 | 0.95 | 0.51 | 4.64 | 1.52 | 0.10 | 0.40 |
| V1 | (−0.333, 0, 0) | 11 | 0.039 | 0.95 | 0.51 | 4.64 | 1.52 | 0.10 | 0.40 |

The mean over all the levels is:

```
    0.95     0.34     0.06
    0.34     0.47     1.53
    0.06     1.53     4.64
```

These levels have 100% of the weight at the electrons' edge, with their potentials in eV:

| Level | k | ΔE (meV) | Weight | xx | yy | zz | yz | xz | xy |
| --- | --- | --- | --- | --- | --- | --- | --- | --- | --- |
| C1 | (0, 0, 0) | 0 | 0.379 | 7.40 | 7.79 | 2.37 | 0.21 | 0.15 | 0.11 |
| C1 | (0, 0, 0.333) | 6 | 0.310 | 8.25 | 8.48 | 0.85 | 0.08 | 0.04 | 0.10 |
| C1 | (0, 0, −0.333) | 6 | 0.310 | 8.25 | 8.48 | 0.85 | 0.08 | 0.04 | 0.10 |

The mean over all the levels is:

```
    7.93     0.10     0.08
    0.10     8.21     0.13
    0.08     0.13     1.43
```

#### Mobility from the Boltzmann equation

AMSET 0.6.0 sums each state's rate of scattering into all the others, weighted by the overlaps of their orbitals (from the strained runs' mesh, without spin–orbit coupling), and then solves the Boltzmann equation with each state's own time. It counts polar optical phonons, from the permittivities and the one effective phonon above; sound waves, from the deformation potentials and the elastic constants; their piezoelectric fields; and ionised dopants, screened by the carriers. The carriers aren't allowed to screen the phonons' fields. To shorten its table of energies, AMSET is given a gap of 25 kT at most, which shows in the Fermi levels that it prints and lets heat excite too many carriers. That can spoil the conductivity and the Seebeck coefficient of the lightest doping, of which only the mobility is used. The elastic constants from the calculation of the elasticity, in GPa, were:

```
  167.4    82.5    32.3    -0.7    -2.4    -1.1
   82.5   166.0    27.6     0.1     4.0    -0.7
   32.3    27.6   119.4     1.5     1.1    -0.6
   -0.7     0.1     1.5    18.6    -0.5     2.5
   -2.4     4.0     1.1    -0.5    21.8     0.1
   -1.1    -0.7    -0.6     2.5     0.1    40.7
```

The piezoelectric constants from the calculation of the infrared response, in C/m², with rows for x, y and z and columns for the strains xx, yy, zz, yz, xz and xy, were:

```
    0.012     0.026     0.007    -0.019     0.050     0.119
    0.155    -0.125     0.004    -0.012    -0.021     0.033
    0.009     0.052     0.002     0.016     0.001    -0.010
```

For electrons at 300 K the rates were summed on a 21×21×15 mesh. Its first doping is so light that it stands for the pure crystal, and a negative one means electrons. AMSET printed:

```
DOS parameters:
  ├── emin: -0.07 eV
  ├── emax: 1.31 eV
  ├── dos weight: 2
  └── n points: 321
Generating tetrahedral DOS:
  └── time: 0.3522 s
Intrinsic DOS Fermi level: 0.3231 eV
Calculated Fermi levels:
  conc [cm⁻³]    temp [K]    E_fermi [eV]
-------------  ----------  --------------
    -1.00e+15         300          0.3812
    -3.00e+17         300          0.5230
    -1.00e+18         300          0.5543
    -3.00e+18         300          0.5833
    -1.00e+19         300          0.6164
    -3.00e+19         300          0.6510
    -1.00e+20         300          0.7060
    -3.00e+20         300          0.8135
Calculated Fermi–Dirac cut-offs:
  ├── min: -0.062 eV
  └── max: 1.094 eV
Scattering mechanisms to be calculated: ADP, IMP, PIE, POP
Initializing deformation potential interpolator
Inverse screening length (β) and impurity concentration (Nᵢᵢ):
  conc [cm⁻³]    temp [K]    β² [a₀⁻²]    Nᵢᵢ [cm⁻³]
-------------  ----------  -----------  ------------
    -1.00e+15         300     3.71e-07      1.00e+15
    -3.00e+17         300     7.40e-05      3.00e+17
    -1.00e+18         300     2.45e-04      1.00e+18
    -3.00e+18         300     7.18e-04      3.00e+18
    -1.00e+19         300     2.22e-03      1.00e+19
    -3.00e+19         300     5.44e-03      3.00e+19
    -1.00e+20         300     1.03e-02      1.00e+20
    -3.00e+20         300     1.31e-02      3.00e+20
Initializing POP scattering
  ├── average N_po: 0.2704
  ├── ω_po: 60.77 2π THz
  └── ħω: 0.0400 eV
Forking 16 processes to calculate scattering
  └── time: 1.0540 s
Scattering information:
  └── # ir k-points: 3308
Calculating rates for spin-up band 1
  ├── # k-points within Fermi–Dirac cut-offs: 0
  └── time: 0.0019 s
Calculating rates for spin-up band 2
  ├── # k-points within Fermi–Dirac cut-offs: 3795
  └── time: 1056.2007 s
Calculating rates for spin-up band 3
  ├── # k-points within Fermi–Dirac cut-offs: 1551
  └── time: 558.9065 s
Interpolating missing scattering rates
  └── time: 0.0611 s
Filling scattering rates [s⁻¹] outside FD cutoffs with:
  conc [cm⁻³]    temp [K]       ADP       IMP       PIE       POP
-------------  ----------  --------  --------  --------  --------
    -1.00e+15         300  2.29e+13  5.03e+10  2.59e+11  3.07e+14
    -3.00e+17         300  2.29e+13  1.25e+12  2.59e+11  3.07e+14
    -1.00e+18         300  2.29e+13  2.58e+12  2.59e+11  3.07e+14
    -3.00e+18         300  2.29e+13  5.10e+12  2.59e+11  3.07e+14
    -1.00e+19         300  2.29e+13  1.04e+13  2.59e+11  3.07e+14
    -3.00e+19         300  2.29e+13  1.87e+13  2.59e+11  3.07e+14
    -1.00e+20         300  2.29e+13  3.97e+13  2.59e+11  3.07e+14
    -3.00e+20         300  2.29e+13  9.71e+13  2.59e+11  3.05e+14
Calculating conductivity, Seebeck, and electronic thermal conductivity
  └── time: 0.3172 s
Calculating overall mobility
  └── time: 0.3665 s
Average conductivity (σ), Seebeck (S) and mobility (μ) results:
  conc [cm⁻³]    temp [K]    σ [S/m]    S [µV/K]    μ [cm²/Vs]
-------------  ----------  ---------  ----------  ------------
    -1.00e+15         300   3.27e-01   -1.01e+03          16.3
    -3.00e+17         300   6.86e+01   -5.59e+02          14.3
    -1.00e+18         300   2.10e+02   -4.60e+02          13.1
    -3.00e+18         300   5.68e+02   -3.71e+02          11.8
    -1.00e+19         300   1.68e+03   -2.72e+02          10.5
    -3.00e+19         300   4.41e+03   -1.86e+02           9.2
    -1.00e+20         300   1.18e+04   -1.13e+02           7.4
    -3.00e+20         300   3.19e+04   -5.40e+01           6.6
```

Without the dopants' scattering, the mobility that it returned for the pure crystal is, in cm²/(V s):

```
   24.94     0.96    -0.07
    0.96    23.76    -0.02
   -0.07    -0.02     0.49
```

Its mean is 16.4, and a coarser mesh of 17×17×11 gives 14.7. Single entries are less sure, and any that symmetry forbids come from the mesh. By how much the mobility falls as each cause's rates rise, the scattering is 90% by polar optical phonons, 9% by sound waves' deformation of the bands and 1% by sound waves' piezoelectric fields. With a mass of 0.790 mₑ the time between collisions is τ = μm/e = 7.4 fs. The thermal speed √(3kT/m) is 1.3 Å/fs, so the free path is 9.7 Å. AMSET's two meshes together took 2124 s on 16 CPUs (AMD EPYC).

| Electrons per cm³ | Fermi level into the band (eV) | μ xx | μ yy | μ zz | Mean μ | Mean without the dopants' scattering |
| --- | --- | --- | --- | --- | --- | --- |
| 3×10¹⁷ | −0.123 | 21.8 | 20.6 | 0.433 | 14.3 | 16.3 |
| 10¹⁸ | −0.092 | 20.0 | 18.9 | 0.400 | 13.1 | 16.2 |
| 3×10¹⁸ | −0.063 | 18.0 | 17.1 | 0.365 | 11.8 | 15.9 |
| 10¹⁹ | −0.030 | 16.0 | 15.2 | 0.331 | 10.5 | 14.9 |
| 3×10¹⁹ | +0.005 | 14.0 | 13.2 | 0.301 | 9.16 | 12.5 |
| 10²⁰ | +0.060 | 11.2 | 10.6 | 0.303 | 7.38 | 9.20 |
| 3×10²⁰ | +0.167 | 10.1 | 9.31 | 0.503 | 6.63 | 8.81 |

For electrons at 600 K the rates were summed on a 17×17×11 mesh. Its first doping is so light that it stands for the pure crystal, and a negative one means electrons. AMSET printed:

```
Average conductivity (σ), Seebeck (S) and mobility (μ) results:
  conc [cm⁻³]    temp [K]    σ [S/m]    S [µV/K]    μ [cm²/Vs]
-------------  ----------  ---------  ----------  ------------
    -1.00e+15         600   1.30e-01   -1.10e+03           4.7
    -3.00e+17         600   2.17e+01   -6.66e+02           4.5
    -1.00e+18         600   7.05e+01   -5.64e+02           4.4
    -3.00e+18         600   2.04e+02   -4.73e+02           4.2
    -1.00e+19         600   6.49e+02   -3.73e+02           4.1
    -3.00e+19         600   1.86e+03   -2.82e+02           3.9
    -1.00e+20         600   5.80e+03   -1.86e+02           3.6
    -3.00e+20         600   1.54e+04   -1.02e+02           3.2
```

Without the dopants' scattering, the mobility that it returned for the pure crystal is, in cm²/(V s):

```
    7.15     0.25     0.00
    0.25     6.66     0.00
    0.00     0.00     0.22
```

Its mean is 4.68, and a coarser mesh of 13×13×9 gives 5.28. By how much the mobility falls as each cause's rates rise, the scattering is 94% by polar optical phonons, 6% by sound waves' deformation of the bands and under 1% by sound waves' piezoelectric fields. With a mass of 0.827 mₑ the time between collisions is τ = μm/e = 2.2 fs. The thermal speed √(3kT/m) is 1.8 Å/fs, so the free path is 4.0 Å. That is only a few atomic spacings, so band transport is doubtful here. AMSET's two meshes together took 1564 s on 16 CPUs (AMD EPYC).

| Electrons per cm³ | Fermi level into the band (eV) | μ xx | μ yy | μ zz | Mean μ | Mean without the dopants' scattering |
| --- | --- | --- | --- | --- | --- | --- |
| 3×10¹⁷ | −0.289 | 6.91 | 6.42 | 0.213 | 4.51 | 4.67 |
| 10¹⁸ | −0.227 | 6.74 | 6.25 | 0.211 | 4.40 | 4.66 |
| 3×10¹⁸ | −0.170 | 6.51 | 6.03 | 0.207 | 4.25 | 4.64 |
| 10¹⁹ | −0.105 | 6.20 | 5.75 | 0.204 | 4.05 | 4.57 |
| 3×10¹⁹ | −0.043 | 5.91 | 5.49 | 0.205 | 3.87 | 4.39 |
| 10²⁰ | +0.039 | 5.52 | 5.11 | 0.225 | 3.62 | 4.06 |
| 3×10²⁰ | +0.156 | 4.91 | 4.43 | 0.300 | 3.21 | 3.69 |

For electrons at 900 K the rates were summed on a 15×15×11 mesh. Its first doping is so light that it stands for the pure crystal, and a negative one means electrons. AMSET printed:

```
Average conductivity (σ), Seebeck (S) and mobility (μ) results:
  conc [cm⁻³]    temp [K]    σ [S/m]    S [µV/K]    μ [cm²/Vs]
-------------  ----------  ---------  ----------  ------------
    -1.00e+15         900   9.05e-02   -1.13e+03           2.6
    -3.00e+17         900   1.24e+01   -7.18e+02           2.6
    -1.00e+18         900   4.07e+01   -6.16e+02           2.5
    -3.00e+18         900   1.20e+02   -5.22e+02           2.5
    -1.00e+19         900   3.89e+02   -4.21e+02           2.4
    -3.00e+19         900   1.13e+03   -3.28e+02           2.4
    -1.00e+20         900   3.56e+03   -2.27e+02           2.2
    -3.00e+20         900   9.44e+03   -1.38e+02           2.0
    -1.00e+21         900   2.06e+04   -5.94e+01           1.3
```

Without the dopants' scattering, the mobility that it returned for the pure crystal is, in cm²/(V s):

```
    3.99     0.16     0.00
    0.16     3.66     0.00
    0.00     0.00     0.18
```

Its mean is 2.61, and a coarser mesh of 13×13×9 gives 2.80. By how much the mobility falls as each cause's rates rise, the scattering is 94% by polar optical phonons, 6% by sound waves' deformation of the bands and under 1% by sound waves' piezoelectric fields. With a mass of 0.883 mₑ the time between collisions is τ = μm/e = 1.3 fs. The thermal speed √(3kT/m) is 2.2 Å/fs, so the free path is 2.8 Å. That is no more than an atomic spacing, so the Boltzmann equation has failed here, and the value shows only that the mobility is low. AMSET's two meshes together took 1621 s on 16 CPUs (AMD EPYC).

| Electrons per cm³ | Fermi level into the band (eV) | μ xx | μ yy | μ zz | Mean μ | Mean without the dopants' scattering |
| --- | --- | --- | --- | --- | --- | --- |
| 3×10¹⁷ | −0.474 | 3.93 | 3.60 | 0.180 | 2.57 | 2.61 |
| 10¹⁸ | −0.380 | 3.89 | 3.56 | 0.179 | 2.54 | 2.61 |
| 3×10¹⁸ | −0.295 | 3.82 | 3.49 | 0.178 | 2.50 | 2.60 |
| 10¹⁹ | −0.200 | 3.72 | 3.40 | 0.177 | 2.43 | 2.58 |
| 3×10¹⁹ | −0.110 | 3.60 | 3.28 | 0.178 | 2.35 | 2.54 |
| 10²⁰ | +0.001 | 3.40 | 3.08 | 0.188 | 2.22 | 2.42 |
| 3×10²⁰ | +0.133 | 3.01 | 2.66 | 0.218 | 1.96 | 2.17 |
| 10²¹ | +0.348 | 1.99 | 1.63 | 0.235 | 1.29 | 1.48 |

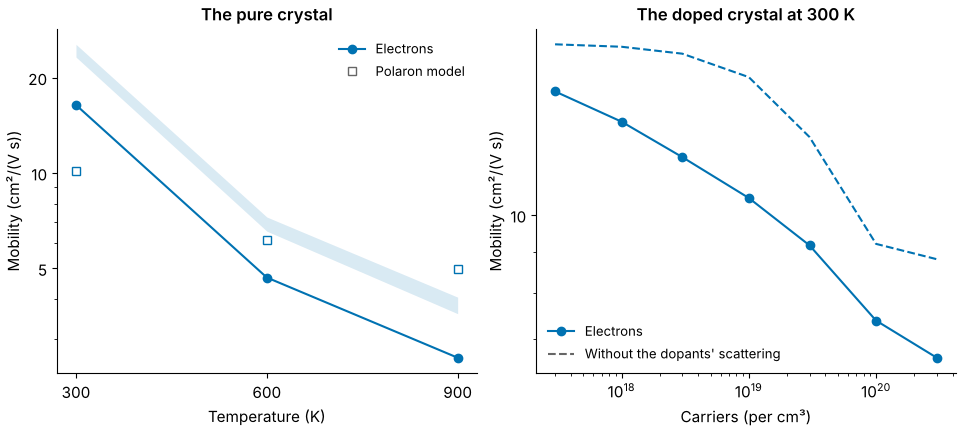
The mobility of electrons in ordering F1-14 of K4TlSb6AuO18 (F1), from the Boltzmann equation with calculated scattering rates. Lines are means over the three directions, and the shading on the left runs from the worst direction to the best, leaving out any along which the mass is over 3 at 300 K. Open squares are the polaron model's values, which count polar phonons alone and keep the mass at 300 K. On the right each carrier comes from one singly charged dopant. The free path is too short for the Boltzmann equation for electrons at 900 K.

#### Rates of scattering

A carrier can emit a polar phonon only once it has that much energy, so that rate steps up there. Dopants scatter slow carriers most.

At 300 K AMSET returned these rates for electrons, per ps, averaged over the states in each range of energy. The dopants' are for 10¹⁹ per cm³.

| Energy from the edge (eV) | States | Deformation | Dopants | Piezoelectric | Polar phonons |
| --- | --- | --- | --- | --- | --- |
| 0.006 | 31 | 4.42 | 99.1 | 0.843 | 84.3 |
| 0.015 | 58 | 7.85 | 106 | 1.12 | 77.3 |
| 0.024 | 40 | 9.18 | 64.4 | 0.707 | 74.6 |
| 0.034 | 56 | 10.4 | 46.1 | 0.547 | 74.8 |
| 0.043 | 62 | 10.7 | 37.1 | 0.462 | 129 |
| 0.055 | 46 | 11.3 | 27.2 | 0.358 | 382 |
| 0.063 | 54 | 11.6 | 23.5 | 0.366 | 406 |
| 0.073 | 48 | 11.9 | 20.0 | 0.326 | 391 |
| 0.083 | 58 | 12.5 | 17.6 | 0.294 | 366 |
| 0.092 | 66 | 13.2 | 15.3 | 0.260 | 333 |
| 0.103 | 42 | 12.7 | 12.9 | 0.259 | 353 |
| 0.111 | 60 | 13.3 | 12.1 | 0.242 | 338 |
| 0.120 | 56 | 13.3 | 10.9 | 0.237 | 337 |
| 0.130 | 52 | 13.4 | 9.96 | 0.222 | 329 |
| 0.141 | 54 | 14.2 | 9.06 | 0.207 | 317 |
| 0.151 | 60 | 14.9 | 8.66 | 0.195 | 305 |
| 0.161 | 76 | 15.0 | 7.80 | 0.193 | 304 |
| 0.169 | 70 | 14.4 | 7.14 | 0.192 | 311 |
| 0.180 | 44 | 14.6 | 6.62 | 0.182 | 306 |
| 0.189 | 54 | 14.7 | 6.29 | 0.176 | 303 |
| 0.198 | 58 | 15.1 | 6.03 | 0.171 | 297 |
| 0.208 | 58 | 15.1 | 5.83 | 0.163 | 295 |
| 0.219 | 58 | 15.0 | 5.31 | 0.157 | 296 |
| 0.228 | 84 | 15.5 | 5.21 | 0.153 | 293 |

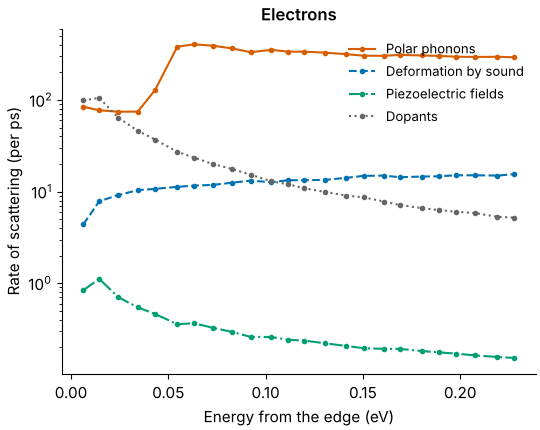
The rates at which electrons in ordering F1-14 of K4TlSb6AuO18 (F1) are scattered at 300 K, by cause, averaged over the states at each energy. The dopants' rate is for the doping that the table gives.

#### The undoped crystal, and its dopants

A band holds carriers as N = 2(m kT/2πħ²)^(3/2) levels at its edge would, with m the density-of-states mass above. Heat then excites nᵢ = √(N_c N_v) exp(−E_g/2kT) of each kind. The gap is 2.420 + 1.970 = 4.390 eV, with the correction from the dielectric-dependent hybrid of r²SCAN, and is kept at its value for atoms at rest. Hybrids differ in how much exact exchange they mix in, and so in the gap. In the calculation of this polymorph's optics, HSE06 widens it by 3.058 − 2.384 = 0.674 eV. That would multiply nᵢ at 300 K by exp((1.970 − 0.674) eV/2kT), which is about 7.7×10¹⁰, and shows how uncertain nᵢ is.

| T (K) | N_c (per cm³) | N_v (per cm³) | E_g/2kT | nᵢ (per cm³) | Fermi level above the valence top (eV) |
| --- | --- | --- | --- | --- | --- |
| 300 | 3.93×10¹⁹ | 6.24×10²⁰ | 84.91 | 2.08×10⁻¹⁷ | 2.231 |
| 600 | 8.67×10¹⁹ | 1.10×10²¹ | 42.45 | 113 | 2.261 |
| 900 | 1.42×10²⁰ | 1.41×10²¹ | 28.30 | 2.29×10⁸ | 2.284 |

A singly charged acceptor that kept the band's shape would hold one of its holes as a hydrogen atom does. With the mean static permittivity of 7.917, it is bound by 13.606 eV × 18.0/7.917² = 3910 meV, at a radius of 0.529 Å × 7.917/18.0 = 0.23 Å. That is under 5 Å, too small for this picture, so the real level depends on the dopant and is likely to be deep.

A singly charged donor that kept the band's shape would hold one of its electrons as a hydrogen atom does. With the mean static permittivity of 7.917, it is bound by 13.606 eV × 0.790/7.917² = 172 meV, at a radius of 0.529 Å × 7.917/0.790 = 5.3 Å. The band is far from round, and a carrier that can't spread along one axis is bound more tightly, so this is rough.

Doping fills the band, which moves the absorption edge up once the Fermi level is inside it, and the free carriers reflect light below their plasma energy ħ√((σ/τ)/(ε_vac ε∞)), where ε_vac is the vacuum's permittivity. Carriers with a mass over 3 are left out. With a mean ε∞ of 3.46, at 300 K:

| Carriers | Per cm³ | Fermi level into the band (eV) | Mean σ/τ (10¹⁶ S/(m s)) | Plasma energy (eV) |
| --- | --- | --- | --- | --- |
| electrons | 10¹⁸ | −0.095 | 3.57 | 0.0225 |
| electrons | 10¹⁹ | −0.032 | 35.6 | 0.0710 |
| electrons | 10²⁰ | +0.057 | 348 | 0.222 |
| electrons | 10²¹ | +0.370 | 2530 | 0.598 |

#### The Hall effect

With one kind of carrier alone, a Hall measurement gives n/r in place of the carriers' density n. With one time between collisions, the factor r is 1 for a single parabolic band, and departs from it where bands are warped or where light and heavy carriers conduct together. The sums were taken on a mesh of 63×63×45. For each carrier, S is the sum of v²(−∂f/∂E) along an axis, in 1/mₑ, and A is that of the slopes times the band's curvature in the plane of two axes, in 1/mₑ². For a field along axis 3, r₃ = A₁₂/(S₁S₂), and likewise for the others. None is given where the carriers would have to move along an axis with a mass over 3, since they would hop. A time that changes with energy would raise r. The fit and these sums took 4 s on 16 CPUs (AMD EPYC).

For electrons, axes 1, 2 and 3 lie along [−1 −1 0], [−1 1 0] and (0.01, 0.00, 1.00).

| T (K) | Per cm³ | S₁ | S₂ | S₃ | A₂₃ | A₁₃ | A₁₂ | r₃ |
| --- | --- | --- | --- | --- | --- | --- | --- | --- |
| 300 | 10¹⁷ | 1.961 | 1.795 | 0.04051 | 0.01097 | 0.04166 | 3.579 | 1.02 |
| 300 | 10¹⁹ | 1.958 | 1.792 | 0.04094 | 0.008855 | 0.04103 | 3.568 | 1.02 |
| 300 | 10²⁰ | 1.910 | 1.742 | 0.04927 | −0.008548 | 0.03983 | 3.390 | 1.02 |
| 600 | 10¹⁷ | 1.873 | 1.694 | 0.05947 | −0.01263 | 0.04604 | 3.253 | 1.03 |
| 600 | 10¹⁹ | 1.868 | 1.689 | 0.06047 | −0.01384 | 0.04629 | 3.236 | 1.03 |
| 600 | 10²⁰ | 1.820 | 1.633 | 0.07127 | −0.02457 | 0.05002 | 3.060 | 1.03 |
| 900 | 10¹⁷ | 1.759 | 1.555 | 0.08317 | −0.02051 | 0.06012 | 2.865 | 1.05 |
| 900 | 10¹⁹ | 1.754 | 1.549 | 0.08423 | −0.02105 | 0.06068 | 2.848 | 1.05 |
| 900 | 10²⁰ | 1.707 | 1.491 | 0.09441 | −0.02505 | 0.06657 | 2.684 | 1.06 |

### The polymorph's means

Each ordering counts by the share that it stands for at 300 K, among those that have the value.

| Ordering | Share | Holes' mass | Electrons' mass | Electrons' mobility |
| --- | --- | --- | --- | --- |
| F1-3 | 0.264 | 2.43 | 0.792 | none |
| F1-14 | 0.640 | 18.0 | 0.790 | 16.4 |
| Mean | 0.904 | 13.5 | 0.791 | 16.4 |

#### Limits

A mass's error bar is its largest change when a tenth of the k-points is left out of the fit. An error bar on a value with calculated scattering is its change on a coarser mesh. That covers the sampling alone, and not the functional or the model. Along (0.00, 0.00, 1.00) the holes' mass is over 3, so their motion that way would be by hopping, and band transport's values along it aren't to be believed. Along [−1 0 2] the electrons' mass is over 3, so their motion that way would be by hopping, and band transport's values along it aren't to be believed. Spin–orbit coupling is left out of F1-3 and F1-14, though heavy elements make up much of a band edge in the run that relaxed the cell, so that side's mass is uncertain. No Boltzmann mobility of F1-3 is given. It would need the elastic constants of this cell from DFT. Scattering by optical phonons' short-range forces, by other defects and by grain boundaries is left out, which makes a mobility too high. AMSET counts each collision with a polar phonon in full, though most only deflect a carrier slightly, which makes it too low. These mobilities are of carriers that stay in their bands. One that traps itself on a site hops in every direction, and its band's mobility then doesn't apply. AMSET can't tell whether that happens. Whether the crystal can be doped is a question for its defects.

Further known sources of error: a numerical error that none of the above covers.

## The gap against temperature of K4TlSb6AuO18 in polymorph F1

Structure: F1-14 (P1), 60 atoms, which stands for 64% of the polymorph's weight at 300 K; these results are for that ordering alone

Atoms move even at 0 K, and that moves the band edges. The shift is found here by freezing the motion. In a supercell every phonon is given its root mean square amplitude at a temperature, with a random sign, and DFT gives the levels of that one arrangement. Each pattern of signs is calculated forward and reversed, which cancels every term that is odd in the displacements, and several patterns show how much is left of the cross terms between modes. The same signs serve at every temperature. Freezing the atoms is sound between levels that lie far more than a phonon's energy apart, and is rough for closer ones.

The levels are from VASP with r²SCAN+rVV10 at a cutoff of 500 eV. The density is summed at the one wave vector (¼, ¼, ¼) of the supercell, which can split degenerate levels a little, and the wave vectors of the band edges are added with no weight. The weighted point alone sets the Fermi level, so the occupations that VASP prints at the others mean nothing, and the edges are found by counting bands. Only differences from the same supercell at rest are used. A single edge's shift is measured from the cell's mean electrostatic potential, and only the gap's is free of that reference.

### The supercells and their phonons

A displaced supercell samples only the phonons whose waves fit it, so it should be wide in every direction. Among the multiples of the cell of its size, the roundest was taken, and a smaller one to show how much the size matters.

| Supercell | Atoms | Rows, in the cell's vectors | Lengths (Å) | Volume (Å³) |
| --- | --- | --- | --- | --- |
| Main | 120 | −1 1 0; 1 0 −1; −1 −1 0 | 9.32, 13.97, 16.09 | 1861 |
| Small | 60 | 1 0 0; 0 1 0; 0 0 1 | 9.29, 9.31, 12.73 | 930 |

The phonons come from PET-MAD, a potential learned from r²SCAN, which is the one meant here unless another is named, by displacements of 0.02 Å at DFT's lattice. Its atoms were first relaxed, and moved by at most 0.027 Å. The modes are then laid on DFT's own positions. All of that took 153 s of wall time on 16 virtual x86-64 CPUs (AMD EPYC), loading included. The main supercell has 357 modes besides the translations, all real. Their frequencies in THz are:

```
1.03 1.07 1.12 1.20 1.22 1.31 1.33 1.45 1.45 1.53 1.62 1.64 1.65 1.68 1.76 1.86
1.88 1.95 1.96 2.00 2.02 2.05 2.12 2.17 2.17 2.26 2.29 2.29 2.35 2.35 2.44 2.46
2.48 2.55 2.60 2.67 2.68 2.71 2.79 2.83 2.85 2.90 2.97 3.08 3.10 3.17 3.23 3.23
3.23 3.25 3.27 3.31 3.32 3.38 3.38 3.42 3.44 3.52 3.60 3.64 3.69 3.72 3.74 3.77
3.81 3.85 3.86 3.90 3.91 3.94 3.98 3.99 4.02 4.04 4.10 4.15 4.18 4.21 4.23 4.36
4.47 4.48 4.54 4.60 4.66 4.66 4.73 4.73 4.78 4.82 4.82 4.83 4.88 4.89 4.92 4.95
4.97 5.01 5.05 5.10 5.11 5.12 5.16 5.17 5.20 5.24 5.30 5.34 5.42 5.64 5.75 5.77
5.82 5.92 5.93 5.93 5.97 5.97 6.05 6.06 6.11 6.12 6.17 6.23 6.25 6.28 6.29 6.32
6.35 6.43 6.45 6.46 6.46 6.56 6.61 6.75 6.79 6.79 6.87 6.88 6.92 6.95 7.00 7.07
7.09 7.16 7.17 7.28 7.29 7.36 7.39 7.42 7.50 7.53 7.59 7.69 7.70 7.77 7.79 7.87
7.88 7.89 7.93 7.98 8.01 8.04 8.07 8.08 8.11 8.14 8.16 8.18 8.20 8.28 8.40 8.44
8.55 8.78 8.86 8.90 8.91 8.92 8.96 9.00 9.08 9.08 9.13 9.16 9.19 9.22 9.24 9.35
9.40 9.47 9.53 9.54 9.57 9.68 9.72 9.75 9.83 10.08 10.24 10.58 10.63 10.79 10.95 10.97
11.03 11.11 11.15 11.22 11.43 13.88 13.93 14.07 14.09 14.13 14.15 14.36 14.38 14.40 14.41 14.50
14.57 14.58 14.63 14.93 14.99 15.20 15.23 15.25 15.27 15.35 15.38 15.41 15.41 15.61 15.68 15.74
15.77 15.78 15.79 15.81 15.83 15.88 15.94 15.96 15.99 16.04 16.09 16.14 16.15 16.16 16.22 16.27
16.30 16.31 16.34 16.36 16.38 16.43 16.45 16.47 16.50 16.57 16.58 16.60 16.66 16.67 16.75 16.78
16.79 16.85 16.96 16.97 17.02 17.08 17.09 17.09 17.13 17.17 17.35 17.35 17.37 17.48 17.50 17.52
17.53 17.54 17.73 17.76 17.86 17.89 18.00 18.04 18.13 18.31 18.75 18.85 19.01 19.02 19.09 19.17
19.24 19.27 19.28 19.30 19.31 19.34 19.36 19.36 19.39 19.44 19.46 19.47 19.50 19.52 19.53 19.55
19.59 19.61 19.62 19.64 19.65 19.67 19.68 19.71 19.74 19.76 19.76 19.77 19.81 19.82 19.84 19.86
19.89 19.90 19.92 19.94 19.96 20.04 20.04 20.08 20.08 20.12 20.15 20.18 20.23 20.62 20.62 20.83
20.85 21.02 21.05 21.18 21.23
```

A mode of angular frequency ω has the mean square amplitude σ² = (ħ/2ω) coth(ħω/2kT), in coordinates weighted by the square root of the mass. Summed over the modes, that gives each element's root mean square displacement along one axis, in pm:

| T (K) | O | K | Sb | Au | Tl |
| --- | --- | --- | --- | --- | --- |
| 0 | 5.5 | 5.7 | 3.0 | 3.2 | 3.9 |
| 75 | 5.9 | 6.5 | 3.6 | 4.3 | 5.9 |
| 150 | 6.8 | 8.2 | 4.6 | 5.8 | 8.1 |
| 300 | 8.5 | 11.1 | 6.3 | 8.1 | 11.3 |
| 600 | 11.6 | 15.6 | 8.8 | 11.4 | 16.0 |

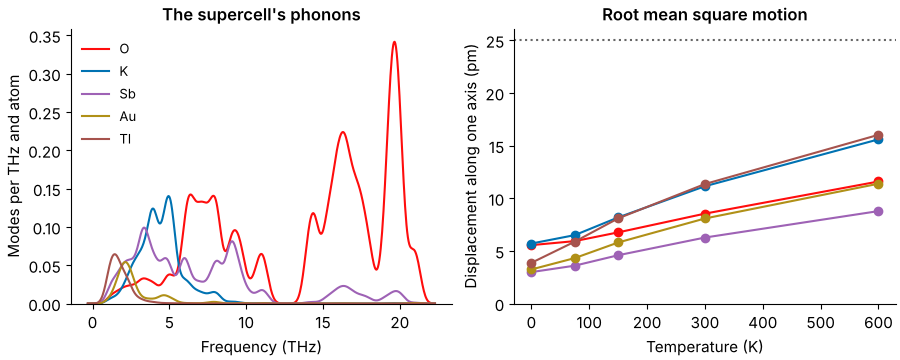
The phonons from which the supercell of 120 atoms is displaced, divided among the elements by their shares of each mode's kinetic energy (left), and each element's harmonic motion (right). Temperatures at which any element passes the dotted line aren't used.

Harmonic motion is taken as a guide only up to 25 pm, and the supercells are displaced as at 0, 300 and 600 K.

### The main supercell, of 120 atoms

At rest its 1072 electrons fill 536 bands. VASP's settings, its cycles and its levels round the gap were:

```
ENCUT = 500
EDIFF = 3.6e-05
NBANDS = 644
ISMEAR = 0
SIGMA = 0.02
METAGGA = R2SCAN
LUSE_VDW = True
BPARAM = 11.95
CPARAM = 0.0093
ISYM = -1
```

```
       N       E                     dE             d eps       ncg     rms          rms(c)
DAV:   1    -0.175654905002E+04   -0.17565E+04   -0.26614E+01  7440   0.342E+01    0.936E+00
DAV:   2    -0.175608789425E+04    0.46116E+00   -0.36281E+00  7425   0.214E+01    0.568E+00
DAV:   3    -0.175603262700E+04    0.55267E-01   -0.14368E+00  7740   0.920E+00    0.318E+00
DAV:   4    -0.175605279646E+04   -0.20169E-01   -0.30930E-01  7740   0.388E+00    0.243E+00
DAV:   5    -0.175606129620E+04   -0.84997E-02   -0.65715E-02  7740   0.136E+00    0.995E-01
DAV:   6    -0.175605287766E+04    0.84185E-02   -0.33667E-02  7680   0.156E+00    0.695E-01
DAV:   7    -0.175605310825E+04   -0.23058E-03   -0.12707E-02  7740   0.475E-01    0.231E-01
DAV:   8    -0.175605334823E+04   -0.23998E-03   -0.25476E-03  6435   0.320E-01    0.624E-02
DAV:   9    -0.175605334132E+04    0.69135E-05   -0.74800E-04  5565   0.154E-01    0.129E-01
DAV:  10    -0.175605340373E+04   -0.62417E-04   -0.23091E-04  4185   0.128E-01    0.150E-02
DAV:  11    -0.175605337622E+04    0.27513E-04   -0.48143E-05  3135   0.807E-02    0.239E-02
DAV:  12    -0.175605337624E+04   -0.17550E-07   -0.32434E-05  3015   0.660E-02
   1 F= -.17560534E+04 E0= -.17560534E+04  d E =-.197842E-45
```

```
 k-point     3 :       0.0000    0.0000    0.0000
  band No.  band energies     occupation
    531       2.3672      2.00000
    532       2.4646      2.00000
    533       2.5740      2.00000
    534       2.8714      2.00000
    535       3.0009      2.00000
    536       3.0703      2.00000
    537       5.4604      0.00000
    538       5.7685      0.00000
    539       6.1988      0.00000
    540       6.3423      0.00000
    541       6.5223      0.00000
    542       6.5714      0.00000
```

In the supercell's zone the valence edge lies at Γ, and the conduction edge at Γ. The gap at rest is 5.4604 − 3.0703 = 2.3901 eV, the energy is −1756.0534 eV, and the root mean square force 0.006 eV/Å.

Vibrations mix levels that are closer than a phonon's energy, which here reaches 88 meV. So each edge is followed as the mean of a group of levels, cut off at the widest spacing that starts within 88 meV of the edge and ends beyond 35 meV. That is the mean of 2 levels within 0.069 eV for the valence edge, at 3.0356 eV, and one level for the conduction edge, at 5.4604 eV. Their separation at rest is 2.4248 eV, and its change is taken as the gap's shift.

#### Main supercell at 0 K

Pattern 1, forward: 15 cycles, energy −1752.1839 eV, root mean square force 0.772 eV/Å.

```
 k-point     3 :       0.0000    0.0000    0.0000
  band No.  band energies     occupation
    531       2.3954      2.00000
    532       2.4286      2.00000
    533       2.4997      2.00000
    534       2.7674      2.00000
    535       2.9529      2.00000
    536       2.9936      2.00000
    537       5.3820      0.00000
    538       5.6724      0.00000
    539       6.1495      0.00000
    540       6.2217      0.00000
    541       6.4128      0.00000
    542       6.6018      0.00000
```

Pattern 1, reversed: 13 cycles, energy −1752.1961 eV, root mean square force 0.754 eV/Å.

```
 k-point     3 :       0.0000    0.0000    0.0000
  band No.  band energies     occupation
    531       2.5518      2.00000
    532       2.6083      2.00000
    533       2.7133      2.00000
    534       3.0147      2.00000
    535       3.0905      2.00000
    536       3.2170      2.00000
    537       5.4120      0.00000
    538       5.6548      0.00000
    539       6.1000      0.00000
    540       6.3069      0.00000
    541       6.4063      0.00000
    542       6.4209      0.00000
```

Pattern 2, forward: 16 cycles, energy −1752.2511 eV, root mean square force 0.733 eV/Å.

```
 k-point     3 :       0.0000    0.0000    0.0000
  band No.  band energies     occupation
    531       2.3797      2.00000
    532       2.4717      2.00000
    533       2.5942      2.00000
    534       2.8494      2.00000
    535       2.9598      2.00000
    536       3.0839      2.00000
    537       5.3683      0.00000
    538       5.7079      0.00000
    539       6.1272      0.00000
    540       6.2642      0.00000
    541       6.4144      0.00000
    542       6.5469      0.00000
```

Pattern 2, reversed: 14 cycles, energy −1752.1526 eV, root mean square force 0.774 eV/Å.

```
 k-point     3 :       0.0000    0.0000    0.0000
  band No.  band energies     occupation
    531       2.4494      2.00000
    532       2.6265      2.00000
    533       2.6419      2.00000
    534       2.9626      2.00000
    535       3.0655      2.00000
    536       3.1571      2.00000
    537       5.3936      0.00000
    538       5.6870      0.00000
    539       6.1085      0.00000
    540       6.2189      0.00000
    541       6.4678      0.00000
    542       6.5657      0.00000
```

Pattern 3, forward: 12 cycles, energy −1752.1755 eV, root mean square force 0.730 eV/Å.

```
 k-point     3 :       0.0000    0.0000    0.0000
  band No.  band energies     occupation
    531       2.3875      2.00000
    532       2.4689      2.00000
    533       2.6071      2.00000
    534       2.8581      2.00000
    535       2.9505      2.00000
    536       3.0673      2.00000
    537       5.3919      0.00000
    538       5.6971      0.00000
    539       6.1766      0.00000
    540       6.2440      0.00000
    541       6.4126      0.00000
    542       6.5465      0.00000
```

Pattern 3, reversed: 12 cycles, energy −1752.2302 eV, root mean square force 0.714 eV/Å.

```
 k-point     3 :       0.0000    0.0000    0.0000
  band No.  band energies     occupation
    531       2.4165      2.00000
    532       2.5543      2.00000
    533       2.5922      2.00000
    534       2.9393      2.00000
    535       3.0989      2.00000
    536       3.1402      2.00000
    537       5.3757      0.00000
    538       5.6686      0.00000
    539       6.0925      0.00000
    540       6.2870      0.00000
    541       6.4078      0.00000
    542       6.4441      0.00000
```

| Pattern | Separation, forward (eV) | Reversed (eV) | Their mean (eV) | Less that at rest (meV) | Valence edge's shift (meV) | Conduction edge's shift (meV) |
| --- | --- | --- | --- | --- | --- | --- |
| 1 | 2.4087 | 2.2582 | 2.3335 | −91.3 | +27.9 | −63.4 |
| 2 | 2.3464 | 2.2823 | 2.3144 | −110.4 | +31.0 | −79.4 |
| 3 | 2.3830 | 2.2561 | 2.3196 | −105.2 | +28.6 | −76.6 |

The mean shift of the gap is −102.3 meV, with a standard error of 5.7 meV over the 3 patterns.

#### Main supercell at 300 K

Pattern 1, forward: 32 cycles, energy −1750.0951 eV, root mean square force 0.853 eV/Å.

```
 k-point     3 :       0.0000    0.0000    0.0000
  band No.  band energies     occupation
    531       2.4416      2.00000
    532       2.4463      2.00000
    533       2.5420      2.00000
    534       2.7600      2.00000
    535       2.9839      2.00000
    536       3.0661      2.00000
    537       5.3458      0.00000
    538       5.6482      0.00000
    539       6.1259      0.00000
    540       6.1830      0.00000
    541       6.3657      0.00000
    542       6.5737      0.00000
```

Pattern 1, reversed: 12 cycles, energy −1750.0768 eV, root mean square force 0.838 eV/Å.

```
 k-point     3 :       0.0000    0.0000    0.0000
  band No.  band energies     occupation
    531       2.5530      2.00000
    532       2.6264      2.00000
    533       2.7571      2.00000
    534       3.0223      2.00000
    535       3.0885      2.00000
    536       3.2834      2.00000
    537       5.3978      0.00000
    538       5.6116      0.00000
    539       6.0542      0.00000
    540       6.2779      0.00000
    541       6.3621      0.00000
    542       6.4036      0.00000
```

Pattern 2, forward: 12 cycles, energy −1750.1771 eV, root mean square force 0.831 eV/Å.

```
 k-point     3 :       0.0000    0.0000    0.0000
  band No.  band energies     occupation
    531       2.4387      2.00000
    532       2.5897      2.00000
    533       2.6179      2.00000
    534       2.8731      2.00000
    535       2.9860      2.00000
    536       3.1274      2.00000
    537       5.3156      0.00000
    538       5.6833      0.00000
    539       6.1029      0.00000
    540       6.2284      0.00000
    541       6.4068      0.00000
    542       6.5307      0.00000
```

Pattern 2, reversed: 27 cycles, energy −1750.0836 eV, root mean square force 0.861 eV/Å.

```
 k-point     3 :       0.0000    0.0000    0.0000
  band No.  band energies     occupation
    531       2.3622      2.00000
    532       2.6829      2.00000
    533       2.6917      2.00000
    534       2.9788      2.00000
    535       3.0733      2.00000
    536       3.2251      2.00000
    537       5.3560      0.00000
    538       5.6321      0.00000
    539       6.0389      0.00000
    540       6.1409      0.00000
    541       6.4262      0.00000
    542       6.5074      0.00000
```

Pattern 3, forward: 13 cycles, energy −1750.0729 eV, root mean square force 0.810 eV/Å.

```
 k-point     3 :       0.0000    0.0000    0.0000
  band No.  band energies     occupation
    531       2.3884      2.00000
    532       2.4647      2.00000
    533       2.6047      2.00000
    534       2.8340      2.00000
    535       2.9176      2.00000
    536       3.0762      2.00000
    537       5.3310      0.00000
    538       5.6397      0.00000
    539       6.1212      0.00000
    540       6.2123      0.00000
    541       6.3525      0.00000
    542       6.5003      0.00000
```

Pattern 3, reversed: 12 cycles, energy −1750.1946 eV, root mean square force 0.796 eV/Å.

```
 k-point     3 :       0.0000    0.0000    0.0000
  band No.  band energies     occupation
    531       2.4705      2.00000
    532       2.6464      2.00000
    533       2.6681      2.00000
    534       3.0113      2.00000
    535       3.1880      2.00000
    536       3.2304      2.00000
    537       5.3441      0.00000
    538       5.6284      0.00000
    539       6.0781      0.00000
    540       6.2349      0.00000
    541       6.3539      0.00000
    542       6.4096      0.00000
```

| Pattern | Separation, forward (eV) | Reversed (eV) | Their mean (eV) | Less that at rest (meV) | Valence edge's shift (meV) | Conduction edge's shift (meV) |
| --- | --- | --- | --- | --- | --- | --- |
| 1 | 2.3208 | 2.2119 | 2.2663 | −158.5 | +69.9 | −88.6 |
| 2 | 2.2589 | 2.2068 | 2.2329 | −191.9 | +67.3 | −124.6 |
| 3 | 2.3341 | 2.1349 | 2.2345 | −190.3 | +67.5 | −122.8 |

The mean shift of the gap is −180.2 meV, with a standard error of 10.9 meV over the 3 patterns.

#### Main supercell at 600 K

Pattern 1, forward: 13 cycles, energy −1746.0126 eV, root mean square force 1.068 eV/Å.

```
 k-point     3 :       0.0000    0.0000    0.0000
  band No.  band energies     occupation
    531       2.4373      2.00000
    532       2.4909      2.00000
    533       2.5858      2.00000
    534       2.7520      2.00000
    535       2.9863      2.00000
    536       3.1418      2.00000
    537       5.2795      0.00000
    538       5.5750      0.00000
    539       6.0578      0.00000
    540       6.1208      0.00000
    541       6.2795      0.00000
    542       6.5196      0.00000
```

Pattern 1, reversed: 13 cycles, energy −1745.9413 eV, root mean square force 1.052 eV/Å.

```
 k-point     3 :       0.0000    0.0000    0.0000
  band No.  band energies     occupation
    531       2.5780      2.00000
    532       2.6951      2.00000
    533       2.8111      2.00000
    534       3.0666      2.00000
    535       3.1124      2.00000
    536       3.3936      2.00000
    537       5.3553      0.00000
    538       5.5276      0.00000
    539       5.9741      0.00000
    540       6.2151      0.00000
    541       6.2749      0.00000
    542       6.3353      0.00000
```

Pattern 2, forward: 13 cycles, energy −1746.1833 eV, root mean square force 1.050 eV/Å.

```
 k-point     3 :       0.0000    0.0000    0.0000
  band No.  band energies     occupation
    531       2.4746      2.00000
    532       2.6258      2.00000
    533       2.6902      2.00000
    534       2.8797      2.00000
    535       3.0089      2.00000
    536       3.1872      2.00000
    537       5.2299      0.00000
    538       5.6324      0.00000
    539       6.0290      0.00000
    540       6.1493      0.00000
    541       6.3564      0.00000
    542       6.4889      0.00000
```

Pattern 2, reversed: 12 cycles, energy −1745.9902 eV, root mean square force 1.085 eV/Å.

```
 k-point     3 :       0.0000    0.0000    0.0000
  band No.  band energies     occupation
    531       2.4080      2.00000
    532       2.7298      2.00000
    533       2.7744      2.00000
    534       3.0189      2.00000
    535       3.1343      2.00000
    536       3.3389      2.00000
    537       5.2890      0.00000
    538       5.5480      0.00000
    539       5.9471      0.00000
    540       6.0410      0.00000
    541       6.3531      0.00000
    542       6.4328      0.00000
```

Pattern 3, forward: 21 cycles, energy −1745.9611 eV, root mean square force 1.013 eV/Å.

```
 k-point     3 :       0.0000    0.0000    0.0000
  band No.  band energies     occupation
    531       2.4013      2.00000
    532       2.4686      2.00000
    533       2.6351      2.00000
    534       2.8278      2.00000
    535       2.9439      2.00000
    536       3.1247      2.00000
    537       5.2450      0.00000
    538       5.5479      0.00000
    539       6.0350      0.00000
    540       6.1472      0.00000
    541       6.2472      0.00000
    542       6.4240      0.00000
```

Pattern 3, reversed: 12 cycles, energy −1746.2512 eV, root mean square force 0.992 eV/Å.

```
 k-point     3 :       0.0000    0.0000    0.0000
  band No.  band energies     occupation
    531       2.5560      2.00000
    532       2.6980      2.00000
    533       2.7572      2.00000
    534       3.0929      2.00000
    535       3.2570      2.00000
    536       3.3180      2.00000
    537       5.2783      0.00000
    538       5.5557      0.00000
    539       6.0190      0.00000
    540       6.1508      0.00000
    541       6.2598      0.00000
    542       6.3390      0.00000
```

| Pattern | Separation, forward (eV) | Reversed (eV) | Their mean (eV) | Less that at rest (meV) | Valence edge's shift (meV) | Conduction edge's shift (meV) |
| --- | --- | --- | --- | --- | --- | --- |
| 1 | 2.2154 | 2.1023 | 2.1589 | −265.9 | +122.9 | −143.0 |
| 2 | 2.1319 | 2.0524 | 2.0921 | −332.7 | +131.7 | −201.0 |
| 3 | 2.2107 | 1.9908 | 2.1007 | −324.1 | +125.3 | −198.8 |

The mean shift of the gap is −307.6 meV, with a standard error of 21.0 meV over the 3 patterns.

### The small supercell, of 60 atoms

At rest its 536 electrons fill 268 bands. VASP's settings, its cycles and its levels round the gap were:

```
ENCUT = 500
EDIFF = 1.8e-05
NBANDS = 322
ISMEAR = 0
SIGMA = 0.02
METAGGA = R2SCAN
LUSE_VDW = True
BPARAM = 11.95
CPARAM = 0.0093
ISYM = -1
```

```
       N       E                     dE             d eps       ncg     rms          rms(c)
DAV:   1    -0.878974728987E+03   -0.87897E+03   -0.32559E+01  3870   0.436E+01    0.122E+01
DAV:   2    -0.877895991553E+03    0.10787E+01   -0.38808E+00  3795   0.282E+01    0.613E+00
DAV:   3    -0.877844340752E+03    0.51651E-01   -0.16476E+00  3930   0.962E+00    0.239E+00
DAV:   4    -0.877834506976E+03    0.98338E-02   -0.36634E-01  3915   0.797E+00    0.129E+00
DAV:   5    -0.877835281286E+03   -0.77431E-03   -0.83687E-02  3960   0.237E+00    0.474E-01
DAV:   6    -0.877835975099E+03   -0.69381E-03   -0.17927E-02  3960   0.120E+00    0.477E-01
DAV:   7    -0.877836143496E+03   -0.16840E-03   -0.35839E-03  3960   0.406E-01    0.396E-01
DAV:   8    -0.877836153493E+03   -0.99967E-05   -0.23331E-03  3735   0.593E-01    0.197E-01
DAV:   9    -0.877835890064E+03    0.26343E-03   -0.17375E-03  3825   0.381E-01    0.838E-02
DAV:  10    -0.877835842747E+03    0.47317E-04   -0.68525E-04  3105   0.176E-01    0.582E-02
DAV:  11    -0.877835837563E+03    0.51842E-05   -0.12154E-04  2310   0.936E-02    0.305E-02
DAV:  12    -0.877835834719E+03    0.28434E-05   -0.21015E-05  1620   0.109E-01
   1 F= -.87783583E+03 E0= -.87783583E+03  d E =-.574928E-11
```

```
 k-point     2 :       0.3333    0.3333   -0.5000
  band No.  band energies     occupation
    263       2.0422      2.00000
    264       2.1359      2.00000
    265       2.3430      2.00000
    266       2.3815      2.00000
    267       2.8230      2.00000
    268       3.0459      2.00000
    269       5.9535      0.00000
    270       6.0856      0.00000
    271       6.5278      0.00000
    272       6.9113      0.00000
    273       7.0431      0.00000
    274       7.2381      0.00000
 k-point     3 :       0.0000    0.0000    0.0000
  band No.  band energies     occupation
    263       2.0417      2.00000
    264       2.1027      2.00000
    265       2.3628      2.00000
    266       2.4635      2.00000
    267       2.5701      2.00000
    268       2.9970      2.00000
    269       5.4635      0.00000
    270       5.7723      0.00000
    271       6.7249      0.00000
    272       7.0830      0.00000
    273       7.3597      0.00000
    274       7.5207      0.00000
```

In the supercell's zone the valence edge lies at (0.333, 0.333, −0.5), and the conduction edge at Γ. The gap at rest is 5.4635 − 3.0459 = 2.4176 eV, the energy is −877.8358 eV, and the root mean square force 0.013 eV/Å.

Vibrations mix levels that are closer than a phonon's energy, which here reaches 88 meV. So each edge is followed as the mean of a group of levels, cut off at the widest spacing that starts within 88 meV of the edge and ends beyond 35 meV. That is one level for the valence edge, at 3.0459 eV, and one level for the conduction edge, at 5.4635 eV. Their separation at rest is 2.4176 eV, and its change is taken as the gap's shift.

#### Small supercell at 300 K

Pattern 1, forward: 12 cycles, energy −874.9313 eV, root mean square force 0.768 eV/Å.

```
 k-point     2 :       0.3333    0.3333   -0.5000
  band No.  band energies     occupation
    263       1.9945      2.00000
    264       2.1400      2.00000
    265       2.2805      2.00000
    266       2.3599      2.00000
    267       2.8660      2.00000
    268       3.1365      2.00000
    269       5.8075      0.00000
    270       6.0033      0.00000
    271       6.4104      0.00000
    272       6.7129      0.00000
    273       6.9506      0.00000
    274       7.1056      0.00000
 k-point     3 :       0.0000    0.0000    0.0000
  band No.  band energies     occupation
    263       1.9862      2.00000
    264       2.1394      2.00000
    265       2.2670      2.00000
    266       2.4150      2.00000
    267       2.6199      2.00000
    268       3.1056      2.00000
    269       5.3646      0.00000
    270       5.6860      0.00000
    271       6.6042      0.00000
    272       6.7692      0.00000
    273       7.2537      0.00000
    274       7.3053      0.00000
```

Pattern 1, reversed: 12 cycles, energy −874.7669 eV, root mean square force 0.763 eV/Å.

```
 k-point     2 :       0.3333    0.3333   -0.5000
  band No.  band energies     occupation
    263       2.1717      2.00000
    264       2.3362      2.00000
    265       2.5060      2.00000
    266       2.6366      2.00000
    267       2.8008      2.00000
    268       3.0426      2.00000
    269       5.7174      0.00000
    270       5.9941      0.00000
    271       6.3731      0.00000
    272       6.7028      0.00000
    273       6.8907      0.00000
    274       7.0856      0.00000
 k-point     3 :       0.0000    0.0000    0.0000
  band No.  band energies     occupation
    263       2.1513      2.00000
    264       2.3217      2.00000
    265       2.6003      2.00000
    266       2.6183      2.00000
    267       2.6634      2.00000
    268       2.9257      2.00000
    269       5.3095      0.00000
    270       5.6669      0.00000
    271       6.6214      0.00000
    272       6.8404      0.00000
    273       7.1336      0.00000
    274       7.1901      0.00000
```

Pattern 2, forward: 12 cycles, energy −874.9343 eV, root mean square force 0.797 eV/Å.

```
 k-point     2 :       0.3333    0.3333   -0.5000
  band No.  band energies     occupation
    263       2.0707      2.00000
    264       2.1532      2.00000
    265       2.3220      2.00000
    266       2.3577      2.00000
    267       2.8440      2.00000
    268       3.1030      2.00000
    269       5.8452      0.00000
    270       5.9612      0.00000
    271       6.4313      0.00000
    272       6.7239      0.00000
    273       6.9342      0.00000
    274       7.1630      0.00000
 k-point     3 :       0.0000    0.0000    0.0000
  band No.  band energies     occupation
    263       2.0485      2.00000
    264       2.1638      2.00000
    265       2.3438      2.00000
    266       2.3972      2.00000
    267       2.6046      2.00000
    268       3.0649      2.00000
    269       5.3613      0.00000
    270       5.6622      0.00000
    271       6.7141      0.00000
    272       6.9026      0.00000
    273       7.1403      0.00000
    274       7.2326      0.00000
```

Pattern 2, reversed: 12 cycles, energy −874.8447 eV, root mean square force 0.865 eV/Å.

```
 k-point     2 :       0.3333    0.3333   -0.5000
  band No.  band energies     occupation
    263       2.1386      2.00000
    264       2.2314      2.00000
    265       2.5113      2.00000
    266       2.5286      2.00000
    267       2.8563      2.00000
    268       3.0658      2.00000
    269       5.6909      0.00000
    270       5.9974      0.00000
    271       6.4001      0.00000
    272       6.6818      0.00000
    273       6.9578      0.00000
    274       7.1691      0.00000
 k-point     3 :       0.0000    0.0000    0.0000
  band No.  band energies     occupation
    263       2.0766      2.00000
    264       2.2117      2.00000
    265       2.5401      2.00000
    266       2.5751      2.00000
    267       2.6682      2.00000
    268       2.9767      2.00000
    269       5.3236      0.00000
    270       5.6581      0.00000
    271       6.5133      0.00000
    272       6.8874      0.00000
    273       7.1207      0.00000
    274       7.3312      0.00000
```

| Pattern | Separation, forward (eV) | Reversed (eV) | Their mean (eV) | Less that at rest (meV) | Valence edge's shift (meV) | Conduction edge's shift (meV) |
| --- | --- | --- | --- | --- | --- | --- |
| 1 | 2.2281 | 2.2669 | 2.2475 | −170.1 | +43.6 | −126.5 |
| 2 | 2.2583 | 2.2578 | 2.2580 | −159.5 | +38.5 | −121.1 |

The mean shift of the gap is −164.8 meV, with a standard error of 5.3 meV over the 2 patterns.

### Wider groups of levels

Displacements also make the edge's levels repel those a little further out. That narrows the gap in the real crystal too, but a supercell holds only a few of those levels, and one that happens to lie close can push far too hard. In a flat band the outermost level is also just that of the site which the displacements favour most. The mean of a wider group, cut off at the widest spacing between 0.15 and 0.35 eV from the edge, has none of these effects among its own levels, real or not, though it keeps those with deeper ones, and may take in other bands that move differently. Its difference from the edge's own shift is counted as an error. In the main supercell the wide groups have 3 and 2 of the valence and conduction levels, whose means lie 2.6336 eV apart at rest. In the small supercell the wide groups have 2 and 2 of the valence and conduction levels, whose means lie 2.6835 eV apart at rest.

| Supercell | T (K) | Pattern | Separation, forward (eV) | Reversed (eV) | Their mean less that at rest (meV) |
| --- | --- | --- | --- | --- | --- |
| Main | 0 | 1 | 2.6226 | 2.4260 | −109.3 |
| Main | 0 | 2 | 2.5737 | 2.4786 | −107.4 |
| Main | 0 | 3 | 2.5859 | 2.4627 | −109.3 |
| Main | 300 | 1 | 2.5603 | 2.3733 | −166.8 |
| Main | 300 | 2 | 2.5039 | 2.4016 | −180.8 |
| Main | 300 | 3 | 2.5428 | 2.3430 | −190.7 |
| Main | 600 | 1 | 2.4672 | 2.2506 | −274.7 |
| Main | 600 | 2 | 2.4059 | 2.2545 | −303.4 |
| Main | 600 | 3 | 2.4310 | 2.1944 | −320.9 |
| Small | 300 | 1 | 2.5240 | 2.5665 | −138.2 |
| Small | 300 | 2 | 2.5383 | 2.5298 | −149.4 |

### The amplitudes against DFT's forces

The displaced supercells also test the amplitudes. DFT's forces F do the work W = −F·u against the displacements u, which for harmonic motion is twice the energy E above rest. So 2E − W/2 is the quadratic part of DFT's energy, which should equal the potential's harmonic energy, and W/2 − E is the quartic part.

| T (K) | Pattern | Potential's harmonic energy (eV) | E, mean of the pair (eV) | W, mean of the pair (eV) | Quadratic part (eV) | Quartic part (eV) |
| --- | --- | --- | --- | --- | --- | --- |
| 0 | 1 | 3.866 | 3.863 | 7.780 | 3.837 | 0.027 |
| 0 | 2 | 3.866 | 3.852 | 7.759 | 3.823 | 0.028 |
| 0 | 3 | 3.866 | 3.851 | 7.724 | 3.839 | 0.012 |
| 300 | 1 | 5.943 | 5.967 | 12.044 | 5.913 | 0.055 |
| 300 | 2 | 5.943 | 5.923 | 11.933 | 5.880 | 0.043 |
| 300 | 3 | 5.943 | 5.920 | 11.892 | 5.893 | 0.026 |
| 600 | 1 | 9.948 | 10.076 | 20.483 | 9.911 | 0.165 |
| 600 | 2 | 9.948 | 9.967 | 20.146 | 9.860 | 0.106 |
| 600 | 3 | 9.948 | 9.947 | 20.033 | 9.878 | 0.069 |

The mean work over twice the potential's mean harmonic energy is r = 1.003 at 0 K, r = 1.006 at 300 K and r = 1.016 at 600 K. A ratio above 1, from either part, means that DFT's own amplitudes would be smaller. Their squares, and with them the shift, go as 1/√r at 0 K and nearer to 1/r when warm.

### Polar waves longer than the supercell

A periodic supercell holds no wave longer than itself, and so misses the long-range field of those longitudinal optical phonons, which binds a free electron and a free hole. That part is added by Fröhlich's model, to lowest order, over a sphere of wave vectors with the volume of the supercell's zone. Its radius is q = (6π²/1861)^(1/3) = 0.3169 Å⁻¹. A phonon of energy ħω and strength s moves an edge of mass m into the gap by s (e²k/π) [(n + 1) arctan(q/k) + (n/2) ln|(q − k)/(q + k)|], where k = √(2mω/ħ), n is its Bose occupation and e² = 14.400 eV Å. The second term, for absorption, works against the first, so this part need not grow on warming. Its singularity at q = k is rounded off over a tenth of k.

The phonons and strengths are the poles of the inverse of the direction-averaged permittivity, from this structure's Born charges, modes at Γ and electronic permittivity, ε∞ = 3.461. Those three are taken from the calculation of the permittivity and Born charges, by perturbation theory and finite displacements. The strengths add up to 0.1598, which is 1/ε∞ less the inverse of the static permittivity. The bands' curvatures are second differences of VASP's r²SCAN levels in the relaxed structure, at each edge and 0.05 Å⁻¹ to either side of it:

| Inverse mass (1/mₑ) | Along x | Along y | Along z |
| --- | --- | --- | --- |
| Holes | 0.084 | 0.031 | 0.047 |
| Electrons | 1.774 | 1.627 | 0.052 |

The masses are the inverses of these, and are capped at 50 electron masses. An inverse mass under 0.1 means that the level moves by under 1 meV over that step, or the wrong way, so it shows little more than that the band is flat there. The formula is averaged over 400 directions d, along each of which the inverse mass is the sum of d²/m over x, y and z.

| Phonon (meV) | Strength s | Hole at 0 K (meV) | Electron at 0 K (meV) | Hole at 300 K (meV) | Electron at 300 K (meV) | Hole at 600 K (meV) | Electron at 600 K (meV) |
| --- | --- | --- | --- | --- | --- | --- | --- |
| 4.57 | 0.0019 | 1.5 | 0.5 | 5.5 | 2.7 | 9.9 | 5.0 |
| 4.77 | 0.0003 | 0.3 | 0.1 | 0.9 | 0.4 | 1.6 | 0.8 |
| 5.19 | 0.0002 | 0.2 | 0.1 | 0.5 | 0.3 | 0.9 | 0.5 |
| 5.64 | 0.0018 | 1.5 | 0.5 | 4.1 | 2.2 | 7.0 | 4.1 |
| 6.57 | 0.0022 | 2.0 | 0.6 | 4.3 | 2.6 | 7.0 | 4.8 |
| 6.98 | 0.0002 | 0.2 | 0.1 | 0.4 | 0.3 | 0.7 | 0.5 |
| 7.81 | 0.0002 | 0.2 | 0.1 | 0.3 | 0.2 | 0.4 | 0.4 |
| 8.14 | 0.0005 | 0.5 | 0.2 | 0.8 | 0.6 | 1.1 | 1.0 |
| 8.41 | 0.0003 | 0.3 | 0.1 | 0.4 | 0.3 | 0.5 | 0.5 |
| 9.21 | 0.0018 | 1.8 | 0.6 | 2.2 | 1.8 | 2.7 | 3.3 |
| 9.79 | 0.0008 | 0.8 | 0.3 | 0.8 | 0.8 | 0.9 | 1.3 |
| 10.11 | 0.0005 | 0.5 | 0.2 | 0.6 | 0.5 | 0.6 | 0.9 |
| 10.73 | 0.0004 | 0.4 | 0.1 | 0.3 | 0.4 | 0.3 | 0.6 |
| 11.12 | 0.0001 | 0.1 | 0.1 | 0.1 | 0.1 | 0.1 | 0.2 |
| 11.44 | 0.0007 | 0.7 | 0.3 | 0.6 | 0.7 | 0.4 | 1.1 |
| 11.76 | 0.0001 | 0.1 | 0.0 | 0.1 | 0.1 | 0.0 | 0.2 |
| 13.69 | 0.0007 | 0.7 | 0.3 | 0.4 | 0.6 | −0.1 | 1.0 |
| 13.80 | 0.0002 | 0.2 | 0.1 | 0.1 | 0.1 | 0.0 | 0.2 |
| 13.94 | 0.0003 | 0.3 | 0.1 | 0.1 | 0.2 | −0.1 | 0.4 |
| 15.34 | 0.0002 | 0.2 | 0.1 | 0.1 | 0.2 | −0.1 | 0.3 |
| 15.73 | 0.0003 | 0.3 | 0.1 | 0.1 | 0.2 | −0.1 | 0.4 |
| 15.93 | 0.0002 | 0.3 | 0.1 | 0.1 | 0.2 | −0.1 | 0.3 |
| 16.04 | 0.0001 | 0.1 | 0.0 | 0.0 | 0.1 | 0.0 | 0.1 |
| 16.30 | 0.0002 | 0.2 | 0.1 | 0.1 | 0.1 | −0.1 | 0.2 |
| 16.52 | 0.0005 | 0.5 | 0.2 | 0.2 | 0.4 | −0.2 | 0.6 |
| 16.84 | 0.0028 | 3.1 | 1.2 | 1.2 | 2.2 | −1.5 | 3.7 |
| 17.24 | 0.0012 | 1.3 | 0.5 | 0.5 | 0.9 | −0.6 | 1.5 |
| 17.69 | 0.0003 | 0.3 | 0.1 | 0.1 | 0.2 | −0.2 | 0.4 |
| 18.66 | 0.0002 | 0.2 | 0.1 | 0.1 | 0.1 | −0.1 | 0.2 |
| 19.11 | 0.0010 | 1.1 | 0.4 | 0.4 | 0.7 | −0.5 | 1.2 |
| 19.73 | 0.0002 | 0.3 | 0.1 | 0.1 | 0.2 | −0.1 | 0.3 |
| 19.91 | 0.0002 | 0.2 | 0.1 | 0.1 | 0.1 | −0.1 | 0.2 |
| 20.00 | 0.0008 | 0.9 | 0.4 | 0.4 | 0.6 | −0.4 | 0.9 |
| 20.20 | 0.0002 | 0.2 | 0.1 | 0.1 | 0.2 | −0.1 | 0.3 |
| 20.50 | 0.0003 | 0.4 | 0.1 | 0.2 | 0.2 | −0.1 | 0.4 |
| 20.74 | 0.0005 | 0.5 | 0.2 | 0.2 | 0.3 | −0.2 | 0.5 |
| 20.98 | 0.0001 | 0.1 | 0.1 | 0.1 | 0.1 | −0.1 | 0.2 |
| 22.60 | 0.0060 | 7.0 | 2.9 | 3.6 | 4.4 | −1.7 | 6.7 |
| 23.42 | 0.0012 | 1.4 | 0.6 | 0.7 | 0.9 | −0.3 | 1.3 |
| 25.75 | 0.0001 | 0.1 | 0.1 | 0.1 | 0.1 | 0.0 | 0.1 |
| 25.97 | 0.0001 | 0.1 | 0.1 | 0.1 | 0.1 | 0.0 | 0.1 |
| 26.62 | 0.0001 | 0.1 | 0.1 | 0.1 | 0.1 | 0.0 | 0.1 |
| 26.70 | 0.0001 | 0.1 | 0.1 | 0.1 | 0.1 | 0.0 | 0.1 |
| 30.70 | 0.0001 | 0.2 | 0.1 | 0.1 | 0.1 | 0.0 | 0.1 |
| 32.17 | 0.0003 | 0.4 | 0.2 | 0.3 | 0.2 | 0.1 | 0.3 |
| 32.68 | 0.0002 | 0.2 | 0.1 | 0.2 | 0.1 | 0.1 | 0.2 |
| 34.05 | 0.0001 | 0.2 | 0.1 | 0.1 | 0.1 | 0.1 | 0.1 |
| 37.55 | 0.0014 | 1.7 | 0.8 | 1.5 | 0.9 | 1.0 | 1.3 |
| 37.98 | 0.0001 | 0.1 | 0.1 | 0.1 | 0.1 | 0.1 | 0.1 |
| 38.46 | 0.0002 | 0.3 | 0.1 | 0.2 | 0.1 | 0.2 | 0.2 |
| 39.39 | 0.0002 | 0.2 | 0.1 | 0.2 | 0.1 | 0.2 | 0.2 |
| 39.58 | 0.0003 | 0.4 | 0.2 | 0.3 | 0.2 | 0.2 | 0.3 |
| 39.91 | 0.0003 | 0.3 | 0.2 | 0.3 | 0.2 | 0.2 | 0.2 |
| 42.67 | 0.0238 | 30.3 | 14.7 | 27.6 | 16.7 | 21.4 | 21.4 |
| 45.51 | 0.0001 | 0.1 | 0.1 | 0.1 | 0.1 | 0.1 | 0.1 |
| 46.72 | 0.0007 | 0.9 | 0.4 | 0.8 | 0.5 | 0.7 | 0.6 |
| 47.57 | 0.0003 | 0.4 | 0.2 | 0.4 | 0.2 | 0.3 | 0.3 |
| 57.50 | 0.0001 | 0.2 | 0.1 | 0.2 | 0.1 | 0.1 | 0.1 |
| 57.76 | 0.0004 | 0.6 | 0.3 | 0.6 | 0.3 | 0.5 | 0.4 |
| 59.89 | 0.0001 | 0.2 | 0.1 | 0.2 | 0.1 | 0.1 | 0.1 |
| 64.14 | 0.0025 | 3.4 | 1.8 | 3.3 | 1.9 | 3.1 | 2.2 |
| 64.55 | 0.0005 | 0.7 | 0.4 | 0.7 | 0.4 | 0.7 | 0.5 |
| 64.87 | 0.0002 | 0.3 | 0.1 | 0.2 | 0.1 | 0.2 | 0.2 |
| 65.22 | 0.0005 | 0.7 | 0.4 | 0.7 | 0.4 | 0.6 | 0.4 |
| 65.68 | 0.0001 | 0.2 | 0.1 | 0.2 | 0.1 | 0.2 | 0.1 |
| 66.57 | 0.0001 | 0.2 | 0.1 | 0.2 | 0.1 | 0.2 | 0.1 |
| 67.04 | 0.0003 | 0.4 | 0.2 | 0.4 | 0.2 | 0.4 | 0.3 |
| 67.33 | 0.0002 | 0.3 | 0.2 | 0.3 | 0.2 | 0.3 | 0.2 |
| 67.91 | 0.0003 | 0.4 | 0.2 | 0.4 | 0.3 | 0.4 | 0.3 |
| 68.82 | 0.0003 | 0.4 | 0.2 | 0.4 | 0.2 | 0.4 | 0.3 |
| 69.27 | 0.0008 | 1.1 | 0.6 | 1.0 | 0.6 | 1.0 | 0.7 |
| 69.58 | 0.0003 | 0.4 | 0.2 | 0.4 | 0.3 | 0.4 | 0.3 |
| 70.00 | 0.0001 | 0.2 | 0.1 | 0.2 | 0.1 | 0.2 | 0.1 |
| 70.38 | 0.0005 | 0.7 | 0.4 | 0.6 | 0.4 | 0.6 | 0.4 |
| 70.83 | 0.0001 | 0.2 | 0.1 | 0.2 | 0.1 | 0.2 | 0.1 |
| 71.37 | 0.0009 | 1.2 | 0.7 | 1.2 | 0.7 | 1.1 | 0.7 |
| 71.63 | 0.0002 | 0.3 | 0.2 | 0.3 | 0.2 | 0.3 | 0.2 |
| 72.13 | 0.0005 | 0.7 | 0.4 | 0.6 | 0.4 | 0.6 | 0.4 |
| 72.21 | 0.0005 | 0.6 | 0.3 | 0.6 | 0.3 | 0.6 | 0.4 |
| 72.69 | 0.0011 | 1.5 | 0.8 | 1.5 | 0.9 | 1.4 | 1.0 |
| 75.25 | 0.0004 | 0.5 | 0.3 | 0.5 | 0.3 | 0.5 | 0.3 |
| 79.09 | 0.0013 | 1.7 | 1.0 | 1.7 | 1.0 | 1.6 | 1.1 |
| 79.43 | 0.0027 | 3.7 | 2.1 | 3.6 | 2.1 | 3.5 | 2.3 |
| 79.90 | 0.0010 | 1.3 | 0.7 | 1.3 | 0.7 | 1.2 | 0.8 |
| 80.01 | 0.0007 | 1.0 | 0.5 | 0.9 | 0.6 | 0.9 | 0.6 |
| 80.11 | 0.0033 | 4.5 | 2.6 | 4.5 | 2.6 | 4.3 | 2.8 |
| 80.31 | 0.0028 | 3.8 | 2.2 | 3.8 | 2.2 | 3.6 | 2.4 |
| 80.46 | 0.0013 | 1.8 | 1.0 | 1.8 | 1.0 | 1.7 | 1.1 |
| 80.69 | 0.0022 | 3.0 | 1.7 | 3.0 | 1.8 | 2.9 | 1.9 |
| 80.80 | 0.0019 | 2.6 | 1.5 | 2.6 | 1.5 | 2.5 | 1.6 |
| 80.99 | 0.0008 | 1.0 | 0.6 | 1.0 | 0.6 | 1.0 | 0.6 |
| 81.33 | 0.0066 | 8.9 | 5.1 | 8.8 | 5.2 | 8.5 | 5.6 |
| 81.43 | 0.0062 | 8.4 | 4.8 | 8.4 | 4.9 | 8.0 | 5.3 |
| 81.62 | 0.0014 | 1.8 | 1.0 | 1.8 | 1.1 | 1.7 | 1.1 |
| 81.72 | 0.0006 | 0.8 | 0.5 | 0.8 | 0.5 | 0.8 | 0.5 |
| 81.89 | 0.0007 | 1.0 | 0.6 | 1.0 | 0.6 | 1.0 | 0.6 |
| 82.02 | 0.0010 | 1.4 | 0.8 | 1.4 | 0.8 | 1.3 | 0.9 |
| 82.32 | 0.0004 | 0.5 | 0.3 | 0.5 | 0.3 | 0.5 | 0.3 |
| 82.40 | 0.0032 | 4.3 | 2.5 | 4.3 | 2.5 | 4.1 | 2.7 |
| 82.48 | 0.0015 | 2.1 | 1.2 | 2.1 | 1.2 | 2.0 | 1.3 |
| 82.56 | 0.0026 | 3.6 | 2.0 | 3.5 | 2.1 | 3.4 | 2.2 |
| 82.76 | 0.0019 | 2.5 | 1.4 | 2.5 | 1.5 | 2.4 | 1.6 |
| 82.94 | 0.0053 | 7.1 | 4.1 | 7.1 | 4.2 | 6.8 | 4.5 |
| 83.48 | 0.0039 | 5.2 | 3.0 | 5.2 | 3.1 | 5.0 | 3.3 |
| 83.80 | 0.0240 | 32.4 | 18.6 | 32.2 | 18.9 | 31.1 | 20.4 |
| 84.01 | 0.0030 | 4.0 | 2.3 | 4.0 | 2.3 | 3.9 | 2.5 |
| 85.89 | 0.0006 | 0.9 | 0.5 | 0.8 | 0.5 | 0.8 | 0.5 |
| 86.90 | 0.0004 | 0.5 | 0.3 | 0.5 | 0.3 | 0.5 | 0.3 |
| 88.09 | 0.0028 | 3.8 | 2.2 | 3.8 | 2.2 | 3.7 | 2.4 |
| 88.34 | 0.0060 | 8.1 | 4.7 | 8.0 | 4.8 | 7.8 | 5.1 |
| Sum | 0.1598 | 203.6 | 107.0 | 199.0 | 126.6 | 182.3 | 158.7 |

Both edges move into the gap, so its shift is minus their sum. A band isn't parabolic over the whole sphere, so the sum is repeated with every mass halved and doubled, and the larger change is its error bar.

| T (K) | Shift of the gap (meV) | With the masses halved | Doubled | Error bar |
| --- | --- | --- | --- | --- |
| 0 | −310.6 | −270.6 | −347.5 | 40.0 |
| 300 | −325.6 | −297.4 | −346.2 | 28.2 |
| 600 | −341.0 | −323.5 | −344.3 | 17.5 |

Fröhlich's coupling constant, the sum of s e²k/2ħω averaged over directions, is 12.52 for holes and 3.08 for electrons with these masses. The carriers' calculation uses its own bands' thermally averaged masses and one effective phonon, so its constants differ.

### Thermal expansion

The supercells keep the static lattice. In the calculation of compression and biaxial strain, VASP's relaxations under pressure changed this polymorph's gap by dE/d ln V = −2.21 eV. The calculation of thermal expansion and heat capacity works to first order in the phonons' Grüneisen tensors, in the structure search's learned potential, which isn't PET-MAD. It gave the volume's expansion coefficient, in 10⁻⁶/K, as 14.0 at 100 K, 21.7 at 200 K, 25.7 at 300 K, 27.9 at 400 K and 29.8 at 600 K. That is joined by straight lines from zero at 0 K and integrated. This leaves out the expansion by zero-point motion, and takes the cell to swell in the shape in which it shrinks under pressure.

| T (K) | ΔV/V | Shift of the gap (meV) |
| --- | --- | --- |
| 300 | 0.00485 | −2.21 eV × 0.00485 = −10.7 |
| 600 | 0.01330 | −2.21 eV × 0.01330 = −29.4 |

### Error bars and the sum

The sampling error is the standard error over the patterns. The error from the choice of levels is the difference from the wide groups' mean shifts, of −108.7 meV at 0 K, −179.4 meV at 300 K and −299.7 meV at 600 K. The error from the size is the difference between the two supercells' wide groups at 300 K, |−179.4 − (−143.8)| = 35.6 meV, or that difference's standard error of 8.9 meV if it is more. It includes the smaller supercell's sampling noise and its coarser sum over the electrons' wave vectors, and tests no direction in which the two are equally long. At another temperature it is multiplied by the ratio of the wide groups' shifts, capped at 2. The error from the amplitudes is the shift times |1/√r − 1| at 0 K, and times |1/r − 1| above.

| T (K) | Sampling (meV) | Choice of levels (meV) | Supercell's size, by the wider groups (meV) | Amplitudes (meV) | In quadrature (meV) | DFT's restoring work over the harmonic one |
| --- | --- | --- | --- | --- | --- | --- |
| 0 | 5.7 | 6.4 | 21.6 | 0.1 | 23.2 | 1.00 |
| 300 | 10.9 | 0.8 | 35.6 | 1.1 | 37.3 | 1.01 |
| 600 | 21.0 | 7.9 | 59.5 | 4.9 | 63.8 | 1.02 |

The parts add up as follows, and their bars in quadrature.

| T (K) | In the supercell (meV) | By longer polar waves (meV) | By expansion (meV) | In all (meV) |
| --- | --- | --- | --- | --- |
| 0 | −102 ± 23 | −311 ± 40 | 0 | −413 ± 46 |
| 300 | −180 ± 37 | −326 ± 28 | −11 | −517 ± 47 |
| 600 | −308 ± 64 | −341 ± 17 | −29 | −678 ± 66 |

Between 300 and 600 K the slope is (−678 − (−517))/300 = −0.537 meV/K. The patterns' own slopes in the supercell are −0.358, −0.469 and −0.446 meV/K, with a standard error of 0.034. The errors from the levels, the size and the amplitudes change between those temperatures by 0.024, 0.080 and 0.013 meV/K, and all four in quadrature give ±0.091 meV/K.

If one phonon of energy E did it all, the supercell's shift would be A coth(E/2kT). A least-squares fit to the three temperatures gives A = −104.7 meV and E = 36.3 meV, and misses by at most 7.2 meV. Fitted one at a time, the patterns give 37.7, 36.0 and 35.4 meV, a standard error of 0.7. Fitted in the same way, the wider groups of levels give 39.9. The supercell's mean phonon has 43.3 meV.

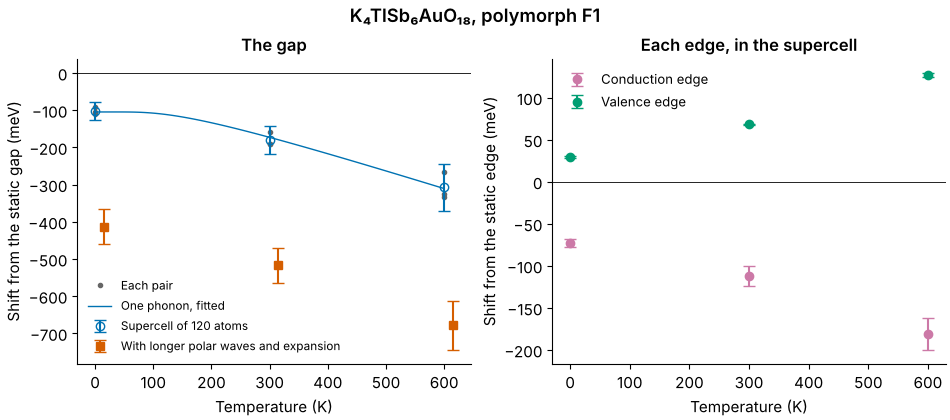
The gap's shift from its value with the atoms at rest, with its error bars (left), and each edge's shift in the main supercell, with its standard error (right). Points of one temperature are set a little apart.

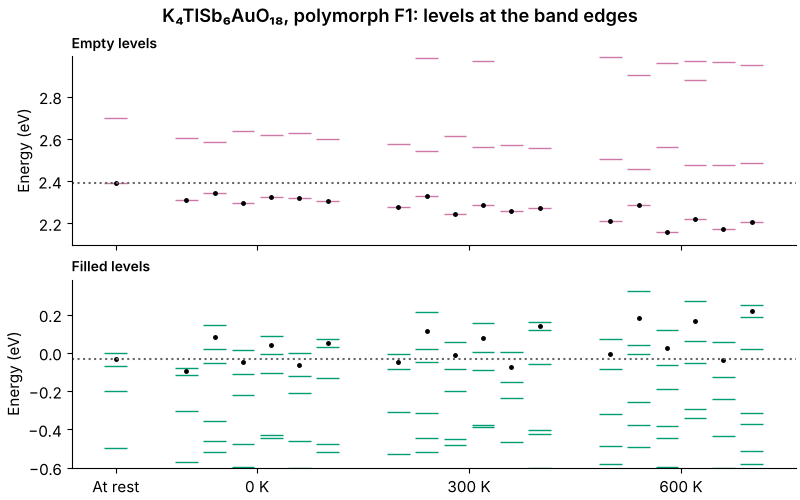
The levels at each band edge's wave vector in the main supercell, at rest and in each displaced arrangement that is used, measured from the highest filled level at rest. Black dots are the means that stand for the edges, and the dotted lines are those at rest.

### Limits

No bar covers the functional's error in the coupling, or the error of the expansion's part. Self-trapping and spin–orbit coupling are left out. Each edge is followed at one wave vector, and another may pass it.

Fröhlich's coupling constant is 12.5 for holes and 3.1 for electrons, from the masses at the very edges and summed over all polar phonons (thermally averaged masses and one effective phonon, as used for mobility, give other values). The longer polar waves are taken only to lowest order, which no bar covers.

The longer polar waves' part is for a free electron and a free hole, and would be smaller for a bound pair. Its bar is from halving and doubling the masses.

The expansion by zero-point motion is left out.

### Wall time and hardware

Phonons by finite displacements in PET-MAD, supercells of 120 and 60 atoms: 153 s of wall time on 16 virtual x86-64 CPUs (AMD EPYC), loading included
VASP, r²SCAN+rVV10, self-consistent supercell of 120 atoms: 21 min of wall time in one run, on 60 virtual x86-64 CPUs of shared hosts
VASP, r²SCAN+rVV10, self-consistent supercell of 120 atoms: a median of 81.5 min of wall time each (62 to 218 over 18 runs, to the nearest minute), on 16 virtual x86-64 CPUs of shared hosts
VASP, r²SCAN+rVV10, self-consistent supercell of 60 atoms: a median of 5 min of wall time each (5 to 5 over 5 runs, to the nearest minute), on 60 virtual x86-64 CPUs of shared hosts

## Molecular dynamics of K4TlSb6AuO18, polymorph F1

Classical molecular dynamics in a learned interatomic potential, by velocity Verlet with stochastic rescaling of the velocities and of the cell, which sample the constant-temperature, constant-pressure ensemble. It asks whether the structure survives heat, where it melts, and how its atoms move. The nuclei are classical, which overstates the heat capacity and the expansion of light or stiffly bound atoms near room temperature, and understates their motion. The potential has no explicit electrons. The runs last tens of picoseconds in small boxes, so surviving them shows that nothing happens quickly, and says nothing of slow decomposition.

Polymorph F1 has several orderings. Those run were F1-14 (64%) and F1-3 (26%), with the shares that they stand for at 300 K, by which the averages are weighted. No run is long enough for the orderings to come to equilibrium, so each keeps the one that it began with unless atoms are seen to move.

### Ordering F1-14

#### The box

Relaxed again in the learned potential, the cell has 60 atoms, with a = 9.237, b = 9.260 and c = 12.701 Å, α = 84.0°, β = 77.0° and γ = 60.2°. Its volume is 15.307 Å³ per atom, 1.3% less than in r²SCAN+rVV10. This is the smallest cell with its shortest edges, and all directions below refer to it.

| Atom | Element | x | y | z |
| --- | --- | --- | --- | --- |
| 1 | O | 0.1223 | 0.8692 | 0.8345 |
| 2 | O | 0.8390 | 0.2013 | 0.8314 |
| 3 | O | 0.7910 | 0.9205 | 0.8300 |
| 4 | O | 0.8703 | 0.1261 | 0.3457 |
| 5 | O | 0.8064 | 0.4582 | 0.3480 |
| 6 | O | 0.5391 | 0.3934 | 0.3518 |
| 7 | O | 0.0466 | 0.1276 | 0.6517 |
| 8 | O | 0.1083 | 0.7942 | 0.6558 |
| 9 | O | 0.7725 | 0.0629 | 0.6500 |
| 10 | O | 0.7160 | 0.5311 | 0.1679 |
| 11 | O | 0.9992 | 0.1970 | 0.1647 |
| 12 | O | 0.6598 | 0.2530 | 0.1697 |
| 13 | O | 0.4535 | 0.2022 | 0.8351 |
| 14 | O | 0.1736 | 0.5345 | 0.8339 |
| 15 | O | 0.1206 | 0.2591 | 0.8355 |
| 16 | O | 0.1994 | 0.4635 | 0.3514 |
| 17 | O | 0.1380 | 0.7944 | 0.3380 |
| 18 | O | 0.8712 | 0.7312 | 0.3456 |
| 19 | O | 0.3737 | 0.4620 | 0.6517 |
| 20 | O | 0.4408 | 0.1271 | 0.6520 |
| 21 | O | 0.1067 | 0.3944 | 0.6513 |
| 22 | O | 0.0529 | 0.8618 | 0.1592 |
| 23 | O | 0.3327 | 0.5245 | 0.1691 |
| 24 | O | 0.9991 | 0.5759 | 0.1670 |
| 25 | O | 0.7895 | 0.5412 | 0.8282 |
| 26 | O | 0.5063 | 0.8671 | 0.8341 |
| 27 | O | 0.4602 | 0.5850 | 0.8296 |
| 28 | O | 0.5342 | 0.7937 | 0.3459 |
| 29 | O | 0.4680 | 0.1248 | 0.3515 |
| 30 | O | 0.2105 | 0.0542 | 0.3399 |
| 31 | O | 0.7014 | 0.8008 | 0.6541 |
| 32 | O | 0.7795 | 0.4569 | 0.6495 |
| 33 | O | 0.4378 | 0.7294 | 0.6500 |
| 34 | O | 0.3879 | 0.1968 | 0.1682 |
| 35 | O | 0.6700 | 0.8630 | 0.1661 |
| 36 | O | 0.3342 | 0.9180 | 0.1578 |
| 37 | K | 0.0386 | 0.3187 | 0.4619 |
| 38 | K | 0.6744 | 0.3305 | 0.5356 |
| 39 | K | 0.0069 | 0.6601 | 0.5387 |
| 40 | K | 0.1803 | 0.3110 | 0.0291 |
| 41 | K | 0.3606 | 0.6649 | 0.4606 |
| 42 | K | 0.3475 | 0.9925 | 0.5356 |
| 43 | K | 0.6635 | 0.1117 | 0.0042 |
| 44 | K | 0.7024 | 0.9954 | 0.4623 |
| 45 | Sb | 0.4304 | 0.3260 | 0.2638 |
| 46 | Sb | 0.9449 | 0.0005 | 0.7394 |
| 47 | Sb | 0.7669 | 0.3266 | 0.2544 |
| 48 | Sb | 0.6084 | 0.0016 | 0.7452 |
| 49 | Sb | 0.7655 | 0.6589 | 0.2573 |
| 50 | Sb | 0.2782 | 0.3288 | 0.7425 |
| 51 | Sb | 0.1001 | 0.6541 | 0.2519 |
| 52 | Sb | 0.9467 | 0.3281 | 0.7471 |
| 53 | Sb | 0.0962 | 0.9964 | 0.2519 |
| 54 | Sb | 0.6146 | 0.6582 | 0.7373 |
| 55 | Sb | 0.4398 | 0.9916 | 0.2523 |
| 56 | Sb | 0.2811 | 0.6581 | 0.7460 |
| 57 | Au | 0.0903 | 0.8678 | 0.9967 |
| 58 | Au | 0.4138 | 0.8917 | 0.9951 |
| 59 | Tl | 0.5656 | 0.5222 | 0.0188 |
| 60 | Tl | 0.8706 | 0.6761 | 0.9589 |

It was repeated 2×2×1 times, which gives 240 atoms and a box 12.4 Å wide at its narrowest. The time step was 2 fs, set by the lightest atom.

#### Heating until it flows

Three independent runs began at 100 K and were heated at 20 K/ps at zero pressure, with the cell free to change size and shape. The first run's table has every element. Each row is a mean over 2 ps. An element's order is the projection of its 20 strongest Bragg amplitudes on those of the crystal at rest, Re Σ F(hkl) F₀(hkl)* / Σ |F₀(hkl)|². Vibration lowers it gently, and melting takes it to 0. Its move is the mean squared shift, in Å², of its atoms' mean positions since two rows before. The order counts as lost from where its mean over the atoms stays under 0.25, which sliding layers or turning groups can bring about too. The box flows from where every element's move stays over 1.5 Å².

| T (K) | Enthalpy (meV/atom) | V (Å³/atom) | O order | K order | Sb order | Au order | Tl order | Mean order | O move | K move | Sb move | Au move | Tl move |
| --- | --- | --- | --- | --- | --- | --- | --- | --- | --- | --- | --- | --- | --- |
| 120 | 0.0 | 15.386 | 0.99 | 0.99 | 1.00 | 1.00 | 1.00 | 0.99 | 0.00 | 0.00 | 0.00 | 0.00 | 0.00 |
| 160 | 10.8 | 15.392 | 0.99 | 0.98 | 0.99 | 1.00 | 0.99 | 0.99 | 0.00 | 0.00 | 0.00 | 0.00 | 0.00 |
| 200 | 20.2 | 15.367 | 0.99 | 0.98 | 0.99 | 1.00 | 0.99 | 0.99 | 0.00 | 0.00 | 0.00 | 0.00 | 0.00 |
| 240 | 30.6 | 15.396 | 0.98 | 0.97 | 0.99 | 0.99 | 0.99 | 0.98 | 0.00 | 0.00 | 0.00 | 0.00 | 0.00 |
| 280 | 38.5 | 15.426 | 0.98 | 0.97 | 0.99 | 0.99 | 0.99 | 0.98 | 0.00 | 0.00 | 0.00 | 0.00 | 0.00 |
| 320 | 51.1 | 15.447 | 0.97 | 0.97 | 0.99 | 0.99 | 0.99 | 0.98 | 0.00 | 0.00 | 0.00 | 0.00 | 0.00 |
| 360 | 64.5 | 15.524 | 0.97 | 0.96 | 0.99 | 0.99 | 0.98 | 0.97 | 0.00 | 0.00 | 0.00 | 0.00 | 0.00 |
| 400 | 74.7 | 15.615 | 0.97 | 0.96 | 0.98 | 0.99 | 0.97 | 0.97 | 0.00 | 0.00 | 0.00 | 0.00 | 0.00 |
| 440 | 82.9 | 15.547 | 0.97 | 0.96 | 0.98 | 0.99 | 0.97 | 0.97 | 0.00 | 0.00 | 0.00 | 0.00 | 0.00 |
| 480 | 94.3 | 15.487 | 0.96 | 0.96 | 0.98 | 0.99 | 0.97 | 0.96 | 0.00 | 0.00 | 0.00 | 0.00 | 0.01 |
| 520 | 106.4 | 15.546 | 0.96 | 0.94 | 0.98 | 0.98 | 0.97 | 0.96 | 0.00 | 0.00 | 0.00 | 0.00 | 0.00 |
| 560 | 117.6 | 15.498 | 0.96 | 0.95 | 0.98 | 0.98 | 0.97 | 0.96 | 0.00 | 0.00 | 0.00 | 0.00 | 0.00 |
| 600 | 127.4 | 15.531 | 0.96 | 0.95 | 0.98 | 0.98 | 0.96 | 0.96 | 0.00 | 0.00 | 0.00 | 0.00 | 0.00 |
| 640 | 133.3 | 15.592 | 0.95 | 0.94 | 0.97 | 0.98 | 0.94 | 0.95 | 0.00 | 0.00 | 0.00 | 0.00 | 0.00 |
| 680 | 143.4 | 15.577 | 0.94 | 0.93 | 0.97 | 0.97 | 0.95 | 0.95 | 0.00 | 0.00 | 0.00 | 0.00 | 0.00 |
| 720 | 155.9 | 15.696 | 0.94 | 0.93 | 0.97 | 0.97 | 0.95 | 0.94 | 0.00 | 0.00 | 0.00 | 0.00 | 0.01 |
| 760 | 167.3 | 15.651 | 0.93 | 0.91 | 0.96 | 0.97 | 0.94 | 0.94 | 0.00 | 0.00 | 0.00 | 0.00 | 0.00 |
| 800 | 179.4 | 15.633 | 0.92 | 0.92 | 0.95 | 0.97 | 0.93 | 0.93 | 0.00 | 0.00 | 0.00 | 0.00 | 0.00 |
| 840 | 185.1 | 15.715 | 0.92 | 0.91 | 0.95 | 0.97 | 0.94 | 0.93 | 0.00 | 0.00 | 0.00 | 0.00 | 0.01 |
| 880 | 199.2 | 15.800 | 0.92 | 0.91 | 0.95 | 0.96 | 0.93 | 0.93 | 0.00 | 0.01 | 0.00 | 0.00 | 0.01 |
| 920 | 212.1 | 15.741 | 0.92 | 0.92 | 0.95 | 0.96 | 0.92 | 0.93 | 0.00 | 0.01 | 0.00 | 0.00 | 0.02 |
| 960 | 224.9 | 15.796 | 0.92 | 0.89 | 0.95 | 0.97 | 0.93 | 0.92 | 0.00 | 0.01 | 0.00 | 0.00 | 0.01 |
| 1000 | 239.1 | 15.762 | 0.91 | 0.90 | 0.95 | 0.96 | 0.93 | 0.92 | 0.00 | 0.00 | 0.00 | 0.00 | 0.01 |
| 1040 | 234.3 | 15.770 | 0.92 | 0.91 | 0.95 | 0.97 | 0.93 | 0.93 | 0.00 | 0.00 | 0.00 | 0.00 | 0.01 |
| 1080 | 247.9 | 15.802 | 0.91 | 0.88 | 0.95 | 0.96 | 0.93 | 0.91 | 0.00 | 0.01 | 0.00 | 0.00 | 0.02 |
| 1120 | 263.8 | 15.919 | 0.91 | 0.88 | 0.95 | 0.96 | 0.88 | 0.91 | 0.00 | 0.01 | 0.00 | 0.00 | 0.02 |
| 1160 | 278.7 | 15.996 | 0.90 | 0.88 | 0.94 | 0.96 | 0.92 | 0.91 | 0.00 | 0.01 | 0.00 | 0.00 | 0.02 |
| 1200 | 285.7 | 15.892 | 0.90 | 0.86 | 0.95 | 0.96 | 0.92 | 0.91 | 0.00 | 0.02 | 0.00 | 0.00 | 0.07 |
| 1240 | 305.4 | 16.007 | 0.89 | 0.86 | 0.94 | 0.95 | 0.92 | 0.90 | 0.00 | 0.01 | 0.00 | 0.00 | 0.01 |
| 1280 | 305.1 | 16.074 | 0.89 | 0.86 | 0.94 | 0.93 | 0.91 | 0.90 | 0.00 | 0.01 | 0.00 | 0.01 | 0.03 |
| 1320 | 320.0 | 16.110 | 0.88 | 0.84 | 0.93 | 0.93 | 0.91 | 0.89 | 0.00 | 0.01 | 0.00 | 0.01 | 0.02 |
| 1360 | 343.3 | 16.126 | 0.88 | 0.84 | 0.93 | 0.93 | 0.89 | 0.89 | 0.00 | 0.02 | 0.00 | 0.02 | 0.03 |
| 1400 | 359.8 | 16.127 | 0.86 | 0.82 | 0.92 | 0.94 | 0.87 | 0.87 | 0.01 | 0.02 | 0.00 | 0.01 | 0.02 |
| 1440 | 359.4 | 16.355 | 0.87 | 0.84 | 0.92 | 0.95 | 0.90 | 0.88 | 0.00 | 0.01 | 0.00 | 0.03 | 0.03 |
| 1480 | 374.8 | 16.244 | 0.87 | 0.82 | 0.92 | 0.94 | 0.90 | 0.87 | 0.00 | 0.02 | 0.00 | 0.01 | 0.03 |
| 1520 | 383.7 | 16.254 | 0.86 | 0.82 | 0.92 | 0.94 | 0.88 | 0.87 | 0.01 | 0.01 | 0.00 | 0.02 | 0.04 |
| 1560 | 395.2 | 16.109 | 0.85 | 0.82 | 0.91 | 0.92 | 0.87 | 0.86 | 0.00 | 0.02 | 0.00 | 0.01 | 0.03 |
| 1600 | 408.1 | 16.212 | 0.84 | 0.81 | 0.90 | 0.90 | 0.86 | 0.85 | 0.01 | 0.02 | 0.00 | 0.07 | 0.09 |
| 1640 | 405.4 | 16.153 | 0.87 | 0.81 | 0.93 | 0.92 | 0.89 | 0.88 | 0.01 | 0.02 | 0.00 | 0.01 | 0.03 |
| 1680 | 463.0 | 16.388 | 0.84 | 0.75 | 0.91 | 0.93 | 0.85 | 0.84 | 0.01 | 0.08 | 0.00 | 0.06 | 0.10 |
| 1720 | 447.2 | 16.284 | 0.85 | 0.79 | 0.91 | 0.90 | 0.87 | 0.86 | 0.00 | 0.03 | 0.00 | 0.01 | 0.03 |
| 1760 | 457.5 | 16.465 | 0.83 | 0.77 | 0.90 | 0.77 | 0.79 | 0.83 | 0.02 | 0.10 | 0.01 | 0.70 | 0.35 |
| 1800 | 458.9 | 16.399 | 0.83 | 0.78 | 0.90 | 0.73 | 0.73 | 0.83 | 0.02 | 0.06 | 0.01 | 0.57 | 0.30 |
| 1840 | 475.1 | 16.250 | 0.81 | 0.80 | 0.90 | 0.80 | 0.78 | 0.83 | 0.01 | 0.05 | 0.01 | 0.10 | 0.16 |
| 1880 | 519.8 | 16.475 | 0.77 | 0.72 | 0.85 | 0.67 | 0.75 | 0.78 | 0.01 | 0.09 | 0.01 | 0.11 | 0.06 |
| 1920 | 516.1 | 16.544 | 0.78 | 0.66 | 0.86 | 0.51 | 0.62 | 0.76 | 0.02 | 0.43 | 0.02 | 2.54 | 1.42 |
| 1960 | 528.8 | 16.799 | 0.76 | 0.60 | 0.85 | 0.60 | 0.65 | 0.75 | 0.02 | 4.39 | 0.02 | 2.95 | 0.47 |
| 2000 | 532.5 | 16.732 | 0.77 | 0.57 | 0.86 | 0.65 | 0.62 | 0.75 | 0.02 | 6.19 | 0.02 | 0.64 | 1.14 |
| 2040 | 547.8 | 16.889 | 0.74 | 0.60 | 0.81 | 0.44 | 0.45 | 0.71 | 0.02 | 5.68 | 0.01 | 0.48 | 1.56 |
| 2080 | 571.9 | 17.096 | 0.73 | 0.52 | 0.81 | 0.44 | 0.41 | 0.70 | 0.03 | 8.16 | 0.03 | 3.21 | 3.63 |
| 2120 | 585.5 | 17.024 | 0.76 | 0.54 | 0.85 | 0.45 | 0.26 | 0.72 | 0.03 | 6.24 | 0.03 | 11.21 | 3.42 |
| 2160 | 615.4 | 17.165 | 0.70 | 0.46 | 0.80 | 0.38 | 0.31 | 0.66 | 0.07 | 4.55 | 0.06 | 6.84 | 2.28 |
| 2200 | 602.7 | 17.071 | 0.75 | 0.46 | 0.84 | 0.18 | 0.23 | 0.70 | 0.04 | 7.34 | 0.03 | 2.57 | 5.06 |
| 2240 | 589.0 | 16.757 | 0.75 | 0.56 | 0.84 | 0.03 | 0.27 | 0.70 | 0.04 | 7.18 | 0.03 | 5.86 | 2.53 |
| 2280 | 628.3 | 17.099 | 0.71 | 0.60 | 0.82 | 0.06 | 0.20 | 0.68 | 0.02 | 5.84 | 0.01 | 2.19 | 1.64 |
| 2320 | 653.0 | 16.964 | 0.73 | 0.58 | 0.84 | -0.07 | 0.23 | 0.69 | 0.03 | 4.80 | 0.02 | 2.95 | 4.46 |
| 2360 | 677.5 | 17.407 | 0.68 | 0.42 | 0.77 | -0.12 | 0.18 | 0.62 | 0.05 | 5.50 | 0.04 | 3.81 | 2.70 |
| 2400 | 685.2 | 17.606 | 0.69 | 0.40 | 0.80 | 0.13 | 0.22 | 0.64 | 0.05 | 11.38 | 0.04 | 17.11 | 2.51 |
| 2440 | 700.5 | 17.888 | 0.66 | 0.42 | 0.76 | 0.15 | 0.11 | 0.61 | 0.09 | 11.37 | 0.07 | 26.28 | 9.42 |
| 2480 | 747.8 | 17.840 | 0.59 | 0.43 | 0.71 | 0.15 | 0.04 | 0.56 | 0.15 | 7.49 | 0.12 | 10.99 | 7.22 |
| 2520 | 760.2 | 17.815 | 0.55 | 0.37 | 0.68 | 0.20 | 0.04 | 0.52 | 0.38 | 10.75 | 0.14 | 8.12 | 10.82 |
| 2560 | 806.3 | 18.351 | 0.42 | 0.34 | 0.54 | 0.18 | 0.15 | 0.41 | 1.03 | 12.75 | 0.38 | 7.14 | 9.21 |
| 2600 | 878.4 | 19.127 | 0.12 | 0.18 | 0.24 | 0.14 | 0.12 | 0.16 | 2.65 | 12.33 | 1.58 | 5.97 | 7.46 |
| 2640 | 962.3 | 20.399 | 0.09 | 0.14 | 0.21 | 0.10 | 0.14 | 0.12 | 4.28 | 13.56 | 2.22 | 6.27 | 6.16 |
| 2680 | 1060.8 | 21.105 | 0.02 | 0.04 | 0.01 | 0.05 | 0.06 | 0.02 | 12.78 | 23.29 | 8.99 | 14.17 | 14.91 |
| 2720 | 1104.5 | 22.766 | 0.00 | 0.00 | 0.02 | -0.03 | 0.05 | 0.01 | 20.90 | 31.80 | 15.33 | 34.62 | 19.60 |
| 2760 | 1162.7 | 23.955 | 0.02 | -0.01 | 0.03 | 0.06 | -0.01 | 0.02 | 28.16 | 32.24 | 19.00 | 49.49 | 12.29 |

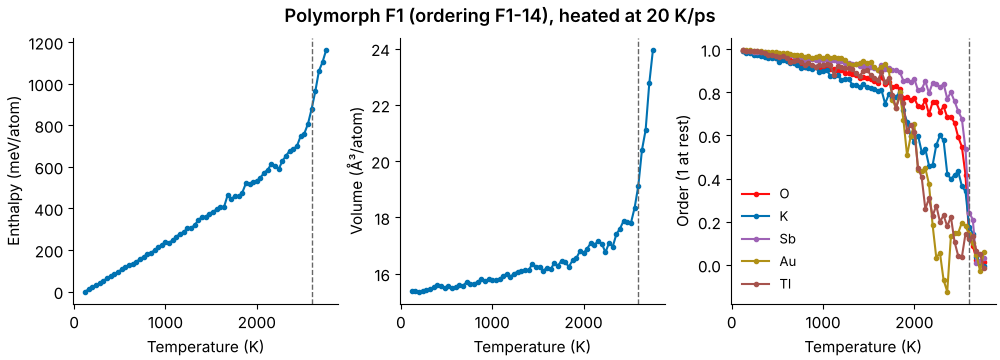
The enthalpy (from the first point), volume and each element's order as polymorph F1 (ordering F1-14) is heated at 20 K/ps in the learned potential. The dashed line, at 2600 K, is where the order's mean over the atoms falls under 0.25 for good.

Heated at 20 K/ps, the crystal lost its order at about 2600 K and flowed from there. A perfect crystal with no surface superheats at this rate, so it would melt below where it flowed.

Another run, with the order's mean over the atoms, and the least move among the elements:

| T (K) | Enthalpy (meV/atom) | V (Å³/atom) | Mean order | Move |
| --- | --- | --- | --- | --- |
| 120 | 0.0 | 15.382 | 0.99 | 0.00 |
| 160 | 11.0 | 15.365 | 0.99 | 0.00 |
| 200 | 21.6 | 15.399 | 0.98 | 0.00 |
| 240 | 32.0 | 15.401 | 0.98 | 0.00 |
| 280 | 42.5 | 15.469 | 0.98 | 0.00 |
| 320 | 51.7 | 15.474 | 0.98 | 0.00 |
| 360 | 60.8 | 15.432 | 0.97 | 0.00 |
| 400 | 71.9 | 15.505 | 0.97 | 0.00 |
| 440 | 82.8 | 15.515 | 0.97 | 0.00 |
| 480 | 97.8 | 15.554 | 0.96 | 0.00 |
| 520 | 113.1 | 15.608 | 0.96 | 0.00 |
| 560 | 115.7 | 15.604 | 0.95 | 0.00 |
| 600 | 129.8 | 15.703 | 0.95 | 0.00 |
| 640 | 131.6 | 15.609 | 0.95 | 0.00 |
| 680 | 147.3 | 15.621 | 0.95 | 0.00 |
| 720 | 156.1 | 15.724 | 0.95 | 0.00 |
| 760 | 174.4 | 15.692 | 0.95 | 0.00 |
| 800 | 185.4 | 15.732 | 0.94 | 0.00 |
| 840 | 198.6 | 15.819 | 0.93 | 0.00 |
| 880 | 207.9 | 15.793 | 0.93 | 0.00 |
| 920 | 214.4 | 15.811 | 0.93 | 0.00 |
| 960 | 218.8 | 15.840 | 0.93 | 0.00 |
| 1000 | 253.0 | 15.841 | 0.92 | 0.00 |
| 1040 | 244.9 | 15.902 | 0.92 | 0.00 |
| 1080 | 246.3 | 15.930 | 0.92 | 0.00 |
| 1120 | 283.6 | 16.009 | 0.91 | 0.00 |
| 1160 | 296.9 | 15.990 | 0.90 | 0.00 |
| 1200 | 287.3 | 16.026 | 0.90 | 0.00 |
| 1240 | 305.1 | 16.017 | 0.89 | 0.00 |
| 1280 | 317.3 | 16.044 | 0.89 | 0.00 |
| 1320 | 319.3 | 15.939 | 0.89 | 0.00 |
| 1360 | 346.4 | 16.112 | 0.88 | 0.00 |
| 1400 | 349.1 | 16.188 | 0.87 | 0.00 |
| 1440 | 370.1 | 16.117 | 0.86 | 0.00 |
| 1480 | 378.8 | 16.271 | 0.84 | 0.01 |
| 1520 | 383.9 | 16.220 | 0.84 | 0.01 |
| 1560 | 394.3 | 16.237 | 0.84 | 0.00 |
| 1600 | 413.0 | 16.264 | 0.82 | 0.00 |
| 1640 | 420.9 | 16.358 | 0.81 | 0.01 |
| 1680 | 444.1 | 16.484 | 0.80 | 0.01 |
| 1720 | 430.3 | 16.210 | 0.82 | 0.01 |
| 1760 | 466.2 | 16.515 | 0.81 | 0.01 |
| 1800 | 485.6 | 16.652 | 0.78 | 0.01 |
| 1840 | 496.0 | 16.550 | 0.79 | 0.01 |
| 1880 | 490.2 | 16.466 | 0.79 | 0.04 |
| 1920 | 504.6 | 16.556 | 0.80 | 0.01 |
| 1960 | 530.5 | 16.566 | 0.77 | 0.01 |
| 2000 | 542.0 | 16.630 | 0.74 | 0.02 |
| 2040 | 561.5 | 16.790 | 0.75 | 0.02 |
| 2080 | 542.2 | 16.589 | 0.75 | 0.02 |
| 2120 | 552.4 | 16.689 | 0.75 | 0.02 |
| 2160 | 568.1 | 16.817 | 0.77 | 0.01 |
| 2200 | 580.9 | 16.976 | 0.71 | 0.04 |
| 2240 | 626.3 | 17.070 | 0.68 | 0.03 |
| 2280 | 593.5 | 16.739 | 0.70 | 0.03 |
| 2320 | 644.8 | 17.022 | 0.69 | 0.05 |
| 2360 | 655.0 | 17.058 | 0.70 | 0.05 |
| 2400 | 724.3 | 17.700 | 0.58 | 0.08 |
| 2440 | 694.3 | 17.653 | 0.60 | 0.07 |
| 2480 | 732.0 | 17.632 | 0.61 | 0.11 |
| 2520 | 773.9 | 17.806 | 0.50 | 0.17 |
| 2560 | 836.2 | 18.598 | 0.31 | 0.38 |
| 2600 | 895.5 | 19.551 | 0.07 | 2.44 |
| 2640 | 979.0 | 20.945 | 0.06 | 3.16 |
| 2680 | 1045.9 | 21.546 | 0.00 | 7.74 |
| 2720 | 1091.7 | 22.252 | 0.01 | 10.57 |
| 2760 | 1136.3 | 23.548 | 0.01 | 11.28 |

Another run, with the order's mean over the atoms, and the least move among the elements:

| T (K) | Enthalpy (meV/atom) | V (Å³/atom) | Mean order | Move |
| --- | --- | --- | --- | --- |
| 120 | 0.0 | 15.343 | 0.99 | 0.00 |
| 160 | 11.2 | 15.414 | 0.99 | 0.00 |
| 200 | 22.0 | 15.408 | 0.99 | 0.00 |
| 240 | 33.2 | 15.421 | 0.99 | 0.00 |
| 280 | 42.1 | 15.423 | 0.98 | 0.00 |
| 320 | 53.9 | 15.472 | 0.98 | 0.00 |
| 360 | 64.7 | 15.504 | 0.97 | 0.00 |
| 400 | 74.6 | 15.512 | 0.97 | 0.00 |
| 440 | 86.1 | 15.593 | 0.97 | 0.00 |
| 480 | 98.8 | 15.518 | 0.96 | 0.00 |
| 520 | 105.3 | 15.577 | 0.97 | 0.00 |
| 560 | 115.8 | 15.555 | 0.96 | 0.00 |
| 600 | 126.0 | 15.639 | 0.96 | 0.00 |
| 640 | 142.5 | 15.636 | 0.95 | 0.00 |
| 680 | 148.3 | 15.638 | 0.95 | 0.00 |
| 720 | 161.7 | 15.651 | 0.94 | 0.00 |
| 760 | 169.2 | 15.710 | 0.94 | 0.00 |
| 800 | 178.6 | 15.766 | 0.94 | 0.00 |
| 840 | 198.4 | 15.695 | 0.93 | 0.00 |
| 880 | 199.8 | 15.809 | 0.94 | 0.00 |
| 920 | 211.0 | 15.793 | 0.93 | 0.00 |
| 960 | 223.6 | 15.806 | 0.93 | 0.00 |
| 1000 | 236.3 | 15.830 | 0.91 | 0.00 |
| 1040 | 240.7 | 15.878 | 0.92 | 0.00 |
| 1080 | 253.9 | 15.887 | 0.91 | 0.00 |
| 1120 | 277.7 | 16.014 | 0.91 | 0.00 |
| 1160 | 288.4 | 15.896 | 0.89 | 0.00 |
| 1200 | 295.8 | 15.892 | 0.91 | 0.00 |
| 1240 | 303.3 | 16.005 | 0.89 | 0.00 |
| 1280 | 315.6 | 16.083 | 0.89 | 0.00 |
| 1320 | 321.5 | 16.059 | 0.89 | 0.00 |
| 1360 | 335.5 | 16.084 | 0.90 | 0.00 |
| 1400 | 344.0 | 16.092 | 0.90 | 0.00 |
| 1440 | 362.2 | 16.223 | 0.89 | 0.00 |
| 1480 | 369.3 | 16.198 | 0.88 | 0.00 |
| 1520 | 387.7 | 16.250 | 0.87 | 0.00 |
| 1560 | 385.0 | 16.159 | 0.87 | 0.00 |
| 1600 | 401.2 | 16.198 | 0.87 | 0.00 |
| 1640 | 435.1 | 16.356 | 0.85 | 0.00 |
| 1680 | 427.9 | 16.421 | 0.86 | 0.00 |
| 1720 | 454.0 | 16.475 | 0.85 | 0.00 |
| 1760 | 445.9 | 16.397 | 0.84 | 0.01 |
| 1800 | 482.5 | 16.383 | 0.80 | 0.01 |
| 1840 | 483.1 | 16.467 | 0.80 | 0.01 |
| 1880 | 512.0 | 16.455 | 0.77 | 0.02 |
| 1920 | 516.6 | 16.643 | 0.76 | 0.02 |
| 1960 | 549.6 | 16.891 | 0.73 | 0.02 |
| 2000 | 568.0 | 17.018 | 0.68 | 0.07 |
| 2040 | 572.9 | 17.006 | 0.70 | 0.05 |
| 2080 | 567.4 | 16.848 | 0.67 | 0.06 |
| 2120 | 572.7 | 16.879 | 0.71 | 0.02 |
| 2160 | 624.8 | 17.043 | 0.62 | 0.04 |
| 2200 | 615.5 | 17.093 | 0.70 | 0.03 |
| 2240 | 649.4 | 17.067 | 0.67 | 0.08 |
| 2280 | 683.4 | 17.381 | 0.66 | 0.05 |
| 2320 | 699.7 | 17.340 | 0.62 | 0.07 |
| 2360 | 672.3 | 17.329 | 0.63 | 0.05 |
| 2400 | 661.2 | 17.283 | 0.63 | 0.07 |
| 2440 | 706.5 | 17.545 | 0.63 | 0.06 |
| 2480 | 717.1 | 17.367 | 0.62 | 0.04 |
| 2520 | 782.2 | 17.957 | 0.52 | 0.14 |
| 2560 | 745.6 | 17.859 | 0.54 | 0.16 |
| 2600 | 787.1 | 18.199 | 0.48 | 0.08 |
| 2640 | 851.3 | 18.761 | 0.17 | 0.79 |
| 2680 | 904.2 | 19.319 | 0.04 | 3.10 |
| 2720 | 997.5 | 20.413 | 0.03 | 4.63 |
| 2760 | 1108.5 | 22.263 | 0.02 | 9.30 |
| 2800 | 1150.4 | 23.358 | 0.00 | 18.07 |
| 2840 | 1198.8 | 25.306 | 0.00 | 22.04 |

Read in the same way, the runs give:

| Run | Order lost (K) | Flows (K) |
| --- | --- | --- |
| 1 | 2600 | 2600 |
| 2 | 2600 | 2600 |
| 3 | 2640 | 2680 |

Over 3 independent heating runs the order was lost at 2613 ± 20 K. That error is the runs' scatter, and leaves out the potential's own. It is the standard error of the mean, or half the step between rows if that is larger.

#### The crystal beside its own melt

A second copy of the box was melted, and cooled to 1800 K. That melt and the crystal were each followed there for 8 ps at zero pressure. The enthalpy is from the crystal at rest. Errors are from five blocks, and are doubled, since blocks so short are correlated.

|  | Enthalpy (meV/atom) | V (Å³/atom) |
| --- | --- | --- |
| Crystal | 514.1 ± 6.0 | 16.653 ± 0.126 |
| Melt | 849.2 ± 6.3 | 24.121 ± 0.501 |

So the heat of melting at that temperature is 849.2 − 514.1 = 335 ± 9 meV per atom, and the volume changes by 24.121/16.653 − 1 = 45%. A melt that is thick at that temperature may not have had time to settle, which those errors leave out.

A surface takes away the barrier to melting, so such a melt was stacked on a slab of the crystal 25.7 Å thick, cut across the c axis where that leaves the least dipole. That gave 720 atoms, 46.8 Å long, with two interfaces of 306 Å². Copies settled for 4 ps at each temperature and then ran for 40 ps at zero pressure. Melting takes up heat and freezing gives it out, so the enthalpy shows which side grows. The table has it in meV per atom, from the mean of each run's first three values.

| Time (ps) | 1460 K | 1640 K | 1820 K | 2000 K | 2180 K | 2370 K |
| --- | --- | --- | --- | --- | --- | --- |
| 1 | -1.5 | -3.2 | 3.6 | 13.0 | 3.8 | -10.1 |
| 3 | 7.6 | -5.0 | -6.6 | -4.3 | -7.3 | -2.0 |
| 5 | -6.1 | 8.2 | 3.0 | -8.8 | 3.5 | 12.1 |
| 7 | -4.5 | -9.3 | -19.8 | -9.1 | 1.2 | 30.0 |
| 9 | -1.9 | -23.7 | -9.6 | 4.9 | 17.4 | 35.5 |
| 11 | -2.8 | -23.7 | -4.7 | 19.1 | 12.0 | 36.0 |
| 13 | -13.1 | -15.7 | -10.0 | 11.5 | 21.9 | 33.0 |
| 15 | -9.0 | -7.3 | -6.0 | 15.5 | 20.4 | 66.0 |
| 17 | -16.9 | -11.7 | 3.8 | 3.7 | 17.2 | 71.0 |
| 19 | -15.8 | -23.9 | -8.1 | -11.8 | 26.4 | 68.1 |
| 21 | -13.1 | -25.2 | -2.5 | 3.5 | 28.8 | 68.2 |
| 23 | -12.2 | -17.5 | -15.2 | -11.2 | 27.7 | 60.8 |
| 25 | -13.2 | -12.8 | -9.6 | -6.7 | 19.6 | 74.8 |
| 27 | -10.5 | -32.7 | -4.0 | -0.9 | 18.9 | 69.7 |
| 29 | -11.2 | -29.1 | -8.6 | -5.4 | 27.8 | 97.2 |
| 31 | -12.6 | -19.3 | -18.2 | 0.2 | 42.5 | 109.8 |
| 33 | -10.7 | -27.4 | -10.4 | 4.6 | 44.4 | 115.5 |
| 35 | -8.7 | -26.0 | -0.2 | -6.9 | 47.7 | 140.6 |
| 37 | -9.1 | -14.7 | -8.5 | -8.0 | 51.7 | 138.4 |
| 39 | -11.0 | -3.5 | -8.9 | -4.0 | 32.9 | 159.3 |

The mean of the last three values, over the heat of melting of 335 meV per atom, is the run's rise, which is about the share of the box that melted between those times. It misses what melted sooner, so it can be small in a hot run whose slab has gone. Its error is from the scatter between successive values, taken 1.6 times since they are correlated. The table also gives the share of each element's atoms in the slab that ended within 1.5 Å of where they began, and the share of the melt's atoms within 0.7 Å of the crystal's lattice, carried on beyond its faces, at the start and at the end. A run melts if its rise is over 6% and over twice its error. If instead no element kept 30% of its places, its slab counts as gone, by melting while it settled, provided that a colder run melted. Otherwise it has only left its places, as sliding would do too. It grows if half the melt ends on the lattice, or if the enthalpy fell by 6% and the share on the lattice rose by 10 points, since a cold melt also gives out heat by relaxing.

| T (K) | Rise (%) | O kept (%) | K kept (%) | Sb kept (%) | Au kept (%) | Tl kept (%) | Melt on the lattice (%) | Verdict |
| --- | --- | --- | --- | --- | --- | --- | --- | --- |
| 1460 | -3 ± 1 | 100 | 59 | 100 | 62 | 75 | 2 to 8 | steady |
| 1640 | -4 ± 3 | 100 | 48 | 100 | 62 | 69 | 5 to 7 | steady |
| 1820 | -2 ± 3 | 87 | 14 | 93 | 19 | 25 | 7 to 5 | steady |
| 2000 | -2 ± 3 | 74 | 6 | 75 | 6 | 6 | 5 to 10 | steady |
| 2180 | 13 ± 2 | 47 | 2 | 53 | 0 | 0 | 8 to 2 | melts |
| 2370 | 44 ± 3 | 4 | 0 | 10 | 0 | 0 | 5 to 3 | melts |

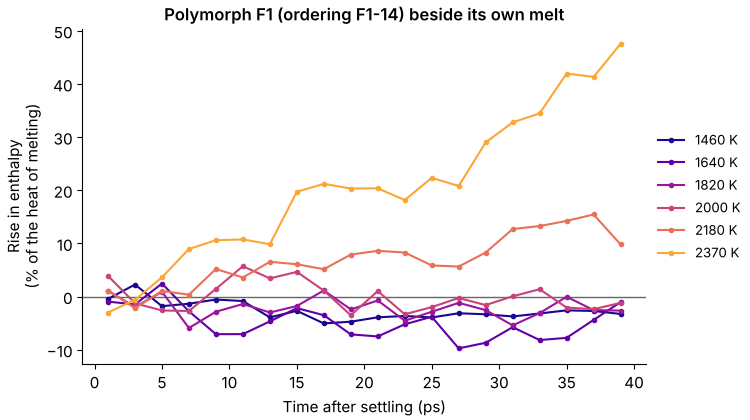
The enthalpy of a box of polymorph F1 (ordering F1-14) and its melt against time, at 6 temperatures, from each run's start and as a share of the heat of melting. A rising line is melting, and a falling one is growth or a relaxing melt. A level line is a slab that neither melts nor grows, or one that has already gone.

Beside its own melt it melted from 2180 K, and at 2000 K did not clearly melt in 40 ps. It was never seen to grow, so the melting point may be well below 2180 K, and below runs in which the slab stood. A complex crystal grows far more slowly than it melts, and a slab this thin can melt a little below the bulk. This is melting to a liquid of the same composition, and a real sample may first split into other compounds, which takes longer than any of these runs.

#### Runs at fixed temperatures

Independent runs began from the crystal at rest. Each settled for 10 ps and was measured for 20 ps at zero pressure, and then ran for 20 ps in its mean cell with a weak thermostat, so that the vibrations are undisturbed. The temperatures were chosen from the runs above. The enthalpy is measured from the crystal at rest, and errors are from five blocks.

| T set (K) | T found (K) | Enthalpy (meV/atom) | V (Å³/atom) | a (Å) | b (Å) | c (Å) | α (°) | β (°) | γ (°) |
| --- | --- | --- | --- | --- | --- | --- | --- | --- | --- |
| 300 | 299 | 78.2 ± 1.3 | 15.463 ± 0.012 | 9.268 ± 0.001 | 9.283 ± 0.004 | 12.768 ± 0.010 | 84.02 ± 0.11 | 76.89 ± 0.03 | 60.15 ± 0.05 |
| 725 | 728 | 192.6 ± 2.1 | 15.690 ± 0.011 | 9.297 ± 0.007 | 9.314 ± 0.007 | 12.869 ± 0.009 | 83.83 ± 0.17 | 76.93 ± 0.23 | 60.15 ± 0.08 |
| 1150 | 1149 | 309.4 ± 4.6 | 15.959 ± 0.017 | 9.318 ± 0.018 | 9.384 ± 0.008 | 12.921 ± 0.008 | 84.77 ± 0.25 | 77.85 ± 0.17 | 60.15 ± 0.11 |
| 1575 | 1557 | 428.2 ± 2.5 | 16.249 ± 0.038 | 9.357 ± 0.010 | 9.407 ± 0.012 | 13.107 ± 0.040 | 83.83 ± 0.47 | 76.97 ± 0.41 | 60.21 ± 0.04 |
| 2000 | 2020 | 583.9 ± 6.3 | 16.890 ± 0.022 | 9.430 ± 0.014 | 9.428 ± 0.017 | 13.428 ± 0.030 | 83.37 ± 0.48 | 77.82 ± 0.45 | 60.35 ± 0.17 |

A run that is still changing shows a drift. These are successive tenths of each measured stretch, as the enthalpy in meV per atom and V in Å³ per atom.

| Tenth | 300 K | 725 K | 1150 K | 1575 K | 2000 K |
| --- | --- | --- | --- | --- | --- |
| 1 | 78.8, 15.483 | 198.2, 15.662 | 319.0, 15.963 | 421.9, 16.192 | 571.9, 16.678 |
| 2 | 82.2, 15.440 | 191.7, 15.641 | 327.7, 16.028 | 429.2, 16.232 | 582.5, 16.986 |
| 3 | 78.2, 15.372 | 194.2, 15.688 | 305.9, 15.939 | 436.6, 16.271 | 586.2, 16.979 |
| 4 | 75.1, 15.469 | 195.7, 15.747 | 294.3, 15.952 | 416.0, 16.224 | 592.9, 16.828 |
| 5 | 80.7, 15.479 | 187.3, 15.682 | 296.1, 15.942 | 418.2, 15.997 | 568.0, 16.937 |
| 6 | 82.7, 15.488 | 186.1, 15.720 | 300.8, 15.860 | 426.5, 16.258 | 570.4, 16.858 |
| 7 | 74.9, 15.470 | 188.7, 15.689 | 309.8, 16.009 | 420.3, 16.281 | 571.6, 16.813 |
| 8 | 75.0, 15.444 | 188.5, 15.694 | 311.9, 15.934 | 438.8, 16.351 | 584.0, 16.901 |
| 9 | 77.4, 15.482 | 198.5, 15.684 | 308.6, 15.846 | 429.2, 16.430 | 614.1, 16.970 |
| 10 | 76.7, 15.500 | 197.0, 15.696 | 319.9, 16.116 | 444.9, 16.254 | 597.0, 16.952 |

Straight lines were put through the runs at 300, 725, 1150 and 1575 K. They take the two coldest runs, and further ones for as long as the framework stands, no element diffuses and the relaxed frame stays within 3 meV per atom of the coldest's (below). A line's slope is Σ (T − T̄) y / Σ (T − T̄)², where T is the temperature found and Σ (T − T̄)² = 880013 K². With y = ln V, the volume's expansion is 34.743/880013 = 39 ± 2 × 10⁻⁶/K. The same for a, b and c gives 7 ± 1, 11 ± 2 and 20 ± 4 × 10⁻⁶/K. With y the enthalpy in meV, the heat capacity is 244705/880013 = 0.2781 meV/K per atom, or 3.23 ± 0.04 k. The errors are from the blocks' errors, or from the points' scatter about the line where that is larger. These are means over that range with classical nuclei, and a classical harmonic crystal has exactly 3 k.

#### Whether it survives

The last frame of each run was relaxed at 0 K, cell and all. A crystal that only vibrated returns to its starting energy, one that gathered defects ends above it, and an end below it is a lower structure or distortion that this box can hold. The framework counts as standing if the order's mean over the atoms is over 0.2 and some element's is over 0.3.

| T (K) | O order | K order | Sb order | Au order | Tl order | Mean order | Relaxed energy (meV/atom) | Relaxed V (Å³/atom) | Atoms off their sites |
| --- | --- | --- | --- | --- | --- | --- | --- | --- | --- |
| 300 | 0.97 | 0.97 | 0.99 | 0.99 | 0.98 | 0.98 | 0.0 | 15.307 | 0 |
| 725 | 0.94 | 0.93 | 0.97 | 0.98 | 0.95 | 0.95 | 0.0 | 15.305 | 0 |
| 1150 | 0.90 | 0.88 | 0.94 | 0.96 | 0.92 | 0.91 | 0.0 | 15.306 | 0 |
| 1575 | 0.86 | 0.75 | 0.92 | 0.65 | 0.81 | 0.85 | 1.1 | 15.299 | 4 K, 2 Au, 1 Tl |
| 2000 | 0.79 | 0.56 | 0.88 | 0.07 | 0.24 | 0.74 | 19.1 | 15.518 | 12 K, 7 Au, 7 Tl |

The framework stood for 50 ps at 300, 725, 1150, 1575 and 2000 K. Relaxed at 0 K, the last frame from 300, 725 and 1150 K returned to the starting structure. That from 2000 K ended 19.1 meV per atom above the starting structure, with 26 atoms more than 0.7 Å from any starting site of their element, and 1575 K gave a higher state too. K diffused through the standing framework at 2000 K, with D = 1.2 × 10⁻⁵ cm²/s at 2000 K. Most Au atoms were at some time over 1 Å from their first site at 2000 K, though no D was resolved. Wide swings, groups that turn or tilt, and a few hops can each do that. Most Tl atoms were at some time over 1 Å from their first site at 1575 and 2000 K, though no D was resolved. Wide swings, groups that turn or tilt, and a few hops can each do that.

#### Thermal motion

The atoms' paths were followed over the last 40 ps of each run.

The mean squared displacement of O, in Å²:

| Time (ps) | 300 K | 725 K | 1150 K | 1575 K | 2000 K |
| --- | --- | --- | --- | --- | --- |
| 0.05 | 0.029 | 0.074 | 0.120 | 0.171 | 0.239 |
| 0.10 | 0.037 | 0.096 | 0.161 | 0.233 | 0.334 |
| 0.15 | 0.039 | 0.094 | 0.157 | 0.229 | 0.333 |
| 0.25 | 0.045 | 0.115 | 0.199 | 0.301 | 0.444 |
| 0.45 | 0.040 | 0.098 | 0.172 | 0.277 | 0.432 |
| 0.75 | 0.036 | 0.096 | 0.167 | 0.263 | 0.449 |
| 1.35 | 0.041 | 0.102 | 0.174 | 0.262 | 0.416 |
| 2.30 | 0.039 | 0.099 | 0.166 | 0.253 | 0.428 |
| 4.00 | 0.039 | 0.098 | 0.166 | 0.258 | 0.431 |
| 6.00 | 0.039 | 0.097 | 0.161 | 0.250 | 0.432 |
| 8.00 | 0.038 | 0.103 | 0.166 | 0.263 | 0.436 |
| 10.00 | 0.038 | 0.100 | 0.162 | 0.266 | 0.461 |
| 12.00 | 0.039 | 0.092 | 0.163 | 0.249 | 0.459 |
| 14.00 | 0.037 | 0.094 | 0.165 | 0.269 | 0.417 |
| 16.00 | 0.040 | 0.098 | 0.174 | 0.259 | 0.451 |

The mean squared displacement of K, in Å²:

| Time (ps) | 300 K | 725 K | 1150 K | 1575 K | 2000 K |
| --- | --- | --- | --- | --- | --- |
| 0.05 | 0.040 | 0.099 | 0.155 | 0.212 | 0.276 |
| 0.10 | 0.098 | 0.249 | 0.399 | 0.559 | 0.769 |
| 0.15 | 0.108 | 0.284 | 0.482 | 0.722 | 1.098 |
| 0.25 | 0.074 | 0.204 | 0.382 | 0.682 | 1.325 |
| 0.45 | 0.079 | 0.210 | 0.375 | 0.698 | 1.669 |
| 0.75 | 0.075 | 0.212 | 0.390 | 0.744 | 2.043 |
| 1.35 | 0.078 | 0.207 | 0.378 | 0.792 | 2.708 |
| 2.30 | 0.079 | 0.204 | 0.367 | 0.857 | 3.597 |
| 4.00 | 0.071 | 0.198 | 0.380 | 0.922 | 5.267 |
| 6.00 | 0.073 | 0.205 | 0.387 | 1.018 | 7.014 |
| 8.00 | 0.072 | 0.213 | 0.393 | 1.019 | 8.614 |
| 10.00 | 0.073 | 0.205 | 0.378 | 1.115 | 10.007 |
| 12.00 | 0.070 | 0.200 | 0.387 | 1.194 | 11.353 |
| 14.00 | 0.065 | 0.218 | 0.384 | 1.286 | 12.496 |
| 16.00 | 0.068 | 0.205 | 0.392 | 1.443 | 14.449 |

The mean squared displacement of Sb, in Å²:

| Time (ps) | 300 K | 725 K | 1150 K | 1575 K | 2000 K |
| --- | --- | --- | --- | --- | --- |
| 0.05 | 0.010 | 0.025 | 0.039 | 0.054 | 0.072 |
| 0.10 | 0.021 | 0.053 | 0.086 | 0.121 | 0.165 |
| 0.15 | 0.029 | 0.071 | 0.117 | 0.167 | 0.234 |
| 0.25 | 0.030 | 0.071 | 0.122 | 0.189 | 0.283 |
| 0.45 | 0.025 | 0.060 | 0.108 | 0.179 | 0.282 |
| 0.75 | 0.021 | 0.057 | 0.102 | 0.170 | 0.306 |
| 1.35 | 0.025 | 0.062 | 0.109 | 0.166 | 0.267 |
| 2.30 | 0.024 | 0.058 | 0.101 | 0.156 | 0.279 |
| 4.00 | 0.024 | 0.058 | 0.098 | 0.160 | 0.280 |
| 6.00 | 0.023 | 0.056 | 0.097 | 0.151 | 0.286 |
| 8.00 | 0.023 | 0.062 | 0.100 | 0.164 | 0.293 |
| 10.00 | 0.022 | 0.061 | 0.097 | 0.166 | 0.305 |
| 12.00 | 0.023 | 0.052 | 0.099 | 0.158 | 0.311 |
| 14.00 | 0.022 | 0.055 | 0.096 | 0.172 | 0.253 |
| 16.00 | 0.025 | 0.056 | 0.103 | 0.156 | 0.317 |

The mean squared displacement of Au, in Å²:

| Time (ps) | 300 K | 725 K | 1150 K | 1575 K | 2000 K |
| --- | --- | --- | --- | --- | --- |
| 0.05 | 0.008 | 0.021 | 0.033 | 0.048 | 0.060 |
| 0.10 | 0.027 | 0.069 | 0.108 | 0.161 | 0.205 |
| 0.15 | 0.046 | 0.119 | 0.188 | 0.289 | 0.380 |
| 0.25 | 0.064 | 0.171 | 0.284 | 0.479 | 0.692 |
| 0.45 | 0.036 | 0.100 | 0.192 | 0.450 | 0.996 |
| 0.75 | 0.038 | 0.109 | 0.193 | 0.392 | 1.174 |
| 1.35 | 0.039 | 0.107 | 0.201 | 0.445 | 1.770 |
| 2.30 | 0.038 | 0.115 | 0.197 | 0.500 | 2.606 |
| 4.00 | 0.034 | 0.106 | 0.194 | 0.590 | 4.022 |
| 6.00 | 0.038 | 0.107 | 0.189 | 0.653 | 5.312 |
| 8.00 | 0.038 | 0.118 | 0.203 | 0.712 | 6.451 |
| 10.00 | 0.039 | 0.121 | 0.189 | 0.741 | 7.520 |
| 12.00 | 0.039 | 0.107 | 0.203 | 0.843 | 8.959 |
| 14.00 | 0.038 | 0.103 | 0.213 | 0.879 | 10.151 |
| 16.00 | 0.031 | 0.111 | 0.213 | 0.937 | 11.522 |

The mean squared displacement of Tl, in Å²:

| Time (ps) | 300 K | 725 K | 1150 K | 1575 K | 2000 K |
| --- | --- | --- | --- | --- | --- |
| 0.05 | 0.009 | 0.022 | 0.035 | 0.051 | 0.064 |
| 0.10 | 0.033 | 0.080 | 0.126 | 0.187 | 0.230 |
| 0.15 | 0.065 | 0.157 | 0.249 | 0.373 | 0.458 |
| 0.25 | 0.123 | 0.302 | 0.488 | 0.750 | 0.936 |
| 0.45 | 0.130 | 0.346 | 0.602 | 1.034 | 1.469 |
| 0.75 | 0.065 | 0.194 | 0.403 | 0.821 | 1.545 |
| 1.35 | 0.103 | 0.254 | 0.442 | 0.845 | 1.847 |
| 2.30 | 0.100 | 0.254 | 0.418 | 0.897 | 2.407 |
| 4.00 | 0.078 | 0.227 | 0.398 | 0.977 | 3.168 |
| 6.00 | 0.075 | 0.224 | 0.442 | 0.935 | 4.204 |
| 8.00 | 0.083 | 0.261 | 0.451 | 0.938 | 4.821 |
| 10.00 | 0.074 | 0.245 | 0.462 | 0.888 | 5.807 |
| 12.00 | 0.088 | 0.239 | 0.494 | 0.923 | 6.397 |
| 14.00 | 0.086 | 0.275 | 0.406 | 0.901 | 7.239 |
| 16.00 | 0.074 | 0.282 | 0.443 | 0.948 | 7.650 |

U is the variance of an atom's position along one direction, for the atoms that kept to one site, with their mean position over each picosecond within 1 Å of it, and B = 8π²U is the thermal factor that diffraction would measure. Their errors are from the scatter among copies of one site, and from how far the run was off its temperature, and are doubled, since the copies don't move independently. The counts and the furthest move compare an atom's mean position in the last picosecond with that in the first, so they leave out vibration and fast turning. D is a sixth of the slope of the mean squared displacement, between a tenth and four tenths of the run. It is resolved if it's over three times its error, from resampling the atoms, and ten atoms went beyond 2 Å, or if it's over twice its error and five went beyond 6 Å. The element then diffuses if two went beyond 6 Å, and otherwise D is an upper limit. Short of that, it changes place if any atom went beyond 2 Å, and strays if over a quarter of its atoms didn't keep to one site. Otherwise it vibrates, off its site if half its atoms ended over 0.5 Å from any.

| T (K) | Element | Atoms | Kept one site | Median from a site (Å) | U (Å²) | B (Å²) | Over 2 Å | Over 6 Å | Furthest (Å) | D (cm²/s) | Verdict |
| --- | --- | --- | --- | --- | --- | --- | --- | --- | --- | --- | --- |
| 300 | O | 144 | 144 | 0.02 | 0.0065 ± 0.0001 | 0.51 ± 0.01 | 0 | 0 | 0.1 | not resolved | vibrates |
| 300 | K | 32 | 32 | 0.02 | 0.0127 ± 0.0003 | 1.00 ± 0.02 | 0 | 0 | 0.1 | not resolved | vibrates |
| 300 | Sb | 48 | 48 | 0.01 | 0.0039 ± 0.0001 | 0.31 ± 0.01 | 0 | 0 | 0.0 | not resolved | vibrates |
| 300 | Au | 8 | 8 | 0.01 | 0.0066 ± 0.0003 | 0.52 ± 0.03 | 0 | 0 | 0.0 | not resolved | vibrates |
| 300 | Tl | 8 | 8 | 0.03 | 0.0146 ± 0.0016 | 1.15 ± 0.13 | 0 | 0 | 0.1 | not resolved | vibrates |
| 725 | O | 144 | 144 | 0.04 | 0.0161 ± 0.0002 | 1.27 ± 0.01 | 0 | 0 | 0.1 | not resolved | vibrates |
| 725 | K | 32 | 32 | 0.05 | 0.0344 ± 0.0006 | 2.72 ± 0.05 | 0 | 0 | 0.3 | not resolved | vibrates |
| 725 | Sb | 48 | 48 | 0.02 | 0.0095 ± 0.0001 | 0.75 ± 0.01 | 0 | 0 | 0.1 | not resolved | vibrates |
| 725 | Au | 8 | 8 | 0.04 | 0.0180 ± 0.0011 | 1.42 ± 0.09 | 0 | 0 | 0.1 | not resolved | vibrates |
| 725 | Tl | 8 | 8 | 0.07 | 0.0386 ± 0.0037 | 3.05 ± 0.29 | 0 | 0 | 0.1 | not resolved | vibrates |
| 1150 | O | 144 | 144 | 0.05 | 0.0275 ± 0.0002 | 2.17 ± 0.01 | 0 | 0 | 0.2 | not resolved | vibrates |
| 1150 | K | 32 | 31 | 0.07 | 0.0611 ± 0.0025 | 4.82 ± 0.20 | 0 | 0 | 0.4 | not resolved | vibrates |
| 1150 | Sb | 48 | 48 | 0.03 | 0.0165 ± 0.0002 | 1.30 ± 0.02 | 0 | 0 | 0.1 | not resolved | vibrates |
| 1150 | Au | 8 | 7 | 0.05 | 0.0308 ± 0.0032 | 2.43 ± 0.25 | 0 | 0 | 0.1 | not resolved | vibrates |
| 1150 | Tl | 8 | 6 | 0.12 | 0.0633 ± 0.0026 | 4.99 ± 0.20 | 0 | 0 | 0.3 | not resolved | vibrates |
| 1575 | O | 144 | 144 | 0.11 | 0.0427 ± 0.0011 | 3.37 ± 0.08 | 0 | 0 | 0.3 | not resolved | vibrates |
| 1575 | K | 32 | 17 | 0.15 | 0.0992 ± 0.0036 | 7.83 ± 0.28 | 4 | 0 | 3.4 | not resolved | changes place |
| 1575 | Sb | 48 | 48 | 0.09 | 0.0265 ± 0.0007 | 2.09 ± 0.06 | 0 | 0 | 0.2 | not resolved | vibrates |
| 1575 | Au | 8 | 4 | 0.16 | 0.0603 ± 0.0141 | 4.76 ± 1.12 | 1 | 0 | 3.2 | not resolved | changes place |
| 1575 | Tl | 8 | 3 | 0.35 | none | none | 0 | 0 | 1.0 | not resolved | strays |
| 2000 | O | 144 | 144 | 0.16 | 0.0715 ± 0.0016 | 5.64 ± 0.13 | 0 | 0 | 0.5 | not resolved | vibrates |
| 2000 | K | 32 | 0 | 0.65 | none | none | 27 | 10 | 11.0 | 1.23e-5 ± 1.68e-6 | diffuses |
| 2000 | Sb | 48 | 48 | 0.14 | 0.0465 ± 0.0013 | 3.67 ± 0.10 | 0 | 0 | 0.3 | not resolved | vibrates |
| 2000 | Au | 8 | 0 | 3.13 | none | none | 8 | 3 | 12.4 | not resolved | changes place |
| 2000 | Tl | 8 | 0 | 2.91 | none | none | 6 | 1 | 8.0 | not resolved | changes place |

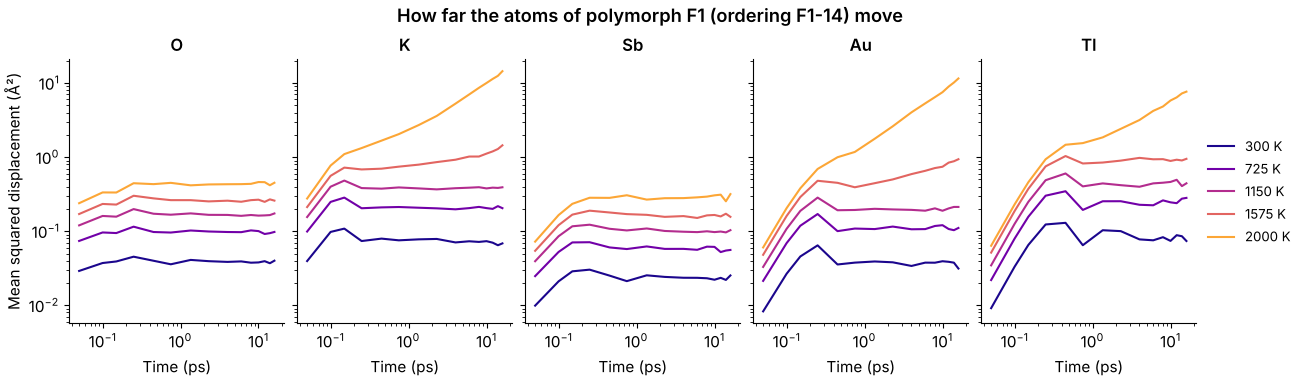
Each element's mean squared displacement against time in polymorph F1 (ordering F1-14), with no defects put in. A level line is bounded motion, such as vibration or a group's turning, and one that keeps rising is hopping, diffusion or the sliding of layers or chains.

#### Radial distributions

g(r) is the density of one element's atoms at a distance r from another's, over their mean density. It was gathered in the mean cell in steps of 0.05 Å, and is printed in steps of 0.1 Å from the first that isn't empty.

At 300 K:

| r (Å) | O–O | O–K | O–Sb | O–Au | O–Tl | K–K | K–Sb | K–Au | K–Tl | Sb–Sb | Sb–Au | Sb–Tl | Au–Au | Au–Tl | Tl–Tl |
| --- | --- | --- | --- | --- | --- | --- | --- | --- | --- | --- | --- | --- | --- | --- | --- |
| 1.85 | 0 | 0 | 0.43 | 0 | 0 | 0 | 0 | 0 | 0 | 0 | 0 | 0 | 0 | 0 | 0 |
| 1.95 | 0 | 0 | 16.86 | 2.80 | 0 | 0 | 0 | 0 | 0 | 0 | 0 | 0 | 0 | 0 | 0 |
| 2.05 | 0 | 0 | 12.72 | 6.73 | 0 | 0 | 0 | 0 | 0 | 0 | 0 | 0 | 0 | 0 | 0 |
| 2.15 | 0 | 0 | 0.82 | 0.46 | 0 | 0 | 0 | 0 | 0 | 0 | 0 | 0 | 0 | 0 | 0 |
| 2.25 | 0 | 0 | 0.03 | 0 | 0.01 | 0 | 0 | 0 | 0 | 0 | 0 | 0 | 0 | 0 | 0 |
| 2.35 | 0.04 | 0.13 | 0 | 0 | 0.30 | 0 | 0 | 0 | 0 | 0 | 0 | 0 | 0 | 0 | 0 |
| 2.45 | 1.10 | 1.41 | 0 | 0 | 1.48 | 0 | 0 | 0 | 0 | 0 | 0 | 0 | 0 | 0 | 0 |
| 2.55 | 1.92 | 3.54 | 0 | 0 | 2.53 | 0 | 0 | 0 | 0 | 0 | 0 | 0 | 0 | 0 | 0 |
| 2.65 | 0.54 | 3.15 | 0 | 0 | 2.83 | 0 | 0 | 0 | 0 | 0 | 0 | 0 | 0 | 0.26 | 0 |
| 2.75 | 2.28 | 2.59 | 0 | 0 | 1.99 | 0 | 0 | 0 | 0 | 0 | 0 | 0 | 0 | 0.24 | 0 |
| 2.85 | 4.38 | 2.41 | 0 | 0 | 1.62 | 0.03 | 0 | 0 | 0 | 0 | 0 | 0 | 1.80 | 3.41 | 0 |
| 2.95 | 3.40 | 1.80 | 0 | 0 | 1.49 | 0.53 | 0 | 0 | 0.03 | 0.46 | 0 | 0 | 4.87 | 7.94 | 0 |
| 3.05 | 2.23 | 0.94 | 0 | 0.01 | 1.07 | 2.12 | 0 | 0.17 | 0 | 10.62 | 0 | 0 | 13.88 | 6.28 | 0 |
| 3.15 | 1.30 | 0.47 | 0 | 0.01 | 0.75 | 5.20 | 0 | 0.51 | 0.23 | 7.27 | 0 | 0 | 9.50 | 2.70 | 0 |
| 3.25 | 0.39 | 0.40 | 0 | 0.21 | 0.54 | 6.03 | 0.01 | 1.29 | 1.48 | 0.90 | 0 | 0 | 6.70 | 3.39 | 0.17 |
| 3.35 | 0.16 | 0.62 | 0 | 0.81 | 0.62 | 4.08 | 0.28 | 1.91 | 2.61 | 0 | 0.07 | 0.01 | 1.65 | 5.32 | 1.32 |
| 3.45 | 0.37 | 0.94 | 0 | 1.90 | 0.67 | 1.52 | 1.20 | 1.75 | 2.96 | 0 | 1.45 | 0.15 | 0 | 5.43 | 3.55 |
| 3.55 | 0.71 | 0.98 | 0 | 3.04 | 1.13 | 0.42 | 1.88 | 1.50 | 2.20 | 0 | 5.56 | 1.02 | 0 | 6.80 | 4.23 |
| 3.65 | 0.88 | 0.80 | 0.11 | 3.40 | 1.26 | 0.27 | 1.75 | 1.05 | 1.20 | 0 | 7.55 | 2.94 | 0 | 5.69 | 8.18 |
| 3.75 | 0.81 | 0.48 | 0.91 | 2.76 | 0.73 | 0.27 | 1.33 | 1.00 | 0.54 | 0 | 3.50 | 3.00 | 0 | 3.68 | 5.12 |
| 3.85 | 1.10 | 0.29 | 2.81 | 1.69 | 0.29 | 0.38 | 2.77 | 1.07 | 0.19 | 0 | 0.52 | 1.97 | 0 | 2.49 | 3.37 |
| 3.95 | 1.76 | 0.35 | 2.93 | 1.29 | 0.26 | 0.28 | 5.38 | 0.59 | 0.06 | 0 | 0.03 | 2.02 | 0 | 3.25 | 0.94 |
| 4.05 | 0.75 | 0.54 | 1.13 | 1.18 | 0.34 | 0.20 | 6.12 | 0.18 | 0.03 | 0 | 0 | 3.72 | 0 | 2.64 | 0.34 |
| 4.15 | 0.23 | 0.87 | 0.15 | 0.83 | 0.83 | 0.05 | 3.69 | 0.05 | 0.01 | 0 | 0 | 4.15 | 0 | 1.61 | 0.33 |
| 4.25 | 0.18 | 1.15 | 0.01 | 0.47 | 1.21 | 0.01 | 1.37 | 0.01 | 0.03 | 0 | 0 | 2.87 | 0 | 0.77 | 0 |
| 4.35 | 0.14 | 1.27 | 0.02 | 0.69 | 1.37 | 0.01 | 0.76 | 0.13 | 0.02 | 0 | 0 | 1.54 | 0 | 0.25 | 0 |
| 4.45 | 0.16 | 1.19 | 0.38 | 1.14 | 1.18 | 0 | 1.06 | 0.31 | 0.06 | 0 | 0.08 | 1.66 | 0 | 0.09 | 0 |
| 4.55 | 0.24 | 0.91 | 1.80 | 0.63 | 1.14 | 0 | 1.92 | 0.63 | 0.22 | 0 | 0.36 | 1.35 | 0 | 0 | 0 |
| 4.65 | 0.37 | 0.77 | 2.45 | 0.87 | 1.18 | 0 | 2.43 | 0.84 | 0.28 | 0 | 1.47 | 1.35 | 0 | 0 | 0 |
| 4.75 | 0.59 | 1.52 | 0.98 | 1.37 | 1.27 | 0.01 | 1.72 | 0.73 | 0.52 | 0 | 2.72 | 1.16 | 0 | 0 | 0 |
| 4.85 | 0.75 | 2.89 | 0.23 | 0.90 | 1.83 | 0.02 | 0.90 | 0.78 | 0.54 | 0 | 3.14 | 1.15 | 0 | 0 | 0 |
| 4.95 | 1.02 | 3.19 | 0.49 | 0.21 | 2.30 | 0.16 | 0.34 | 0.42 | 0.75 | 0 | 1.97 | 1.10 | 0 | 0 | 0 |
| 5.05 | 1.41 | 2.26 | 1.30 | 0.03 | 2.12 | 0.55 | 0.19 | 0.20 | 0.88 | 0.01 | 0.73 | 0.96 | 0 | 0 | 0 |
| 5.15 | 1.90 | 1.17 | 1.85 | 0.02 | 1.54 | 1.65 | 0.16 | 0.06 | 0.84 | 0.26 | 0.12 | 0.58 | 0 | 0.10 | 0 |
| 5.25 | 2.63 | 0.71 | 1.53 | 0.18 | 0.93 | 3.20 | 0.11 | 0.02 | 0.75 | 2.70 | 0.01 | 0.33 | 0 | 0.33 | 0 |
| 5.35 | 2.92 | 0.55 | 1.09 | 0.81 | 0.69 | 3.85 | 0.15 | 0 | 0.50 | 6.02 | 0.11 | 0.44 | 0 | 0.51 | 0 |
| 5.45 | 2.00 | 0.61 | 0.87 | 1.48 | 0.69 | 3.11 | 0.18 | 0 | 0.50 | 3.39 | 0.93 | 0.68 | 0 | 0.74 | 0 |
| 5.55 | 0.90 | 0.68 | 0.67 | 1.78 | 0.87 | 1.84 | 0.23 | 0 | 0.46 | 0.47 | 2.27 | 0.67 | 0 | 1.59 | 0 |
| 5.65 | 0.45 | 0.67 | 0.48 | 1.60 | 0.80 | 0.72 | 0.30 | 0.01 | 0.41 | 0.01 | 3.80 | 0.38 | 0 | 1.27 | 0.29 |
| 5.75 | 0.27 | 0.77 | 0.41 | 1.57 | 0.80 | 0.44 | 0.26 | 0.13 | 0.41 | 0.02 | 3.96 | 0.42 | 0 | 0.78 | 0.45 |
| 5.85 | 0.14 | 1.15 | 0.39 | 1.71 | 1.00 | 0.45 | 0.21 | 0.58 | 0.40 | 0.13 | 2.31 | 0.59 | 0.21 | 0.38 | 1.03 |
| 5.95 | 0.11 | 1.34 | 0.45 | 1.55 | 1.21 | 0.57 | 0.21 | 1.48 | 0.59 | 0.37 | 1.17 | 0.74 | 0.83 | 0.16 | 1.77 |

At 725 K:

| r (Å) | O–O | O–K | O–Sb | O–Au | O–Tl | K–K | K–Sb | K–Au | K–Tl | Sb–Sb | Sb–Au | Sb–Tl | Au–Au | Au–Tl | Tl–Tl |
| --- | --- | --- | --- | --- | --- | --- | --- | --- | --- | --- | --- | --- | --- | --- | --- |
| 1.85 | 0 | 0 | 1.90 | 0.13 | 0 | 0 | 0 | 0 | 0 | 0 | 0 | 0 | 0 | 0 | 0 |
| 1.95 | 0 | 0 | 14.52 | 2.65 | 0 | 0 | 0 | 0 | 0 | 0 | 0 | 0 | 0 | 0 | 0 |
| 2.05 | 0 | 0 | 11.79 | 5.41 | 0 | 0 | 0 | 0 | 0 | 0 | 0 | 0 | 0 | 0 | 0 |
| 2.15 | 0 | 0.01 | 2.58 | 1.59 | 0.02 | 0 | 0 | 0 | 0 | 0 | 0 | 0 | 0 | 0 | 0 |
| 2.25 | 0.01 | 0.10 | 0.29 | 0.20 | 0.13 | 0 | 0 | 0 | 0 | 0 | 0 | 0 | 0 | 0 | 0 |
| 2.35 | 0.17 | 0.57 | 0.03 | 0 | 0.74 | 0 | 0 | 0 | 0 | 0 | 0 | 0 | 0 | 0 | 0 |
| 2.45 | 1.07 | 1.76 | 0 | 0 | 1.52 | 0 | 0 | 0 | 0 | 0 | 0 | 0 | 0 | 0 | 0 |
| 2.55 | 1.68 | 2.53 | 0 | 0 | 2.06 | 0 | 0 | 0 | 0 | 0 | 0 | 0 | 0 | 0.14 | 0 |
| 2.65 | 1.40 | 2.76 | 0 | 0 | 2.22 | 0.02 | 0 | 0 | 0 | 0 | 0 | 0 | 0 | 0.40 | 0 |
| 2.75 | 2.34 | 2.45 | 0 | 0 | 2.05 | 0.11 | 0 | 0 | 0 | 0 | 0 | 0 | 1.23 | 1.61 | 0 |
| 2.85 | 3.34 | 2.11 | 0 | 0.01 | 1.55 | 0.49 | 0 | 0.03 | 0.06 | 0.04 | 0 | 0 | 4.36 | 3.12 | 0 |
| 2.95 | 3.17 | 1.71 | 0 | 0.02 | 1.29 | 1.34 | 0 | 0.16 | 0.03 | 1.41 | 0 | 0 | 5.57 | 4.31 | 0 |
| 3.05 | 2.25 | 1.27 | 0 | 0.08 | 1.22 | 2.71 | 0 | 0.48 | 0.33 | 8.07 | 0 | 0 | 8.27 | 5.96 | 0.40 |
| 3.15 | 1.39 | 1.00 | 0 | 0.17 | 0.94 | 3.66 | 0.04 | 0.66 | 0.90 | 7.45 | 0 | 0 | 7.18 | 5.48 | 0.57 |
| 3.25 | 0.74 | 0.75 | 0 | 0.50 | 0.75 | 3.84 | 0.10 | 1.29 | 1.30 | 2.16 | 0.06 | 0.03 | 6.40 | 4.96 | 1.05 |
| 3.35 | 0.43 | 0.73 | 0 | 0.98 | 0.78 | 3.04 | 0.46 | 1.54 | 2.08 | 0.24 | 0.43 | 0.15 | 2.67 | 4.85 | 2.83 |
| 3.45 | 0.43 | 0.77 | 0.01 | 1.71 | 0.77 | 2.38 | 0.94 | 1.44 | 2.20 | 0.01 | 2.18 | 0.57 | 1.73 | 4.48 | 2.97 |
| 3.55 | 0.56 | 0.70 | 0.07 | 2.32 | 0.99 | 1.59 | 1.41 | 1.30 | 1.80 | 0 | 4.23 | 1.19 | 0.89 | 5.80 | 3.55 |
| 3.65 | 0.65 | 0.67 | 0.40 | 2.85 | 0.81 | 0.91 | 1.88 | 1.28 | 1.16 | 0 | 5.61 | 2.29 | 0.14 | 4.92 | 4.23 |
| 3.75 | 0.77 | 0.60 | 1.14 | 2.48 | 0.72 | 0.36 | 2.40 | 0.90 | 0.85 | 0 | 4.09 | 2.08 | 0.13 | 3.66 | 3.05 |
| 3.85 | 1.16 | 0.52 | 1.92 | 2.22 | 0.66 | 0.17 | 3.33 | 0.77 | 0.57 | 0 | 1.78 | 2.43 | 0 | 4.69 | 3.67 |
| 3.95 | 1.48 | 0.48 | 2.18 | 1.44 | 0.53 | 0.28 | 4.05 | 0.57 | 0.29 | 0 | 0.33 | 2.90 | 0 | 2.82 | 2.87 |
| 4.05 | 0.98 | 0.61 | 1.54 | 1.09 | 0.58 | 0.24 | 4.33 | 0.52 | 0.11 | 0 | 0.07 | 2.97 | 0 | 1.66 | 0.91 |
| 4.15 | 0.43 | 0.80 | 0.67 | 0.82 | 0.81 | 0.13 | 3.50 | 0.27 | 0.08 | 0 | 0 | 3.13 | 0 | 1.74 | 0.87 |
| 4.25 | 0.22 | 0.93 | 0.17 | 0.69 | 1.02 | 0.08 | 2.39 | 0.28 | 0.05 | 0 | 0.03 | 2.77 | 0 | 0.94 | 0.51 |
| 4.35 | 0.19 | 1.01 | 0.17 | 0.85 | 1.08 | 0.04 | 1.61 | 0.33 | 0.15 | 0 | 0.09 | 2.25 | 0 | 0.34 | 0.10 |
| 4.45 | 0.20 | 1.12 | 0.63 | 0.99 | 1.16 | 0.02 | 1.38 | 0.33 | 0.17 | 0 | 0.17 | 1.85 | 0 | 0.33 | 0.10 |
| 4.55 | 0.26 | 1.12 | 1.53 | 0.97 | 1.11 | 0 | 1.54 | 0.46 | 0.17 | 0 | 0.62 | 1.60 | 0 | 0.18 | 0 |
| 4.65 | 0.36 | 1.35 | 1.81 | 0.91 | 1.33 | 0.10 | 1.73 | 0.65 | 0.34 | 0 | 1.39 | 1.26 | 0 | 0.22 | 0 |
| 4.75 | 0.51 | 1.78 | 1.28 | 0.83 | 1.54 | 0.16 | 1.56 | 0.55 | 0.38 | 0 | 1.98 | 1.32 | 0 | 0.08 | 0 |
| 4.85 | 0.73 | 2.20 | 0.66 | 0.80 | 1.81 | 0.37 | 1.19 | 0.60 | 0.53 | 0 | 2.20 | 0.99 | 0 | 0 | 0 |
| 4.95 | 1.02 | 2.33 | 0.68 | 0.55 | 1.72 | 0.71 | 0.74 | 0.31 | 0.60 | 0.01 | 2.00 | 1.10 | 0 | 0.08 | 0 |
| 5.05 | 1.40 | 2.05 | 0.99 | 0.23 | 1.71 | 1.06 | 0.48 | 0.30 | 0.67 | 0.13 | 1.34 | 0.90 | 0 | 0.04 | 0 |
| 5.15 | 1.86 | 1.53 | 1.29 | 0.20 | 1.54 | 1.72 | 0.23 | 0.19 | 0.67 | 0.74 | 0.47 | 0.72 | 0 | 0.28 | 0 |
| 5.25 | 2.30 | 1.05 | 1.32 | 0.39 | 1.18 | 2.11 | 0.21 | 0.10 | 0.71 | 2.47 | 0.37 | 0.53 | 0 | 0.24 | 0.14 |
| 5.35 | 2.44 | 0.81 | 1.20 | 0.81 | 1.00 | 2.24 | 0.19 | 0.07 | 0.61 | 4.27 | 0.58 | 0.53 | 0 | 0.56 | 0 |
| 5.45 | 2.02 | 0.69 | 1.01 | 1.26 | 0.91 | 2.30 | 0.20 | 0.03 | 0.58 | 3.44 | 0.92 | 0.59 | 0 | 0.88 | 0.12 |
| 5.55 | 1.32 | 0.68 | 0.81 | 1.50 | 0.77 | 2.01 | 0.19 | 0.08 | 0.49 | 1.54 | 2.26 | 0.58 | 0.06 | 0.97 | 0.30 |
| 5.65 | 0.74 | 0.76 | 0.60 | 1.57 | 0.86 | 1.65 | 0.21 | 0.20 | 0.54 | 0.35 | 2.92 | 0.50 | 0 | 1.02 | 0.41 |
| 5.75 | 0.39 | 0.86 | 0.52 | 1.53 | 0.93 | 1.09 | 0.20 | 0.38 | 0.46 | 0.08 | 3.06 | 0.62 | 0.23 | 0.76 | 0.51 |
| 5.85 | 0.23 | 0.99 | 0.46 | 1.48 | 1.00 | 0.82 | 0.24 | 0.72 | 0.47 | 0.12 | 2.32 | 0.57 | 0.77 | 0.68 | 1.15 |
| 5.95 | 0.18 | 1.05 | 0.55 | 1.65 | 1.01 | 0.74 | 0.29 | 1.04 | 0.62 | 0.41 | 1.58 | 0.68 | 0.90 | 0.74 | 1.48 |

At 1150 K:

| r (Å) | O–O | O–K | O–Sb | O–Au | O–Tl | K–K | K–Sb | K–Au | K–Tl | Sb–Sb | Sb–Au | Sb–Tl | Au–Au | Au–Tl | Tl–Tl |
| --- | --- | --- | --- | --- | --- | --- | --- | --- | --- | --- | --- | --- | --- | --- | --- |
| 1.75 | 0 | 0 | 0.06 | 0 | 0 | 0 | 0 | 0 | 0 | 0 | 0 | 0 | 0 | 0 | 0 |
| 1.85 | 0 | 0 | 3.10 | 0.26 | 0 | 0 | 0 | 0 | 0 | 0 | 0 | 0 | 0 | 0 | 0 |
| 1.95 | 0 | 0 | 12.19 | 3.06 | 0 | 0 | 0 | 0 | 0 | 0 | 0 | 0 | 0 | 0 | 0 |
| 2.05 | 0 | 0 | 10.99 | 4.10 | 0 | 0 | 0 | 0 | 0 | 0 | 0 | 0 | 0 | 0 | 0 |
| 2.15 | 0 | 0.02 | 3.90 | 2.17 | 0.10 | 0 | 0 | 0 | 0 | 0 | 0 | 0 | 0 | 0 | 0 |
| 2.25 | 0.03 | 0.25 | 0.90 | 0.37 | 0.34 | 0 | 0 | 0 | 0 | 0 | 0 | 0 | 0 | 0 | 0 |
| 2.35 | 0.29 | 0.77 | 0.16 | 0.11 | 0.74 | 0 | 0 | 0 | 0 | 0 | 0 | 0 | 0 | 0 | 0 |
| 2.45 | 1.07 | 1.67 | 0.04 | 0.01 | 1.40 | 0 | 0 | 0 | 0 | 0 | 0 | 0 | 0 | 0 | 0 |
| 2.55 | 1.56 | 2.31 | 0.01 | 0.01 | 1.88 | 0.02 | 0 | 0 | 0 | 0 | 0 | 0 | 0 | 0 | 0 |
| 2.65 | 1.77 | 2.44 | 0 | 0.01 | 1.97 | 0.13 | 0 | 0 | 0 | 0 | 0 | 0 | 0.28 | 1.35 | 0 |
| 2.75 | 2.29 | 2.21 | 0 | 0 | 1.92 | 0.31 | 0 | 0.03 | 0.03 | 0 | 0 | 0 | 1.74 | 3.01 | 0 |
| 2.85 | 2.88 | 2.01 | 0 | 0.03 | 1.60 | 0.72 | 0 | 0.09 | 0.12 | 0.08 | 0 | 0 | 6.82 | 3.87 | 0 |
| 2.95 | 2.83 | 1.65 | 0 | 0.06 | 1.34 | 1.58 | 0 | 0.47 | 0.16 | 1.77 | 0 | 0 | 5.25 | 4.38 | 0 |
| 3.05 | 2.20 | 1.38 | 0 | 0.18 | 0.99 | 2.66 | 0.01 | 0.92 | 0.77 | 6.57 | 0.02 | 0 | 3.90 | 4.39 | 0 |
| 3.15 | 1.49 | 1.12 | 0 | 0.42 | 1.02 | 2.87 | 0.05 | 0.87 | 1.15 | 6.94 | 0.03 | 0 | 5.77 | 5.36 | 0 |
| 3.25 | 1.00 | 1.00 | 0 | 0.63 | 1.02 | 2.78 | 0.20 | 1.35 | 1.01 | 3.37 | 0.19 | 0.06 | 5.96 | 5.25 | 0.72 |
| 3.35 | 0.66 | 0.89 | 0 | 1.04 | 0.89 | 2.79 | 0.54 | 1.06 | 1.12 | 0.72 | 0.86 | 0.20 | 4.09 | 4.68 | 2.18 |
| 3.45 | 0.50 | 0.72 | 0.04 | 1.66 | 0.83 | 2.37 | 0.86 | 1.16 | 2.12 | 0.07 | 1.98 | 0.50 | 2.24 | 4.46 | 1.93 |
| 3.55 | 0.51 | 0.68 | 0.17 | 2.07 | 0.81 | 1.62 | 1.36 | 1.19 | 1.44 | 0.01 | 3.90 | 1.02 | 0.75 | 5.15 | 3.46 |
| 3.65 | 0.54 | 0.68 | 0.49 | 2.33 | 0.80 | 1.38 | 1.99 | 0.91 | 1.15 | 0 | 4.61 | 1.65 | 1.28 | 4.29 | 3.29 |
| 3.75 | 0.78 | 0.61 | 1.03 | 2.24 | 0.73 | 0.69 | 2.65 | 0.75 | 1.07 | 0 | 3.69 | 2.05 | 0.40 | 3.86 | 3.94 |
| 3.85 | 1.08 | 0.59 | 1.51 | 1.87 | 0.74 | 0.35 | 3.22 | 0.82 | 0.59 | 0 | 2.37 | 2.85 | 0 | 3.54 | 3.10 |
| 3.95 | 1.28 | 0.60 | 1.81 | 1.58 | 0.72 | 0.33 | 3.51 | 0.55 | 0.46 | 0 | 0.94 | 2.95 | 0 | 3.30 | 3.30 |
| 4.05 | 1.03 | 0.69 | 1.52 | 1.22 | 0.73 | 0.30 | 3.60 | 0.45 | 0.29 | 0 | 0.29 | 2.95 | 0.23 | 1.97 | 1.75 |
| 4.15 | 0.61 | 0.79 | 0.94 | 0.95 | 0.83 | 0.15 | 3.32 | 0.48 | 0.29 | 0 | 0.07 | 2.94 | 0 | 1.89 | 1.44 |
| 4.25 | 0.35 | 0.87 | 0.51 | 0.82 | 0.92 | 0.09 | 2.57 | 0.54 | 0.16 | 0 | 0.09 | 2.59 | 0 | 1.26 | 0.32 |
| 4.35 | 0.26 | 0.90 | 0.39 | 0.92 | 1.03 | 0.11 | 2.11 | 0.21 | 0.21 | 0 | 0.13 | 2.44 | 0 | 0.40 | 0.20 |
| 4.45 | 0.24 | 1.05 | 0.71 | 1.10 | 1.13 | 0.14 | 1.69 | 0.53 | 0.22 | 0 | 0.34 | 2.23 | 0 | 0.58 | 0.48 |
| 4.55 | 0.28 | 1.25 | 1.30 | 1.01 | 1.13 | 0.16 | 1.63 | 0.39 | 0.37 | 0 | 0.63 | 1.76 | 0 | 0.37 | 0.19 |
| 4.65 | 0.39 | 1.44 | 1.51 | 0.90 | 1.33 | 0.21 | 1.42 | 0.32 | 0.20 | 0 | 1.14 | 1.43 | 0 | 0.22 | 0 |
| 4.75 | 0.52 | 1.70 | 1.32 | 0.83 | 1.50 | 0.41 | 1.25 | 0.60 | 0.37 | 0 | 1.53 | 1.19 | 0 | 0.25 | 0.09 |
| 4.85 | 0.73 | 1.95 | 0.95 | 0.67 | 1.53 | 0.54 | 1.19 | 0.58 | 0.41 | 0 | 1.88 | 1.15 | 0 | 0.12 | 0.16 |
| 4.95 | 0.98 | 2.04 | 0.80 | 0.58 | 1.76 | 0.92 | 0.98 | 0.34 | 0.43 | 0.04 | 1.69 | 0.75 | 0 | 0.15 | 0.31 |
| 5.05 | 1.30 | 1.84 | 0.88 | 0.48 | 1.59 | 1.04 | 0.64 | 0.36 | 0.47 | 0.24 | 1.45 | 0.73 | 0 | 0.15 | 0.15 |
| 5.15 | 1.71 | 1.52 | 1.05 | 0.40 | 1.46 | 1.48 | 0.47 | 0.27 | 0.59 | 0.87 | 1.05 | 0.86 | 0 | 0.25 | 0.07 |
| 5.25 | 1.98 | 1.26 | 1.14 | 0.48 | 1.15 | 1.63 | 0.34 | 0.21 | 0.74 | 2.09 | 0.78 | 0.65 | 0 | 0.48 | 0.14 |
| 5.35 | 2.12 | 0.99 | 1.13 | 0.80 | 1.12 | 1.93 | 0.24 | 0.13 | 0.60 | 3.11 | 0.88 | 0.63 | 0 | 0.67 | 0.13 |
| 5.45 | 1.93 | 0.79 | 1.03 | 1.04 | 0.96 | 1.92 | 0.22 | 0.19 | 0.69 | 3.39 | 1.26 | 0.56 | 0 | 0.54 | 0.26 |
| 5.55 | 1.52 | 0.79 | 0.90 | 1.31 | 0.92 | 1.75 | 0.18 | 0.17 | 0.51 | 2.11 | 1.83 | 0.57 | 0.12 | 0.52 | 0.49 |
| 5.65 | 1.04 | 0.82 | 0.74 | 1.49 | 0.89 | 1.68 | 0.21 | 0.31 | 0.56 | 0.93 | 2.18 | 0.54 | 0.18 | 0.69 | 0.84 |
| 5.75 | 0.66 | 0.85 | 0.61 | 1.53 | 0.88 | 1.26 | 0.20 | 0.42 | 0.57 | 0.30 | 2.32 | 0.63 | 0.35 | 0.81 | 0.92 |
| 5.85 | 0.40 | 0.93 | 0.56 | 1.53 | 0.96 | 1.16 | 0.25 | 0.76 | 0.68 | 0.19 | 2.17 | 0.58 | 0.84 | 0.75 | 1.22 |
| 5.95 | 0.30 | 0.96 | 0.64 | 1.45 | 1.04 | 1.00 | 0.34 | 0.89 | 0.68 | 0.43 | 1.88 | 0.67 | 1.24 | 0.81 | 0.97 |

At 1575 K:

| r (Å) | O–O | O–K | O–Sb | O–Au | O–Tl | K–K | K–Sb | K–Au | K–Tl | Sb–Sb | Sb–Au | Sb–Tl | Au–Au | Au–Tl | Tl–Tl |
| --- | --- | --- | --- | --- | --- | --- | --- | --- | --- | --- | --- | --- | --- | --- | --- |
| 1.75 | 0 | 0 | 0.21 | 0.03 | 0 | 0 | 0 | 0 | 0 | 0 | 0 | 0 | 0 | 0 | 0 |
| 1.85 | 0 | 0 | 4.05 | 0.35 | 0 | 0 | 0 | 0 | 0 | 0 | 0 | 0 | 0 | 0 | 0 |
| 1.95 | 0 | 0 | 10.89 | 2.28 | 0 | 0 | 0 | 0 | 0 | 0 | 0 | 0 | 0 | 0 | 0 |
| 2.05 | 0 | 0.01 | 9.98 | 4.02 | 0 | 0 | 0 | 0 | 0 | 0 | 0 | 0 | 0 | 0 | 0 |
| 2.15 | 0 | 0.10 | 4.54 | 2.15 | 0.12 | 0 | 0 | 0 | 0 | 0 | 0 | 0 | 0 | 0 | 0 |
| 2.25 | 0.07 | 0.37 | 1.37 | 0.83 | 0.49 | 0 | 0 | 0 | 0 | 0 | 0 | 0 | 0 | 0 | 0 |
| 2.35 | 0.38 | 1.00 | 0.42 | 0.30 | 0.99 | 0 | 0 | 0 | 0 | 0 | 0 | 0 | 0 | 0 | 0 |
| 2.45 | 1.03 | 1.55 | 0.14 | 0.07 | 1.55 | 0.02 | 0 | 0 | 0 | 0 | 0 | 0 | 0 | 0 | 0 |
| 2.55 | 1.65 | 2.06 | 0.03 | 0.06 | 1.48 | 0.04 | 0 | 0 | 0 | 0 | 0 | 0 | 1.78 | 0.44 | 0 |
| 2.65 | 1.88 | 2.21 | 0.01 | 0.07 | 1.74 | 0.16 | 0 | 0.07 | 0 | 0 | 0 | 0 | 1.92 | 1.37 | 0 |
| 2.75 | 2.28 | 2.04 | 0.01 | 0.09 | 1.65 | 0.59 | 0 | 0.32 | 0.03 | 0.01 | 0 | 0 | 4.12 | 3.60 | 0.26 |
| 2.85 | 2.63 | 1.81 | 0 | 0.08 | 1.53 | 1.06 | 0.01 | 0.27 | 0.24 | 0.23 | 0.02 | 0 | 4.29 | 2.75 | 0.24 |
| 2.95 | 2.53 | 1.53 | 0 | 0.22 | 1.37 | 1.57 | 0 | 0.51 | 0.36 | 1.81 | 0 | 0 | 6.65 | 4.57 | 0.89 |
| 3.05 | 2.18 | 1.44 | 0 | 0.26 | 1.29 | 2.01 | 0.03 | 0.49 | 0.50 | 5.73 | 0.07 | 0 | 4.39 | 4.08 | 1.66 |
| 3.15 | 1.62 | 1.20 | 0 | 0.54 | 1.10 | 2.59 | 0.14 | 0.93 | 0.80 | 6.49 | 0.10 | 0.10 | 4.69 | 4.98 | 1.56 |
| 3.25 | 1.13 | 1.06 | 0.01 | 0.76 | 1.10 | 2.48 | 0.26 | 0.76 | 1.20 | 3.81 | 0.43 | 0.23 | 4.06 | 3.59 | 1.48 |
| 3.35 | 0.76 | 0.91 | 0.03 | 1.09 | 0.96 | 2.34 | 0.46 | 0.84 | 1.47 | 1.31 | 1.11 | 0.38 | 3.11 | 4.85 | 2.42 |
| 3.45 | 0.58 | 0.84 | 0.09 | 1.48 | 0.83 | 2.13 | 1.00 | 0.94 | 1.20 | 0.25 | 2.29 | 0.90 | 1.95 | 3.83 | 3.74 |
| 3.55 | 0.49 | 0.76 | 0.22 | 1.84 | 0.82 | 1.89 | 1.50 | 0.98 | 1.19 | 0.04 | 3.03 | 0.98 | 1.70 | 3.70 | 3.24 |
| 3.65 | 0.57 | 0.70 | 0.54 | 1.74 | 0.80 | 1.51 | 2.00 | 1.06 | 1.09 | 0 | 3.63 | 1.76 | 0.58 | 4.51 | 3.92 |
| 3.75 | 0.76 | 0.65 | 0.95 | 1.95 | 0.77 | 1.18 | 2.64 | 0.67 | 1.02 | 0 | 3.00 | 2.25 | 0.69 | 4.76 | 1.52 |
| 3.85 | 1.02 | 0.65 | 1.35 | 1.82 | 0.79 | 0.77 | 2.94 | 0.67 | 0.92 | 0 | 2.65 | 2.27 | 0.27 | 3.47 | 1.83 |
| 3.95 | 1.12 | 0.68 | 1.52 | 1.61 | 0.74 | 0.45 | 3.17 | 0.93 | 0.67 | 0 | 1.56 | 2.70 | 0 | 2.93 | 1.36 |
| 4.05 | 1.01 | 0.69 | 1.46 | 1.33 | 0.77 | 0.29 | 3.04 | 0.72 | 0.56 | 0 | 0.73 | 2.70 | 0.12 | 2.84 | 1.78 |
| 4.15 | 0.68 | 0.74 | 1.04 | 1.07 | 0.77 | 0.38 | 2.93 | 0.59 | 0.44 | 0 | 0.44 | 2.75 | 0 | 2.15 | 0.56 |
| 4.25 | 0.48 | 0.84 | 0.68 | 1.02 | 0.85 | 0.24 | 2.49 | 0.46 | 0.46 | 0 | 0.35 | 2.43 | 0 | 1.55 | 0.97 |
| 4.35 | 0.35 | 0.92 | 0.62 | 1.01 | 0.97 | 0.20 | 2.22 | 0.63 | 0.31 | 0 | 0.33 | 2.26 | 0.10 | 1.08 | 0.31 |
| 4.45 | 0.30 | 1.07 | 0.81 | 1.10 | 0.98 | 0.31 | 1.82 | 0.58 | 0.36 | 0 | 0.42 | 2.00 | 0 | 1.03 | 0.29 |
| 4.55 | 0.32 | 1.24 | 1.19 | 1.01 | 1.15 | 0.30 | 1.72 | 0.53 | 0.28 | 0 | 0.73 | 1.78 | 0 | 0.66 | 0.37 |
| 4.65 | 0.38 | 1.44 | 1.39 | 0.98 | 1.38 | 0.36 | 1.52 | 0.39 | 0.30 | 0 | 1.22 | 1.46 | 0.09 | 0.85 | 0.18 |
| 4.75 | 0.54 | 1.66 | 1.24 | 0.81 | 1.44 | 0.57 | 1.18 | 0.38 | 0.28 | 0 | 1.30 | 1.61 | 0 | 0.52 | 0.26 |
| 4.85 | 0.71 | 1.72 | 1.06 | 0.66 | 1.61 | 0.68 | 1.21 | 0.42 | 0.32 | 0.02 | 1.44 | 1.25 | 0.08 | 0.45 | 0.49 |
| 4.95 | 0.93 | 1.75 | 0.89 | 0.61 | 1.50 | 0.85 | 1.00 | 0.38 | 0.30 | 0.10 | 1.37 | 1.06 | 0.08 | 0.67 | 0.24 |
| 5.05 | 1.22 | 1.63 | 0.82 | 0.64 | 1.52 | 1.06 | 0.74 | 0.37 | 0.35 | 0.29 | 1.26 | 0.81 | 0.08 | 0.15 | 0.08 |
| 5.15 | 1.60 | 1.57 | 0.91 | 0.61 | 1.48 | 1.08 | 0.62 | 0.33 | 0.44 | 0.86 | 1.18 | 0.85 | 0.07 | 0.40 | 0.07 |
| 5.25 | 1.82 | 1.34 | 0.99 | 0.69 | 1.29 | 1.40 | 0.49 | 0.32 | 0.62 | 1.91 | 1.19 | 0.74 | 0.07 | 0.49 | 0.28 |
| 5.35 | 1.95 | 1.13 | 1.05 | 0.86 | 1.15 | 1.46 | 0.46 | 0.32 | 0.56 | 2.82 | 1.11 | 0.58 | 0.14 | 0.30 | 0.47 |
| 5.45 | 1.85 | 1.02 | 0.95 | 1.02 | 1.09 | 1.42 | 0.33 | 0.38 | 0.65 | 2.90 | 1.32 | 0.53 | 0.46 | 0.72 | 0.06 |
| 5.55 | 1.56 | 0.90 | 0.94 | 1.23 | 1.01 | 1.52 | 0.28 | 0.35 | 0.77 | 2.33 | 1.59 | 0.51 | 0.31 | 0.66 | 0.25 |
| 5.65 | 1.20 | 0.91 | 0.80 | 1.38 | 0.96 | 1.42 | 0.28 | 0.37 | 0.70 | 1.31 | 1.84 | 0.49 | 0.49 | 0.76 | 0.55 |
| 5.75 | 0.84 | 0.88 | 0.75 | 1.35 | 0.98 | 1.41 | 0.30 | 0.44 | 0.64 | 0.56 | 2.16 | 0.58 | 0.53 | 0.82 | 0.82 |
| 5.85 | 0.55 | 0.92 | 0.70 | 1.39 | 0.94 | 1.20 | 0.36 | 0.63 | 0.75 | 0.35 | 2.08 | 0.66 | 0.73 | 1.13 | 0.73 |
| 5.95 | 0.40 | 0.93 | 0.72 | 1.48 | 1.00 | 1.22 | 0.41 | 0.78 | 0.61 | 0.40 | 1.64 | 0.62 | 1.04 | 1.21 | 1.31 |

At 2000 K:

| r (Å) | O–O | O–K | O–Sb | O–Au | O–Tl | K–K | K–Sb | K–Au | K–Tl | Sb–Sb | Sb–Au | Sb–Tl | Au–Au | Au–Tl | Tl–Tl |
| --- | --- | --- | --- | --- | --- | --- | --- | --- | --- | --- | --- | --- | --- | --- | --- |
| 1.65 | 0 | 0 | 0.01 | 0 | 0 | 0 | 0 | 0 | 0 | 0 | 0 | 0 | 0 | 0 | 0 |
| 1.75 | 0 | 0 | 0.59 | 0.02 | 0 | 0 | 0 | 0 | 0 | 0 | 0 | 0 | 0 | 0 | 0 |
| 1.85 | 0 | 0 | 4.74 | 0.62 | 0 | 0 | 0 | 0 | 0 | 0 | 0 | 0 | 0 | 0 | 0 |
| 1.95 | 0 | 0 | 9.85 | 2.17 | 0.01 | 0 | 0 | 0 | 0 | 0 | 0 | 0 | 0 | 0 | 0 |
| 2.05 | 0.01 | 0.03 | 8.93 | 2.71 | 0.13 | 0 | 0 | 0 | 0 | 0 | 0 | 0 | 0 | 0 | 0 |
| 2.15 | 0.02 | 0.17 | 4.95 | 2.33 | 0.36 | 0 | 0 | 0 | 0 | 0 | 0 | 0 | 0 | 0 | 0 |
| 2.25 | 0.11 | 0.46 | 2.01 | 1.29 | 0.88 | 0 | 0 | 0 | 0 | 0 | 0 | 0 | 0 | 0 | 0 |
| 2.35 | 0.43 | 0.98 | 0.79 | 0.66 | 1.16 | 0 | 0 | 0 | 0 | 0 | 0 | 0 | 0 | 0 | 0 |
| 2.45 | 1.05 | 1.53 | 0.31 | 0.39 | 1.52 | 0 | 0 | 0.08 | 0 | 0 | 0.03 | 0 | 1.34 | 0 | 0 |
| 2.55 | 1.65 | 1.73 | 0.12 | 0.33 | 1.48 | 0.04 | 0 | 0.04 | 0 | 0 | 0 | 0 | 1.23 | 0.77 | 0 |
| 2.65 | 2.03 | 1.82 | 0.07 | 0.29 | 1.30 | 0.11 | 0 | 0.18 | 0 | 0 | 0.02 | 0 | 3.44 | 1.56 | 0.28 |
| 2.75 | 2.20 | 1.73 | 0.04 | 0.32 | 1.22 | 0.51 | 0.01 | 0.44 | 0.10 | 0.03 | 0.16 | 0 | 6.10 | 3.73 | 0.52 |
| 2.85 | 2.42 | 1.82 | 0.04 | 0.34 | 1.27 | 0.90 | 0.01 | 0.37 | 0.31 | 0.38 | 0.16 | 0 | 5.49 | 3.48 | 1.48 |
| 2.95 | 2.43 | 1.53 | 0.01 | 0.57 | 1.36 | 0.85 | 0.01 | 0.75 | 0.49 | 2.02 | 0.39 | 0.04 | 6.04 | 2.20 | 2.55 |
| 3.05 | 2.08 | 1.33 | 0.01 | 0.63 | 1.17 | 1.54 | 0.09 | 0.84 | 0.49 | 4.76 | 0.43 | 0.02 | 5.66 | 3.15 | 1.72 |
| 3.15 | 1.69 | 1.18 | 0.01 | 0.67 | 1.10 | 1.66 | 0.16 | 1.19 | 0.73 | 5.95 | 0.76 | 0.08 | 4.65 | 3.17 | 3.25 |
| 3.25 | 1.24 | 1.05 | 0.03 | 0.88 | 1.02 | 1.83 | 0.45 | 1.36 | 1.00 | 3.93 | 1.00 | 0.28 | 4.22 | 3.15 | 2.29 |
| 3.35 | 0.91 | 0.96 | 0.06 | 1.06 | 1.01 | 1.71 | 0.56 | 1.08 | 0.99 | 2.00 | 1.79 | 0.34 | 2.71 | 2.42 | 4.69 |
| 3.45 | 0.69 | 0.95 | 0.17 | 1.29 | 1.02 | 1.72 | 1.00 | 0.80 | 1.34 | 0.72 | 2.33 | 0.75 | 1.68 | 2.36 | 4.75 |
| 3.55 | 0.59 | 0.78 | 0.33 | 1.50 | 0.92 | 1.94 | 1.35 | 1.38 | 0.90 | 0.21 | 2.49 | 1.10 | 1.75 | 2.57 | 3.68 |
| 3.65 | 0.59 | 0.75 | 0.58 | 1.65 | 0.99 | 1.57 | 1.71 | 0.94 | 0.85 | 0.11 | 2.92 | 1.60 | 1.07 | 2.42 | 3.34 |
| 3.75 | 0.71 | 0.74 | 0.85 | 1.50 | 0.94 | 1.36 | 2.23 | 1.36 | 0.84 | 0.04 | 2.90 | 2.14 | 1.01 | 2.29 | 1.86 |
| 3.85 | 0.92 | 0.74 | 1.15 | 1.41 | 0.85 | 1.26 | 2.41 | 0.99 | 0.82 | 0.01 | 2.17 | 2.68 | 0.69 | 1.83 | 3.00 |
| 3.95 | 1.01 | 0.69 | 1.33 | 1.35 | 0.84 | 1.07 | 2.65 | 0.76 | 0.65 | 0.01 | 1.66 | 2.66 | 0.39 | 1.35 | 1.81 |
| 4.05 | 0.92 | 0.78 | 1.21 | 1.23 | 0.84 | 0.86 | 2.78 | 0.94 | 0.67 | 0 | 1.26 | 2.89 | 0.24 | 1.11 | 1.59 |
| 4.15 | 0.74 | 0.78 | 1.11 | 1.17 | 0.82 | 0.74 | 2.58 | 0.67 | 0.40 | 0 | 0.84 | 2.59 | 0.24 | 0.94 | 1.76 |
| 4.25 | 0.53 | 0.86 | 0.92 | 1.06 | 0.93 | 0.68 | 2.51 | 0.89 | 0.49 | 0 | 0.56 | 2.53 | 0.22 | 1.79 | 1.01 |
| 4.35 | 0.45 | 0.98 | 0.83 | 1.06 | 0.88 | 0.61 | 2.25 | 0.84 | 0.52 | 0 | 0.51 | 2.22 | 0.21 | 1.12 | 1.49 |
| 4.45 | 0.38 | 1.02 | 0.91 | 1.12 | 1.08 | 0.67 | 2.04 | 0.56 | 0.42 | 0 | 0.55 | 1.94 | 0.21 | 1.22 | 1.12 |
| 4.55 | 0.41 | 1.17 | 1.13 | 1.02 | 1.22 | 0.62 | 1.76 | 0.79 | 0.51 | 0 | 0.67 | 1.49 | 0.20 | 0.97 | 0.78 |
| 4.65 | 0.44 | 1.32 | 1.30 | 1.10 | 1.29 | 0.57 | 1.57 | 0.62 | 0.39 | 0.01 | 0.69 | 1.55 | 0.19 | 1.08 | 1.03 |
| 4.75 | 0.53 | 1.44 | 1.27 | 0.96 | 1.33 | 0.59 | 1.33 | 0.48 | 0.41 | 0.01 | 0.89 | 1.48 | 0.36 | 1.03 | 1.07 |
| 4.85 | 0.69 | 1.50 | 1.08 | 0.84 | 1.32 | 0.76 | 1.20 | 0.46 | 0.45 | 0.05 | 0.90 | 1.14 | 0.34 | 0.98 | 1.20 |
| 4.95 | 0.90 | 1.53 | 0.96 | 0.90 | 1.43 | 0.62 | 1.07 | 0.68 | 0.60 | 0.17 | 1.11 | 1.10 | 0.50 | 1.40 | 1.07 |
| 5.05 | 1.12 | 1.56 | 0.83 | 0.76 | 1.45 | 0.82 | 0.88 | 0.60 | 0.72 | 0.50 | 1.00 | 0.86 | 0.39 | 0.99 | 0.87 |
| 5.15 | 1.40 | 1.48 | 0.82 | 0.79 | 1.26 | 0.90 | 0.80 | 0.54 | 0.69 | 0.94 | 1.15 | 0.76 | 0.45 | 1.26 | 0.99 |
| 5.25 | 1.56 | 1.39 | 0.79 | 0.79 | 1.27 | 0.86 | 0.64 | 0.38 | 0.72 | 1.57 | 1.29 | 0.65 | 0.66 | 1.10 | 1.32 |
| 5.35 | 1.66 | 1.26 | 0.85 | 0.94 | 1.23 | 1.04 | 0.67 | 0.62 | 0.73 | 2.21 | 1.13 | 0.68 | 0.49 | 0.74 | 1.34 |
| 5.45 | 1.74 | 1.18 | 0.87 | 1.09 | 1.10 | 0.94 | 0.59 | 0.49 | 0.73 | 2.44 | 1.16 | 0.58 | 0.34 | 0.99 | 1.29 |
| 5.55 | 1.57 | 1.07 | 0.82 | 1.03 | 1.10 | 1.00 | 0.52 | 0.63 | 0.79 | 2.31 | 1.37 | 0.53 | 0.59 | 1.15 | 1.77 |
| 5.65 | 1.35 | 1.03 | 0.81 | 1.21 | 1.06 | 1.05 | 0.48 | 0.65 | 0.66 | 1.71 | 1.41 | 0.58 | 0.89 | 1.23 | 1.20 |
| 5.75 | 1.08 | 1.01 | 0.80 | 1.11 | 1.10 | 0.96 | 0.49 | 0.63 | 0.75 | 1.03 | 1.56 | 0.49 | 0.43 | 0.95 | 0.97 |
| 5.85 | 0.80 | 0.98 | 0.80 | 1.19 | 0.98 | 0.96 | 0.55 | 0.77 | 0.72 | 0.65 | 1.70 | 0.53 | 0.71 | 1.12 | 2.06 |
| 5.95 | 0.64 | 0.94 | 0.80 | 1.23 | 0.91 | 0.91 | 0.61 | 0.71 | 0.68 | 0.54 | 1.35 | 0.57 | 0.40 | 0.66 | 1.25 |

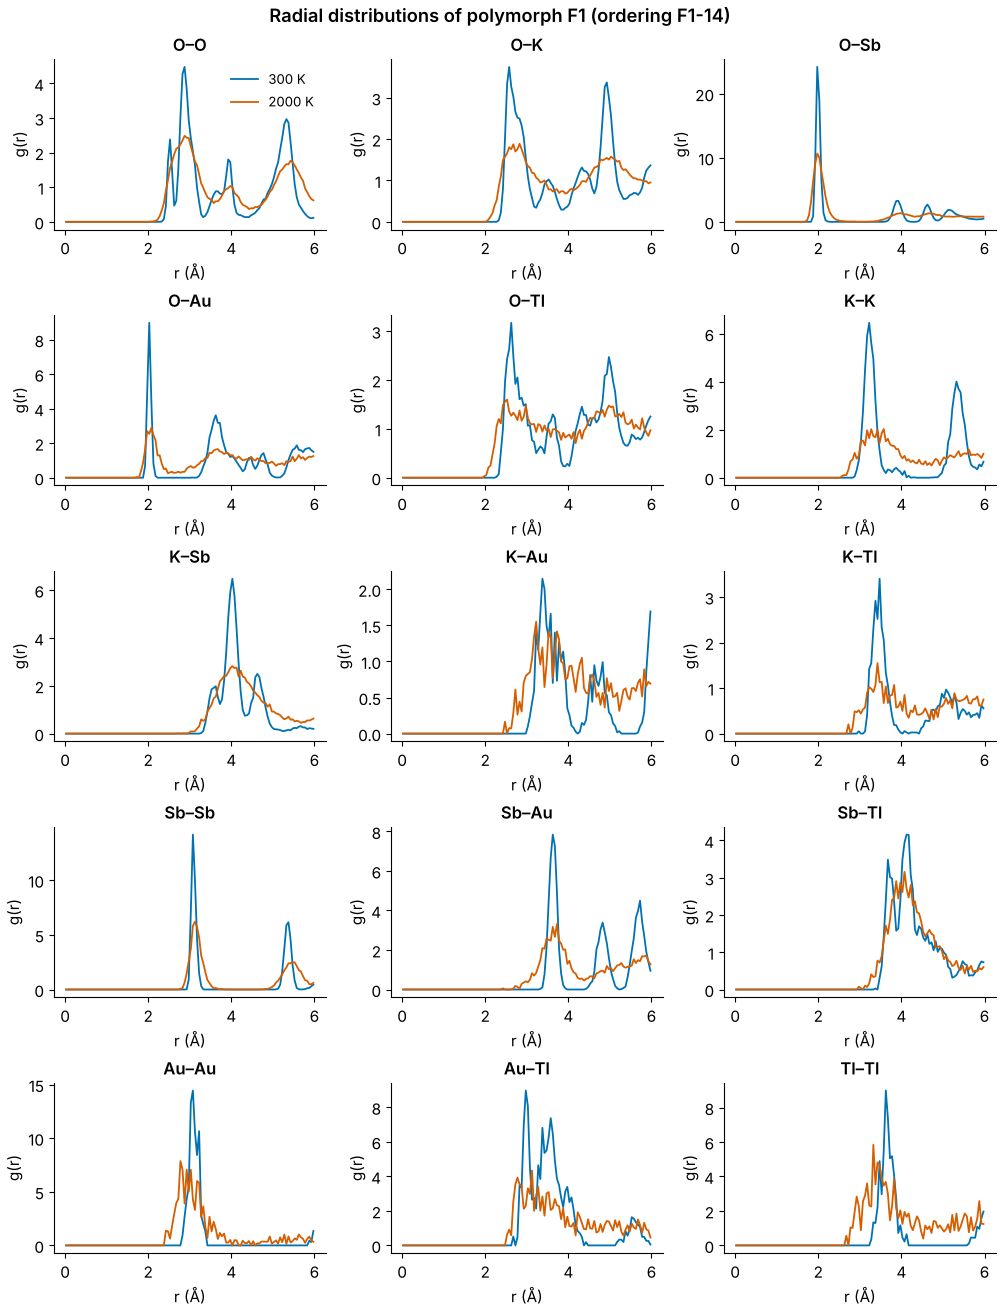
The radial distribution of each pair of elements in polymorph F1 (ordering F1-14), at 300 and 2000 K.

The number of neighbours is the integral of 4πr²ρ g(r) out to the minimum after the first peak, on the finer steps. A peak under 0.8 doesn't count, and a pair is left out unless g(r), smoothed, then falls to under 1 and under 0.6 of the peak within the range gathered.

| T (K) | Pair | Peak (Å) | Height | Minimum (Å) | Of the second round the first | Of the first round the second |
| --- | --- | --- | --- | --- | --- | --- |
| 300 | O–O | 2.88 | 4.5 | 3.40 | 7.07 | 7.07 |
| 725 | O–O | 2.88 | 3.5 | 3.45 | 7.22 | 7.22 |
| 1150 | O–O | 2.88 | 3.0 | 3.55 | 7.48 | 7.48 |
| 1575 | O–O | 2.88 | 2.7 | 3.55 | 7.41 | 7.41 |
| 2000 | O–O | 2.88 | 2.5 | 3.60 | 7.44 | 7.44 |
| 300 | O–K | 2.58 | 3.7 | 3.25 | 1.35 | 6.06 |
| 725 | O–K | 2.68 | 2.8 | 3.95 | 1.97 | 8.89 |
| 1150 | O–K | 2.62 | 2.5 | 3.85 | 1.88 | 8.44 |
| 1575 | O–K | 2.62 | 2.3 | 3.85 | 1.85 | 8.30 |
| 2000 | O–K | 2.68 | 1.9 | 3.95 | 1.85 | 8.34 |
| 300 | O–Sb | 1.98 | 24.2 | 2.40 | 2.00 | 6.00 |
| 725 | O–Sb | 1.98 | 17.8 | 2.60 | 2.00 | 6.00 |
| 1150 | O–Sb | 1.98 | 13.7 | 2.75 | 2.00 | 6.00 |
| 1575 | O–Sb | 1.98 | 12.0 | 3.10 | 2.00 | 6.00 |
| 2000 | O–Sb | 1.98 | 10.7 | 3.10 | 2.00 | 5.99 |
| 300 | O–Au | 2.02 | 9.0 | 2.35 | 0.11 | 2.00 |
| 725 | O–Au | 2.02 | 6.1 | 2.45 | 0.11 | 2.00 |
| 1150 | O–Au | 2.02 | 4.3 | 2.75 | 0.11 | 2.00 |
| 1575 | O–Au | 2.02 | 4.2 | 2.60 | 0.11 | 2.01 |
| 2000 | O–Au | 2.08 | 2.9 | 2.60 | 0.12 | 2.11 |
| 300 | O–Tl | 2.62 | 3.2 | 3.35 | 0.31 | 5.59 |
| 725 | O–Tl | 2.68 | 2.3 | 4.00 | 0.48 | 8.66 |
| 1150 | O–Tl | 2.62 | 2.0 | 4.00 | 0.48 | 8.65 |
| 1575 | O–Tl | 2.68 | 1.9 | 4.05 | 0.50 | 8.93 |
| 2000 | O–Tl | 2.53 | 1.6 | 4.20 | 0.55 | 9.81 |
| 300 | K–K | 3.23 | 6.5 | 4.50 | 2.50 | 2.50 |
| 725 | K–K | 3.23 | 4.0 | 4.50 | 2.50 | 2.50 |
| 1150 | K–K | 3.12 | 3.2 | 4.30 | 2.45 | 2.45 |
| 1575 | K–K | 3.28 | 2.8 | 4.35 | 2.54 | 2.54 |
| 2000 | K–K | 3.28 | 2.0 | 4.65 | 2.89 | 2.89 |
| 300 | K–Sb | 4.03 | 6.5 | 4.40 | 6.69 | 4.46 |
| 725 | K–Sb | 4.03 | 4.4 | 5.35 | 9.87 | 6.58 |
| 1150 | K–Sb | 4.12 | 3.7 | 5.60 | 10.08 | 6.72 |
| 1575 | K–Sb | 4.03 | 3.2 | 5.65 | 10.11 | 6.74 |
| 2000 | K–Sb | 4.03 | 2.8 | 5.70 | 10.06 | 6.71 |
| 300 | K–Au | 3.38 | 2.1 | 4.25 | 0.38 | 1.50 |
| 725 | K–Au | 3.43 | 1.6 | 4.25 | 0.38 | 1.52 |
| 1150 | K–Au | 3.28 | 1.5 | 5.40 | 0.62 | 2.49 |
| 1575 | K–Au | 3.62 | 1.1 | 5.25 | 0.60 | 2.42 |
| 2000 | K–Au | 3.23 | 1.6 | 5.25 | 0.79 | 3.16 |
| 300 | K–Tl | 3.48 | 3.4 | 4.25 | 0.38 | 1.50 |
| 725 | K–Tl | 3.38 | 2.5 | 4.25 | 0.38 | 1.52 |
| 1150 | K–Tl | 3.43 | 2.2 | 4.35 | 0.39 | 1.57 |
| 1575 | K–Tl | 3.38 | 1.7 | 4.65 | 0.45 | 1.82 |
| 2000 | K–Tl | 3.43 | 1.5 | 4.80 | 0.46 | 1.85 |
| 300 | Sb–Sb | 3.08 | 14.2 | 3.50 | 3.00 | 3.00 |
| 725 | Sb–Sb | 3.08 | 9.6 | 3.60 | 3.00 | 3.00 |
| 1150 | Sb–Sb | 3.08 | 7.8 | 3.75 | 3.00 | 3.00 |
| 1575 | Sb–Sb | 3.12 | 6.7 | 3.85 | 3.00 | 3.00 |
| 2000 | Sb–Sb | 3.12 | 6.2 | 4.15 | 3.00 | 3.00 |
| 300 | Sb–Au | 3.62 | 7.8 | 4.10 | 0.67 | 4.00 |
| 725 | Sb–Au | 3.68 | 5.9 | 4.20 | 0.67 | 4.00 |
| 1150 | Sb–Au | 3.68 | 5.0 | 4.25 | 0.67 | 4.01 |
| 1575 | Sb–Au | 3.62 | 3.7 | 4.30 | 0.68 | 4.08 |
| 2000 | Sb–Au | 3.73 | 3.3 | 4.40 | 0.74 | 4.46 |
| 725 | Sb–Tl | 4.17 | 3.4 | 5.65 | 1.74 | 10.43 |
| 1150 | Sb–Tl | 3.98 | 3.3 | 5.45 | 1.63 | 9.78 |
| 1575 | Sb–Tl | 4.17 | 3.0 | 5.60 | 1.68 | 10.07 |
| 2000 | Sb–Tl | 4.08 | 3.2 | 5.85 | 1.71 | 10.25 |
| 300 | Au–Au | 3.08 | 14.4 | 3.55 | 1.00 | 1.00 |
| 725 | Au–Au | 3.03 | 9.0 | 3.90 | 1.00 | 1.00 |
| 1575 | Au–Au | 2.98 | 8.8 | 4.50 | 0.99 | 0.99 |
| 2000 | Au–Au | 2.78 | 7.9 | 4.60 | 1.16 | 1.16 |
| 300 | Tl–Tl | 3.62 | 9.0 | 4.30 | 1.00 | 1.00 |
| 725 | Tl–Tl | 3.62 | 5.1 | 4.60 | 1.00 | 1.00 |
| 1150 | Tl–Tl | 3.73 | 4.9 | 4.70 | 0.97 | 0.97 |
| 1575 | Tl–Tl | 3.48 | 4.2 | 5.10 | 1.03 | 1.03 |
| 2000 | Tl–Tl | 3.33 | 5.8 | 4.55 | 1.34 | 1.34 |

#### Vibrational spectra

Each element's spectrum is the power of the Fourier transform of its velocities, in overlapping windows of 4 ps, with the frequencies corrected for the time step. For comparison the 720 harmonic modes of the same box were found at 0 K by finite displacements, up to 22.3 THz, and none is imaginary beyond 0.3i THz. The difference between the two is from expansion and anharmonic motion.

The spectrum of O in 1/THz, smoothed by a Gaussian of σ = 0.30 THz, up to 25.2 THz and without the empty rows:

| THz | Harmonic | 300 K | 725 K | 1150 K | 1575 K | 2000 K |
| --- | --- | --- | --- | --- | --- | --- |
| 0.25 | 0.001 | 0.000 | 0.000 | 0.000 | 0.001 | 0.001 |
| 0.75 | 0.001 | 0.002 | 0.002 | 0.002 | 0.004 | 0.004 |
| 1.25 | 0.006 | 0.007 | 0.006 | 0.006 | 0.008 | 0.008 |
| 1.75 | 0.010 | 0.011 | 0.012 | 0.012 | 0.013 | 0.015 |
| 2.25 | 0.014 | 0.015 | 0.015 | 0.016 | 0.016 | 0.018 |
| 2.75 | 0.014 | 0.015 | 0.016 | 0.016 | 0.016 | 0.017 |
| 3.25 | 0.017 | 0.017 | 0.017 | 0.018 | 0.017 | 0.018 |
| 3.75 | 0.017 | 0.016 | 0.017 | 0.017 | 0.017 | 0.019 |
| 4.25 | 0.014 | 0.014 | 0.016 | 0.017 | 0.018 | 0.022 |
| 4.75 | 0.016 | 0.015 | 0.019 | 0.020 | 0.023 | 0.031 |
| 5.25 | 0.019 | 0.015 | 0.021 | 0.027 | 0.036 | 0.048 |
| 5.75 | 0.019 | 0.025 | 0.045 | 0.055 | 0.060 | 0.067 |
| 6.25 | 0.062 | 0.057 | 0.082 | 0.073 | 0.075 | 0.074 |
| 6.75 | 0.077 | 0.076 | 0.080 | 0.071 | 0.073 | 0.070 |
| 7.25 | 0.072 | 0.080 | 0.074 | 0.070 | 0.067 | 0.062 |
| 7.75 | 0.074 | 0.083 | 0.073 | 0.064 | 0.057 | 0.049 |
| 8.25 | 0.087 | 0.073 | 0.053 | 0.044 | 0.042 | 0.042 |
| 8.75 | 0.039 | 0.037 | 0.035 | 0.037 | 0.038 | 0.043 |
| 9.25 | 0.031 | 0.032 | 0.039 | 0.040 | 0.040 | 0.042 |
| 9.75 | 0.040 | 0.036 | 0.036 | 0.037 | 0.037 | 0.041 |
| 10.25 | 0.029 | 0.028 | 0.030 | 0.034 | 0.038 | 0.043 |
| 10.75 | 0.024 | 0.034 | 0.034 | 0.039 | 0.040 | 0.044 |
| 11.25 | 0.040 | 0.044 | 0.034 | 0.034 | 0.033 | 0.039 |
| 11.75 | 0.026 | 0.022 | 0.018 | 0.021 | 0.027 | 0.037 |
| 12.25 | 0.003 | 0.005 | 0.010 | 0.018 | 0.028 | 0.039 |
| 12.75 | 0.000 | 0.003 | 0.011 | 0.023 | 0.034 | 0.044 |
| 13.25 | 0.000 | 0.005 | 0.020 | 0.034 | 0.043 | 0.050 |
| 13.75 | 0.001 | 0.018 | 0.037 | 0.047 | 0.053 | 0.057 |
| 14.25 | 0.021 | 0.045 | 0.054 | 0.058 | 0.065 | 0.062 |
| 14.75 | 0.063 | 0.056 | 0.065 | 0.071 | 0.073 | 0.064 |
| 15.25 | 0.063 | 0.073 | 0.078 | 0.083 | 0.074 | 0.064 |
| 15.75 | 0.090 | 0.098 | 0.089 | 0.084 | 0.069 | 0.062 |
| 16.25 | 0.111 | 0.106 | 0.089 | 0.073 | 0.066 | 0.060 |
| 16.75 | 0.111 | 0.102 | 0.072 | 0.066 | 0.063 | 0.060 |
| 17.25 | 0.078 | 0.070 | 0.064 | 0.063 | 0.061 | 0.061 |
| 17.75 | 0.061 | 0.061 | 0.063 | 0.060 | 0.060 | 0.067 |
| 18.25 | 0.063 | 0.059 | 0.055 | 0.059 | 0.067 | 0.073 |
| 18.75 | 0.055 | 0.048 | 0.055 | 0.072 | 0.083 | 0.076 |
| 19.25 | 0.039 | 0.060 | 0.089 | 0.099 | 0.092 | 0.070 |
| 19.75 | 0.104 | 0.123 | 0.129 | 0.103 | 0.077 | 0.054 |
| 20.25 | 0.166 | 0.140 | 0.098 | 0.071 | 0.052 | 0.038 |
| 20.75 | 0.120 | 0.073 | 0.051 | 0.044 | 0.034 | 0.027 |
| 21.25 | 0.036 | 0.035 | 0.035 | 0.027 | 0.023 | 0.020 |
| 21.75 | 0.033 | 0.032 | 0.020 | 0.015 | 0.015 | 0.015 |
| 22.25 | 0.030 | 0.014 | 0.009 | 0.010 | 0.011 | 0.011 |
| 22.75 | 0.004 | 0.004 | 0.006 | 0.007 | 0.008 | 0.009 |
| 23.25 | 0.000 | 0.002 | 0.004 | 0.006 | 0.006 | 0.007 |
| 23.75 | 0.000 | 0.002 | 0.004 | 0.005 | 0.005 | 0.006 |
| 24.25 | 0.000 | 0.001 | 0.003 | 0.004 | 0.004 | 0.005 |
| 24.75 | 0.000 | 0.001 | 0.002 | 0.003 | 0.004 | 0.004 |
| 25.25 | 0.000 | 0.001 | 0.002 | 0.002 | 0.003 | 0.004 |

The spectrum of K in 1/THz, smoothed by a Gaussian of σ = 0.30 THz, up to 25.2 THz and without the empty rows:

| THz | Harmonic | 300 K | 725 K | 1150 K | 1575 K | 2000 K |
| --- | --- | --- | --- | --- | --- | --- |
| 0.25 | 0.003 | 0.001 | 0.001 | 0.002 | 0.008 | 0.025 |
| 0.75 | 0.005 | 0.006 | 0.009 | 0.011 | 0.025 | 0.057 |
| 1.25 | 0.020 | 0.022 | 0.028 | 0.031 | 0.054 | 0.096 |
| 1.75 | 0.037 | 0.046 | 0.056 | 0.070 | 0.100 | 0.138 |
| 2.25 | 0.076 | 0.087 | 0.099 | 0.125 | 0.152 | 0.179 |
| 2.75 | 0.128 | 0.157 | 0.173 | 0.198 | 0.207 | 0.217 |
| 3.25 | 0.219 | 0.244 | 0.227 | 0.245 | 0.236 | 0.231 |
| 3.75 | 0.282 | 0.285 | 0.270 | 0.260 | 0.249 | 0.221 |
| 4.25 | 0.269 | 0.290 | 0.317 | 0.301 | 0.258 | 0.208 |
| 4.75 | 0.332 | 0.306 | 0.326 | 0.273 | 0.218 | 0.171 |
| 5.25 | 0.310 | 0.222 | 0.182 | 0.147 | 0.139 | 0.119 |
| 5.75 | 0.100 | 0.095 | 0.083 | 0.089 | 0.089 | 0.083 |
| 6.25 | 0.063 | 0.063 | 0.061 | 0.064 | 0.064 | 0.060 |
| 6.75 | 0.040 | 0.041 | 0.042 | 0.044 | 0.045 | 0.044 |
| 7.25 | 0.027 | 0.031 | 0.030 | 0.033 | 0.036 | 0.033 |
| 7.75 | 0.024 | 0.032 | 0.027 | 0.029 | 0.030 | 0.025 |
| 8.25 | 0.033 | 0.032 | 0.022 | 0.021 | 0.021 | 0.018 |
| 8.75 | 0.013 | 0.014 | 0.013 | 0.013 | 0.014 | 0.013 |
| 9.25 | 0.004 | 0.006 | 0.008 | 0.009 | 0.010 | 0.010 |
| 9.75 | 0.003 | 0.004 | 0.005 | 0.006 | 0.007 | 0.007 |
| 10.25 | 0.001 | 0.002 | 0.003 | 0.005 | 0.006 | 0.006 |
| 10.75 | 0.001 | 0.002 | 0.003 | 0.004 | 0.005 | 0.005 |
| 11.25 | 0.001 | 0.002 | 0.002 | 0.003 | 0.004 | 0.004 |
| 11.75 | 0.001 | 0.001 | 0.002 | 0.002 | 0.003 | 0.003 |
| 12.25 | 0.000 | 0.001 | 0.001 | 0.002 | 0.002 | 0.003 |
| 12.75 | 0.000 | 0.000 | 0.001 | 0.001 | 0.002 | 0.002 |
| 13.25 | 0.000 | 0.000 | 0.001 | 0.001 | 0.001 | 0.002 |
| 13.75 | 0.000 | 0.000 | 0.001 | 0.001 | 0.001 | 0.001 |
| 14.25 | 0.000 | 0.000 | 0.001 | 0.001 | 0.001 | 0.001 |
| 14.75 | 0.000 | 0.000 | 0.001 | 0.001 | 0.001 | 0.001 |
| 15.25 | 0.000 | 0.000 | 0.001 | 0.001 | 0.001 | 0.001 |
| 15.75 | 0.001 | 0.001 | 0.001 | 0.001 | 0.001 | 0.001 |
| 16.25 | 0.001 | 0.001 | 0.001 | 0.001 | 0.001 | 0.001 |
| 16.75 | 0.000 | 0.001 | 0.000 | 0.001 | 0.001 | 0.001 |
| 17.25 | 0.000 | 0.000 | 0.000 | 0.000 | 0.001 | 0.001 |
| 17.75 | 0.000 | 0.000 | 0.000 | 0.000 | 0.001 | 0.001 |
| 18.25 | 0.000 | 0.000 | 0.000 | 0.000 | 0.001 | 0.001 |
| 18.75 | 0.000 | 0.000 | 0.000 | 0.001 | 0.001 | 0.001 |
| 19.25 | 0.000 | 0.000 | 0.001 | 0.001 | 0.001 | 0.001 |
| 19.75 | 0.001 | 0.001 | 0.001 | 0.001 | 0.001 | 0.001 |
| 20.25 | 0.001 | 0.001 | 0.001 | 0.001 | 0.001 | 0.000 |
| 20.75 | 0.001 | 0.000 | 0.000 | 0.000 | 0.000 | 0.000 |

The spectrum of Sb in 1/THz, smoothed by a Gaussian of σ = 0.30 THz, up to 25.2 THz and without the empty rows:

| THz | Harmonic | 300 K | 725 K | 1150 K | 1575 K | 2000 K |
| --- | --- | --- | --- | --- | --- | --- |
| 0.25 | 0.010 | 0.001 | 0.001 | 0.001 | 0.004 | 0.007 |
| 0.75 | 0.010 | 0.014 | 0.012 | 0.015 | 0.026 | 0.029 |
| 1.25 | 0.046 | 0.054 | 0.042 | 0.044 | 0.057 | 0.056 |
| 1.75 | 0.075 | 0.084 | 0.083 | 0.086 | 0.096 | 0.116 |
| 2.25 | 0.110 | 0.117 | 0.111 | 0.119 | 0.124 | 0.138 |
| 2.75 | 0.102 | 0.116 | 0.116 | 0.120 | 0.127 | 0.135 |
| 3.25 | 0.131 | 0.134 | 0.145 | 0.161 | 0.146 | 0.148 |
| 3.75 | 0.142 | 0.138 | 0.145 | 0.148 | 0.127 | 0.122 |
| 4.25 | 0.112 | 0.113 | 0.116 | 0.112 | 0.104 | 0.093 |
| 4.75 | 0.096 | 0.092 | 0.098 | 0.087 | 0.085 | 0.080 |
| 5.25 | 0.077 | 0.065 | 0.066 | 0.068 | 0.075 | 0.078 |
| 5.75 | 0.060 | 0.068 | 0.080 | 0.083 | 0.078 | 0.077 |
| 6.25 | 0.088 | 0.076 | 0.082 | 0.074 | 0.073 | 0.074 |
| 6.75 | 0.060 | 0.058 | 0.065 | 0.062 | 0.070 | 0.080 |
| 7.25 | 0.049 | 0.054 | 0.065 | 0.073 | 0.084 | 0.089 |
| 7.75 | 0.068 | 0.080 | 0.090 | 0.093 | 0.095 | 0.089 |
| 8.25 | 0.112 | 0.095 | 0.087 | 0.087 | 0.092 | 0.088 |
| 8.75 | 0.075 | 0.086 | 0.096 | 0.099 | 0.086 | 0.073 |
| 9.25 | 0.116 | 0.106 | 0.096 | 0.077 | 0.062 | 0.054 |
| 9.75 | 0.080 | 0.067 | 0.058 | 0.051 | 0.044 | 0.041 |
| 10.25 | 0.046 | 0.045 | 0.041 | 0.036 | 0.034 | 0.030 |
| 10.75 | 0.031 | 0.036 | 0.029 | 0.027 | 0.026 | 0.023 |
| 11.25 | 0.027 | 0.031 | 0.022 | 0.021 | 0.018 | 0.018 |
| 11.75 | 0.019 | 0.016 | 0.011 | 0.011 | 0.011 | 0.014 |
| 12.25 | 0.003 | 0.003 | 0.005 | 0.006 | 0.009 | 0.012 |
| 12.75 | 0.000 | 0.001 | 0.003 | 0.005 | 0.009 | 0.012 |
| 13.25 | 0.000 | 0.001 | 0.003 | 0.006 | 0.010 | 0.014 |
| 13.75 | 0.000 | 0.002 | 0.005 | 0.008 | 0.012 | 0.016 |
| 14.25 | 0.002 | 0.004 | 0.008 | 0.012 | 0.016 | 0.017 |
| 14.75 | 0.004 | 0.007 | 0.013 | 0.018 | 0.019 | 0.017 |
| 15.25 | 0.010 | 0.017 | 0.019 | 0.022 | 0.020 | 0.016 |
| 15.75 | 0.023 | 0.026 | 0.024 | 0.022 | 0.018 | 0.014 |
| 16.25 | 0.031 | 0.031 | 0.025 | 0.019 | 0.017 | 0.014 |
| 16.75 | 0.035 | 0.032 | 0.020 | 0.016 | 0.015 | 0.013 |
| 17.25 | 0.026 | 0.020 | 0.015 | 0.014 | 0.013 | 0.012 |
| 17.75 | 0.015 | 0.013 | 0.013 | 0.013 | 0.013 | 0.013 |
| 18.25 | 0.013 | 0.013 | 0.012 | 0.012 | 0.013 | 0.012 |
| 18.75 | 0.014 | 0.012 | 0.012 | 0.012 | 0.013 | 0.011 |
| 19.25 | 0.010 | 0.011 | 0.013 | 0.014 | 0.012 | 0.010 |
| 19.75 | 0.014 | 0.017 | 0.017 | 0.013 | 0.010 | 0.008 |
| 20.25 | 0.022 | 0.020 | 0.013 | 0.009 | 0.007 | 0.006 |
| 20.75 | 0.021 | 0.012 | 0.007 | 0.005 | 0.005 | 0.005 |
| 21.25 | 0.006 | 0.004 | 0.003 | 0.004 | 0.004 | 0.004 |
| 21.75 | 0.001 | 0.002 | 0.002 | 0.002 | 0.003 | 0.003 |
| 22.25 | 0.001 | 0.001 | 0.001 | 0.002 | 0.002 | 0.002 |
| 22.75 | 0.000 | 0.001 | 0.001 | 0.001 | 0.002 | 0.002 |
| 23.25 | 0.000 | 0.000 | 0.001 | 0.001 | 0.001 | 0.002 |
| 23.75 | 0.000 | 0.000 | 0.001 | 0.001 | 0.001 | 0.001 |
| 24.25 | 0.000 | 0.000 | 0.001 | 0.001 | 0.001 | 0.001 |
| 24.75 | 0.000 | 0.000 | 0.000 | 0.001 | 0.001 | 0.001 |
| 25.25 | 0.000 | 0.000 | 0.000 | 0.000 | 0.001 | 0.001 |

The spectrum of Au in 1/THz, smoothed by a Gaussian of σ = 0.30 THz, up to 25.2 THz and without the empty rows:

| THz | Harmonic | 300 K | 725 K | 1150 K | 1575 K | 2000 K |
| --- | --- | --- | --- | --- | --- | --- |
| 0.25 | 0.016 | 0.002 | 0.004 | 0.006 | 0.026 | 0.065 |
| 0.75 | 0.032 | 0.041 | 0.048 | 0.057 | 0.127 | 0.196 |
| 1.25 | 0.170 | 0.223 | 0.203 | 0.241 | 0.336 | 0.363 |
| 1.75 | 0.388 | 0.435 | 0.434 | 0.459 | 0.472 | 0.379 |
| 2.25 | 0.518 | 0.466 | 0.465 | 0.441 | 0.358 | 0.294 |
| 2.75 | 0.304 | 0.299 | 0.251 | 0.224 | 0.182 | 0.185 |
| 3.25 | 0.094 | 0.116 | 0.110 | 0.106 | 0.102 | 0.116 |
| 3.75 | 0.070 | 0.073 | 0.086 | 0.086 | 0.085 | 0.092 |
| 4.25 | 0.067 | 0.065 | 0.091 | 0.102 | 0.092 | 0.086 |
| 4.75 | 0.093 | 0.079 | 0.110 | 0.101 | 0.077 | 0.058 |
| 5.25 | 0.093 | 0.062 | 0.072 | 0.054 | 0.034 | 0.031 |
| 5.75 | 0.033 | 0.024 | 0.021 | 0.018 | 0.016 | 0.019 |
| 6.25 | 0.008 | 0.008 | 0.010 | 0.010 | 0.011 | 0.014 |
| 6.75 | 0.005 | 0.006 | 0.009 | 0.010 | 0.012 | 0.012 |
| 7.25 | 0.007 | 0.010 | 0.013 | 0.013 | 0.012 | 0.011 |
| 7.75 | 0.015 | 0.018 | 0.018 | 0.013 | 0.009 | 0.008 |
| 8.25 | 0.019 | 0.015 | 0.010 | 0.008 | 0.005 | 0.006 |
| 8.75 | 0.006 | 0.005 | 0.004 | 0.004 | 0.003 | 0.004 |
| 9.25 | 0.002 | 0.003 | 0.003 | 0.003 | 0.003 | 0.004 |
| 9.75 | 0.004 | 0.004 | 0.003 | 0.004 | 0.002 | 0.004 |
| 10.25 | 0.004 | 0.003 | 0.002 | 0.003 | 0.002 | 0.003 |
| 10.75 | 0.001 | 0.002 | 0.002 | 0.003 | 0.003 | 0.003 |
| 11.25 | 0.003 | 0.005 | 0.003 | 0.004 | 0.002 | 0.003 |
| 11.75 | 0.005 | 0.004 | 0.002 | 0.002 | 0.002 | 0.003 |
| 12.25 | 0.001 | 0.001 | 0.001 | 0.001 | 0.001 | 0.002 |
| 12.75 | 0.000 | 0.000 | 0.001 | 0.001 | 0.001 | 0.002 |
| 13.25 | 0.000 | 0.000 | 0.001 | 0.001 | 0.001 | 0.002 |
| 13.75 | 0.000 | 0.001 | 0.001 | 0.001 | 0.001 | 0.002 |
| 14.25 | 0.000 | 0.001 | 0.001 | 0.001 | 0.001 | 0.002 |
| 14.75 | 0.001 | 0.001 | 0.001 | 0.002 | 0.001 | 0.002 |
| 15.25 | 0.001 | 0.001 | 0.002 | 0.002 | 0.001 | 0.001 |
| 15.75 | 0.002 | 0.002 | 0.002 | 0.002 | 0.001 | 0.001 |
| 16.25 | 0.003 | 0.002 | 0.001 | 0.001 | 0.001 | 0.001 |
| 16.75 | 0.002 | 0.002 | 0.001 | 0.001 | 0.001 | 0.001 |
| 17.25 | 0.001 | 0.001 | 0.001 | 0.001 | 0.000 | 0.001 |
| 17.75 | 0.001 | 0.001 | 0.000 | 0.000 | 0.000 | 0.001 |
| 18.25 | 0.000 | 0.000 | 0.000 | 0.000 | 0.000 | 0.001 |
| 18.75 | 0.000 | 0.000 | 0.000 | 0.000 | 0.001 | 0.001 |
| 19.25 | 0.000 | 0.000 | 0.000 | 0.001 | 0.001 | 0.001 |
| 19.75 | 0.000 | 0.000 | 0.001 | 0.001 | 0.001 | 0.001 |
| 20.25 | 0.000 | 0.000 | 0.001 | 0.002 | 0.002 | 0.001 |
| 20.75 | 0.000 | 0.001 | 0.002 | 0.003 | 0.002 | 0.001 |
| 21.25 | 0.001 | 0.004 | 0.004 | 0.002 | 0.001 | 0.001 |
| 21.75 | 0.007 | 0.007 | 0.002 | 0.001 | 0.001 | 0.001 |
| 22.25 | 0.006 | 0.003 | 0.001 | 0.001 | 0.000 | 0.000 |
| 22.75 | 0.001 | 0.000 | 0.000 | 0.000 | 0.000 | 0.000 |

The spectrum of Tl in 1/THz, smoothed by a Gaussian of σ = 0.30 THz, up to 25.2 THz and without the empty rows:

| THz | Harmonic | 300 K | 725 K | 1150 K | 1575 K | 2000 K |
| --- | --- | --- | --- | --- | --- | --- |
| 0.25 | 0.022 | 0.015 | 0.024 | 0.050 | 0.081 | 0.105 |
| 0.75 | 0.183 | 0.201 | 0.231 | 0.288 | 0.336 | 0.344 |
| 1.25 | 0.598 | 0.605 | 0.608 | 0.600 | 0.584 | 0.543 |
| 1.75 | 0.598 | 0.618 | 0.600 | 0.532 | 0.488 | 0.442 |
| 2.25 | 0.338 | 0.299 | 0.275 | 0.270 | 0.247 | 0.241 |
| 2.75 | 0.133 | 0.134 | 0.121 | 0.115 | 0.112 | 0.119 |
| 3.25 | 0.048 | 0.057 | 0.058 | 0.053 | 0.055 | 0.065 |
| 3.75 | 0.025 | 0.028 | 0.029 | 0.031 | 0.031 | 0.039 |
| 4.25 | 0.014 | 0.016 | 0.018 | 0.018 | 0.017 | 0.023 |
| 4.75 | 0.007 | 0.008 | 0.011 | 0.011 | 0.011 | 0.014 |
| 5.25 | 0.004 | 0.004 | 0.006 | 0.007 | 0.007 | 0.009 |
| 5.75 | 0.003 | 0.003 | 0.005 | 0.005 | 0.005 | 0.007 |
| 6.25 | 0.003 | 0.003 | 0.004 | 0.004 | 0.003 | 0.006 |
| 6.75 | 0.001 | 0.002 | 0.002 | 0.002 | 0.003 | 0.005 |
| 7.25 | 0.001 | 0.001 | 0.001 | 0.002 | 0.002 | 0.003 |
| 7.75 | 0.000 | 0.001 | 0.001 | 0.001 | 0.002 | 0.003 |
| 8.25 | 0.001 | 0.001 | 0.001 | 0.001 | 0.001 | 0.002 |
| 8.75 | 0.001 | 0.001 | 0.001 | 0.001 | 0.001 | 0.002 |
| 9.25 | 0.001 | 0.001 | 0.001 | 0.001 | 0.001 | 0.001 |
| 9.75 | 0.000 | 0.000 | 0.000 | 0.001 | 0.001 | 0.001 |
| 10.25 | 0.000 | 0.000 | 0.000 | 0.000 | 0.000 | 0.001 |
| 10.75 | 0.000 | 0.000 | 0.000 | 0.000 | 0.000 | 0.001 |

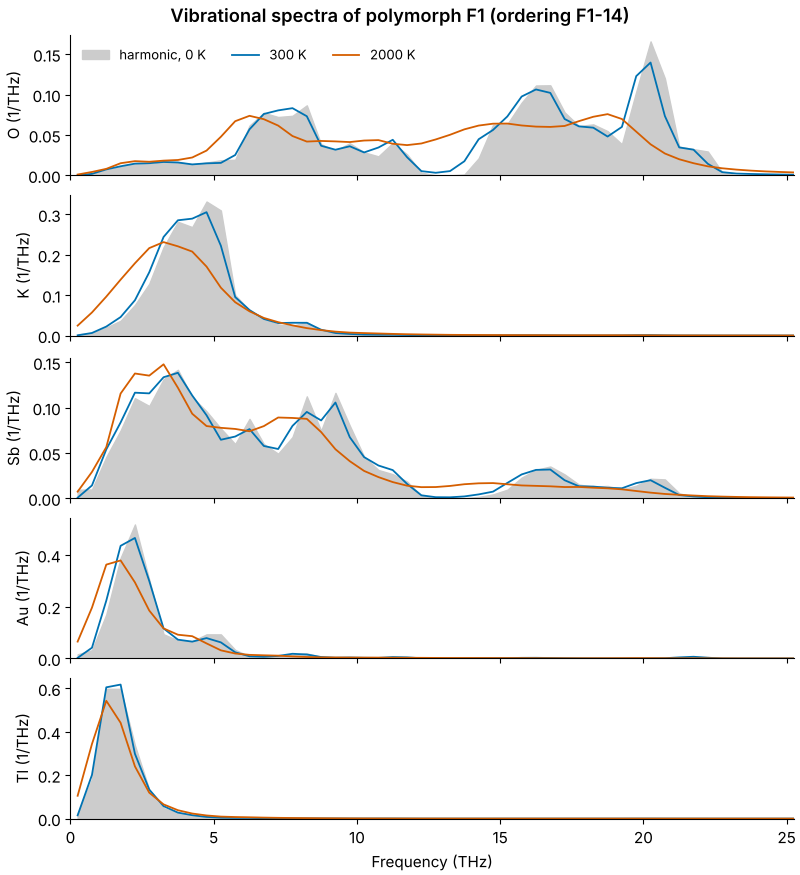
Each element's vibrational spectrum in polymorph F1 (ordering F1-14), from its velocities at 300 and 2000 K, over the harmonic spectrum of the same box at 0 K (grey). Each curve has an area of 1.

Each element's mean frequency is the first moment of its spectrum before smoothing, from 0.2 THz to a quarter above the highest harmonic mode. Broad tails count in it, so it can rise while the peaks fall. The table has it in THz, with the error from the scatter between parts of the run, and its change from the harmonic one.

| Element | Harmonic | 300 K | 725 K | 1150 K | 1575 K | 2000 K |
| --- | --- | --- | --- | --- | --- | --- |
| O | 14.20 | 13.99 ± 0.11 (−1.5%) | 13.66 ± 0.04 (−3.8%) | 13.51 ± 0.05 (−4.8%) | 13.23 ± 0.03 (−6.8%) | 12.84 ± 0.04 (−9.6%) |
| K | 4.48 | 4.43 ± 0.03 (−1.1%) | 4.37 ± 0.01 (−2.4%) | 4.30 ± 0.02 (−3.8%) | 4.20 ± 0.01 (−6.2%) | 3.94 ± 0.03 (−12.0%) |
| Sb | 7.21 | 7.14 ± 0.08 (−0.9%) | 6.98 ± 0.04 (−3.2%) | 6.84 ± 0.08 (−5.2%) | 6.75 ± 0.02 (−6.4%) | 6.55 ± 0.08 (−9.1%) |
| Au | 3.04 | 2.99 ± 0.02 (−1.8%) | 2.99 ± 0.07 (−1.6%) | 2.92 ± 0.11 (−4.0%) | 2.63 ± 0.05 (−13.5%) | 2.59 ± 0.09 (−15.0%) |
| Tl | 1.77 | 1.79 ± 0.02 (+1.2%) | 1.77 ± 0.03 (+0.5%) | 1.73 ± 0.05 (−2.1%) | 1.68 ± 0.04 (−4.7%) | 1.75 ± 0.03 (−0.9%) |

In the runs beside the melt the potential warned, for 1% of the configurations, that two atoms were unusually close.

### Ordering F1-3

#### The box

Relaxed again in the learned potential, the cell has 60 atoms, with a = 9.232, b = 9.264 and c = 12.689 Å, α = 83.1°, β = 77.2° and γ = 60.1°. Its volume is 15.293 Å³ per atom, 1.3% less than in r²SCAN+rVV10. This is the smallest cell with its shortest edges, and all directions below refer to it.

| Atom | Element | x | y | z |
| --- | --- | --- | --- | --- |
| 1 | O | 0.0069 | 0.8711 | 0.1649 |
| 2 | O | 0.9589 | 0.2030 | 0.1673 |
| 3 | O | 0.2870 | 0.9209 | 0.1706 |
| 4 | O | 0.0045 | 0.1269 | 0.6549 |
| 5 | O | 0.7360 | 0.4578 | 0.6523 |
| 6 | O | 0.0675 | 0.3940 | 0.6485 |
| 7 | O | 0.8260 | 0.1301 | 0.3482 |
| 8 | O | 0.0937 | 0.7963 | 0.3446 |
| 9 | O | 0.1638 | 0.0621 | 0.3512 |
| 10 | O | 0.7536 | 0.5304 | 0.8335 |
| 11 | O | 0.8053 | 0.1960 | 0.8350 |
| 12 | O | 0.0882 | 0.2528 | 0.8314 |
| 13 | O | 0.3368 | 0.2059 | 0.1682 |
| 14 | O | 0.2907 | 0.5375 | 0.1686 |
| 15 | O | 0.6196 | 0.2565 | 0.1673 |
| 16 | O | 0.3369 | 0.4639 | 0.6485 |
| 17 | O | 0.0683 | 0.7938 | 0.6611 |
| 18 | O | 0.3981 | 0.7306 | 0.6549 |
| 19 | O | 0.1614 | 0.4632 | 0.3487 |
| 20 | O | 0.4315 | 0.1275 | 0.3494 |
| 21 | O | 0.4976 | 0.3982 | 0.3485 |
| 22 | O | 0.0867 | 0.8619 | 0.8400 |
| 23 | O | 0.1437 | 0.5238 | 0.8318 |
| 24 | O | 0.4267 | 0.5744 | 0.8327 |
| 25 | O | 0.6750 | 0.5392 | 0.1664 |
| 26 | O | 0.6234 | 0.8716 | 0.1649 |
| 27 | O | 0.9532 | 0.5891 | 0.1668 |
| 28 | O | 0.6734 | 0.7930 | 0.6531 |
| 29 | O | 0.4066 | 0.1259 | 0.6483 |
| 30 | O | 0.7364 | 0.0550 | 0.6584 |
| 31 | O | 0.4980 | 0.7996 | 0.3441 |
| 32 | O | 0.7630 | 0.4597 | 0.3481 |
| 33 | O | 0.8314 | 0.7304 | 0.3479 |
| 34 | O | 0.4180 | 0.1959 | 0.8305 |
| 35 | O | 0.4685 | 0.8630 | 0.8327 |
| 36 | O | 0.7485 | 0.9193 | 0.8411 |
| 37 | K | 0.9228 | 0.4966 | 0.9889 |
| 38 | K | 0.6404 | 0.3217 | 0.5372 |
| 39 | K | 0.9932 | 0.3302 | 0.4641 |
| 40 | K | 0.3303 | 0.6633 | 0.4610 |
| 41 | K | 0.9751 | 0.6639 | 0.5381 |
| 42 | K | 0.6625 | 0.9920 | 0.4632 |
| 43 | K | 0.2366 | 0.1012 | 0.9934 |
| 44 | K | 0.3028 | 0.9954 | 0.5379 |
| 45 | Sb | 0.2432 | 0.3271 | 0.7367 |
| 46 | Sb | 0.0537 | 0.0017 | 0.2601 |
| 47 | Sb | 0.9075 | 0.3277 | 0.7462 |
| 48 | Sb | 0.3879 | 0.0029 | 0.2557 |
| 49 | Sb | 0.5773 | 0.6580 | 0.7429 |
| 50 | Sb | 0.3908 | 0.3303 | 0.2589 |
| 51 | Sb | 0.2457 | 0.6534 | 0.7485 |
| 52 | Sb | 0.7246 | 0.3295 | 0.2525 |
| 53 | Sb | 0.9092 | 0.9953 | 0.7467 |
| 54 | Sb | 0.7265 | 0.6605 | 0.2591 |
| 55 | Sb | 0.5705 | 0.9910 | 0.7457 |
| 56 | Sb | 0.0590 | 0.6595 | 0.2534 |
| 57 | Au | 0.0418 | 0.8686 | 0.0027 |
| 58 | Au | 0.6903 | 0.9012 | 0.0043 |
| 59 | Tl | 0.4511 | 0.6708 | 0.0404 |
| 60 | Tl | 0.5192 | 0.3024 | 0.9651 |

It was repeated 2×2×1 times, which gives 240 atoms and a box 12.4 Å wide at its narrowest. The time step was 2 fs, set by the lightest atom.

#### Heating until it flows

Three independent runs began at 100 K and were heated at 20 K/ps at zero pressure, with the cell free to change size and shape. The first run's table has every element. Each row is a mean over 2 ps. An element's order is the projection of its 20 strongest Bragg amplitudes on those of the crystal at rest, Re Σ F(hkl) F₀(hkl)* / Σ |F₀(hkl)|². Vibration lowers it gently, and melting takes it to 0. Its move is the mean squared shift, in Å², of its atoms' mean positions since two rows before. The order counts as lost from where its mean over the atoms stays under 0.25, which sliding layers or turning groups can bring about too. The box flows from where every element's move stays over 1.5 Å².

| T (K) | Enthalpy (meV/atom) | V (Å³/atom) | O order | K order | Sb order | Au order | Tl order | Mean order | O move | K move | Sb move | Au move | Tl move |
| --- | --- | --- | --- | --- | --- | --- | --- | --- | --- | --- | --- | --- | --- |
| 120 | 0.0 | 15.353 | 0.99 | 0.99 | 0.99 | 1.00 | 0.99 | 0.99 | 0.00 | 0.00 | 0.00 | 0.00 | 0.00 |
| 160 | 10.1 | 15.339 | 0.99 | 0.98 | 0.99 | 1.00 | 0.99 | 0.99 | 0.00 | 0.00 | 0.00 | 0.00 | 0.00 |
| 200 | 22.4 | 15.374 | 0.99 | 0.98 | 0.99 | 1.00 | 0.98 | 0.99 | 0.00 | 0.00 | 0.00 | 0.00 | 0.00 |
| 240 | 29.9 | 15.381 | 0.98 | 0.98 | 0.99 | 0.99 | 0.99 | 0.98 | 0.00 | 0.00 | 0.00 | 0.00 | 0.00 |
| 280 | 43.6 | 15.466 | 0.98 | 0.96 | 0.99 | 0.99 | 0.98 | 0.98 | 0.00 | 0.00 | 0.00 | 0.00 | 0.00 |
| 320 | 51.7 | 15.457 | 0.98 | 0.96 | 0.99 | 0.99 | 0.97 | 0.98 | 0.00 | 0.00 | 0.00 | 0.00 | 0.00 |
| 360 | 61.6 | 15.404 | 0.97 | 0.96 | 0.98 | 0.99 | 0.98 | 0.97 | 0.00 | 0.00 | 0.00 | 0.00 | 0.00 |
| 400 | 72.6 | 15.459 | 0.96 | 0.96 | 0.98 | 0.99 | 0.98 | 0.97 | 0.00 | 0.00 | 0.00 | 0.00 | 0.00 |
| 440 | 81.9 | 15.542 | 0.97 | 0.96 | 0.98 | 0.99 | 0.97 | 0.97 | 0.00 | 0.00 | 0.00 | 0.00 | 0.00 |
| 480 | 93.1 | 15.488 | 0.96 | 0.95 | 0.98 | 0.99 | 0.97 | 0.97 | 0.00 | 0.00 | 0.00 | 0.00 | 0.00 |
| 520 | 104.9 | 15.528 | 0.96 | 0.94 | 0.98 | 0.98 | 0.97 | 0.96 | 0.00 | 0.00 | 0.00 | 0.00 | 0.00 |
| 560 | 119.7 | 15.582 | 0.95 | 0.94 | 0.97 | 0.98 | 0.96 | 0.96 | 0.00 | 0.00 | 0.00 | 0.00 | 0.00 |
| 600 | 129.7 | 15.543 | 0.95 | 0.93 | 0.97 | 0.98 | 0.96 | 0.95 | 0.00 | 0.00 | 0.00 | 0.00 | 0.00 |
| 640 | 131.2 | 15.613 | 0.95 | 0.93 | 0.97 | 0.97 | 0.97 | 0.96 | 0.00 | 0.00 | 0.00 | 0.00 | 0.00 |
| 680 | 143.8 | 15.659 | 0.95 | 0.92 | 0.97 | 0.97 | 0.95 | 0.95 | 0.00 | 0.00 | 0.00 | 0.00 | 0.00 |
| 720 | 153.5 | 15.664 | 0.95 | 0.92 | 0.97 | 0.97 | 0.96 | 0.95 | 0.00 | 0.00 | 0.00 | 0.00 | 0.00 |
| 760 | 167.8 | 15.694 | 0.94 | 0.91 | 0.97 | 0.98 | 0.95 | 0.94 | 0.00 | 0.01 | 0.00 | 0.00 | 0.01 |
| 800 | 182.8 | 15.705 | 0.93 | 0.90 | 0.96 | 0.98 | 0.95 | 0.94 | 0.00 | 0.01 | 0.00 | 0.00 | 0.01 |
| 840 | 189.9 | 15.745 | 0.94 | 0.89 | 0.97 | 0.96 | 0.96 | 0.94 | 0.00 | 0.01 | 0.00 | 0.00 | 0.01 |
| 880 | 205.8 | 15.826 | 0.93 | 0.90 | 0.96 | 0.97 | 0.93 | 0.93 | 0.00 | 0.00 | 0.00 | 0.00 | 0.01 |
| 920 | 216.3 | 15.818 | 0.93 | 0.88 | 0.96 | 0.97 | 0.95 | 0.93 | 0.00 | 0.00 | 0.00 | 0.00 | 0.00 |
| 960 | 210.8 | 15.663 | 0.93 | 0.89 | 0.96 | 0.97 | 0.96 | 0.93 | 0.00 | 0.00 | 0.00 | 0.00 | 0.01 |
| 1000 | 241.5 | 15.816 | 0.92 | 0.87 | 0.96 | 0.97 | 0.93 | 0.92 | 0.00 | 0.01 | 0.00 | 0.00 | 0.01 |
| 1040 | 246.4 | 15.904 | 0.92 | 0.87 | 0.96 | 0.96 | 0.91 | 0.92 | 0.00 | 0.01 | 0.00 | 0.00 | 0.02 |
| 1080 | 257.4 | 15.880 | 0.91 | 0.86 | 0.95 | 0.96 | 0.92 | 0.92 | 0.00 | 0.01 | 0.00 | 0.00 | 0.01 |
| 1120 | 263.9 | 15.855 | 0.91 | 0.87 | 0.95 | 0.96 | 0.93 | 0.91 | 0.00 | 0.01 | 0.00 | 0.00 | 0.01 |
| 1160 | 268.0 | 15.857 | 0.91 | 0.86 | 0.95 | 0.96 | 0.94 | 0.91 | 0.00 | 0.00 | 0.00 | 0.00 | 0.01 |
| 1200 | 295.0 | 15.851 | 0.90 | 0.86 | 0.95 | 0.95 | 0.93 | 0.91 | 0.00 | 0.01 | 0.00 | 0.00 | 0.01 |
| 1240 | 305.2 | 16.004 | 0.90 | 0.82 | 0.95 | 0.95 | 0.92 | 0.90 | 0.00 | 0.01 | 0.00 | 0.01 | 0.01 |
| 1280 | 329.4 | 16.031 | 0.88 | 0.82 | 0.93 | 0.94 | 0.94 | 0.88 | 0.01 | 0.01 | 0.00 | 0.00 | 0.02 |
| 1320 | 325.6 | 16.044 | 0.87 | 0.82 | 0.92 | 0.93 | 0.92 | 0.88 | 0.00 | 0.02 | 0.00 | 0.02 | 0.02 |
| 1360 | 348.6 | 16.083 | 0.87 | 0.81 | 0.92 | 0.94 | 0.93 | 0.88 | 0.01 | 0.02 | 0.00 | 0.01 | 0.02 |
| 1400 | 351.1 | 16.105 | 0.87 | 0.81 | 0.91 | 0.93 | 0.86 | 0.87 | 0.01 | 0.01 | 0.00 | 0.01 | 0.03 |
| 1440 | 359.9 | 16.063 | 0.87 | 0.81 | 0.93 | 0.93 | 0.86 | 0.88 | 0.01 | 0.02 | 0.00 | 0.01 | 0.05 |
| 1480 | 368.0 | 16.089 | 0.87 | 0.79 | 0.93 | 0.94 | 0.89 | 0.87 | 0.00 | 0.02 | 0.00 | 0.00 | 0.02 |
| 1520 | 403.3 | 16.183 | 0.87 | 0.74 | 0.92 | 0.89 | 0.87 | 0.86 | 0.01 | 0.23 | 0.00 | 0.14 | 0.08 |
| 1560 | 412.8 | 16.490 | 0.84 | 0.65 | 0.89 | 0.82 | 0.68 | 0.82 | 0.02 | 0.78 | 0.02 | 0.78 | 1.16 |
| 1600 | 423.7 | 16.577 | 0.85 | 0.63 | 0.92 | 0.79 | 0.66 | 0.83 | 0.01 | 0.12 | 0.01 | 0.53 | 0.49 |
| 1640 | 409.5 | 16.371 | 0.82 | 0.72 | 0.90 | 0.80 | 0.69 | 0.82 | 0.02 | 1.49 | 0.02 | 0.23 | 0.42 |
| 1680 | 426.1 | 16.359 | 0.84 | 0.70 | 0.92 | 0.69 | 0.62 | 0.83 | 0.02 | 1.03 | 0.01 | 0.32 | 0.84 |
| 1720 | 458.4 | 16.413 | 0.82 | 0.65 | 0.90 | 0.58 | 0.62 | 0.80 | 0.02 | 0.53 | 0.01 | 0.85 | 0.41 |
| 1760 | 490.8 | 16.749 | 0.81 | 0.54 | 0.89 | 0.60 | 0.51 | 0.77 | 0.01 | 2.53 | 0.01 | 0.32 | 0.49 |
| 1800 | 473.8 | 16.608 | 0.84 | 0.51 | 0.92 | 0.65 | 0.45 | 0.79 | 0.02 | 4.88 | 0.01 | 0.25 | 1.80 |
| 1840 | 501.1 | 16.611 | 0.82 | 0.49 | 0.89 | 0.63 | 0.53 | 0.77 | 0.01 | 4.47 | 0.01 | 0.09 | 0.73 |
| 1880 | 500.7 | 16.493 | 0.82 | 0.60 | 0.89 | 0.61 | 0.41 | 0.78 | 0.02 | 3.32 | 0.01 | 0.13 | 1.18 |
| 1920 | 521.7 | 16.808 | 0.81 | 0.51 | 0.90 | 0.55 | 0.39 | 0.77 | 0.02 | 2.93 | 0.01 | 0.32 | 0.27 |
| 1960 | 535.0 | 16.638 | 0.79 | 0.65 | 0.87 | 0.50 | 0.42 | 0.76 | 0.03 | 3.75 | 0.02 | 0.85 | 2.68 |
| 2000 | 523.0 | 16.582 | 0.79 | 0.58 | 0.88 | 0.47 | 0.49 | 0.76 | 0.02 | 1.08 | 0.01 | 0.21 | 3.36 |
| 2040 | 554.2 | 16.598 | 0.79 | 0.54 | 0.88 | 0.49 | 0.48 | 0.75 | 0.03 | 1.67 | 0.02 | 2.07 | 2.02 |
| 2080 | 547.5 | 16.589 | 0.81 | 0.57 | 0.89 | 0.55 | 0.59 | 0.78 | 0.02 | 3.59 | 0.01 | 3.39 | 0.83 |
| 2120 | 569.9 | 16.734 | 0.79 | 0.49 | 0.88 | 0.64 | 0.68 | 0.76 | 0.07 | 3.97 | 0.07 | 4.82 | 2.13 |
| 2160 | 605.1 | 16.869 | 0.73 | 0.43 | 0.83 | 0.56 | 0.58 | 0.70 | 0.06 | 4.23 | 0.05 | 9.99 | 2.59 |
| 2200 | 587.5 | 16.899 | 0.72 | 0.46 | 0.82 | 0.44 | 0.42 | 0.69 | 0.07 | 5.59 | 0.06 | 7.42 | 7.15 |
| 2240 | 613.9 | 16.935 | 0.73 | 0.49 | 0.83 | 0.24 | 0.36 | 0.69 | 0.12 | 4.72 | 0.09 | 3.30 | 9.48 |
| 2280 | 665.7 | 17.266 | 0.67 | 0.44 | 0.79 | 0.18 | 0.28 | 0.63 | 0.03 | 7.99 | 0.02 | 3.11 | 4.76 |
| 2320 | 634.9 | 17.125 | 0.68 | 0.38 | 0.78 | 0.17 | 0.33 | 0.63 | 0.10 | 10.06 | 0.09 | 1.72 | 1.33 |
| 2360 | 674.4 | 17.231 | 0.67 | 0.40 | 0.78 | 0.05 | 0.17 | 0.62 | 0.06 | 7.85 | 0.05 | 6.06 | 2.21 |
| 2400 | 697.5 | 17.304 | 0.72 | 0.31 | 0.83 | 0.13 | 0.15 | 0.65 | 0.12 | 10.89 | 0.10 | 16.17 | 6.83 |
| 2440 | 720.3 | 17.671 | 0.64 | 0.25 | 0.75 | 0.20 | 0.17 | 0.58 | 0.11 | 11.19 | 0.09 | 6.26 | 15.37 |
| 2480 | 744.7 | 17.896 | 0.60 | 0.31 | 0.75 | 0.16 | 0.14 | 0.56 | 0.09 | 17.55 | 0.05 | 1.78 | 6.24 |
| 2520 | 840.5 | 19.105 | 0.25 | 0.17 | 0.33 | 0.11 | 0.09 | 0.25 | 1.70 | 23.63 | 0.93 | 8.88 | 5.18 |
| 2560 | 931.9 | 20.986 | 0.08 | 0.10 | 0.18 | 0.03 | 0.08 | 0.10 | 4.90 | 18.40 | 2.19 | 17.31 | 13.17 |
| 2600 | 1021.5 | 22.419 | 0.04 | 0.03 | 0.08 | 0.00 | -0.02 | 0.04 | 9.18 | 29.51 | 5.85 | 29.02 | 22.60 |
| 2640 | 1073.0 | 23.737 | 0.02 | 0.03 | 0.03 | -0.03 | -0.01 | 0.02 | 16.35 | 27.78 | 11.37 | 42.98 | 24.75 |
| 2680 | 1111.1 | 24.418 | 0.00 | 0.04 | 0.00 | -0.01 | 0.00 | 0.00 | 18.28 | 27.96 | 13.85 | 29.99 | 25.52 |
| 2720 | 1129.6 | 24.384 | 0.01 | 0.02 | 0.01 | -0.04 | 0.05 | 0.01 | 23.70 | 29.42 | 14.52 | 26.07 | 37.96 |

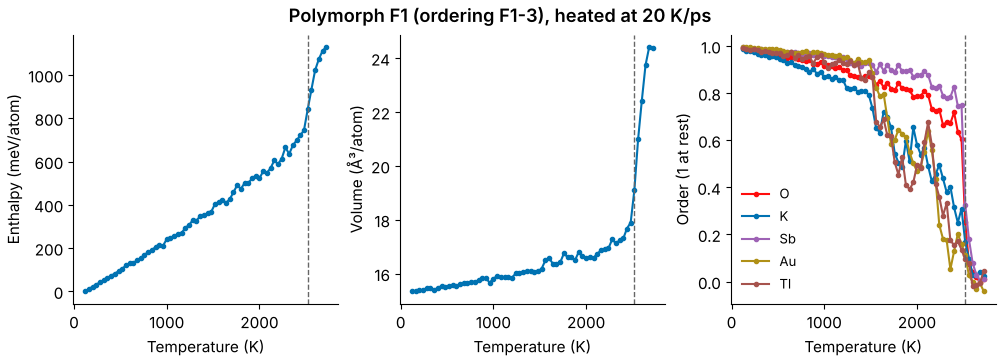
The enthalpy (from the first point), volume and each element's order as polymorph F1 (ordering F1-3) is heated at 20 K/ps in the learned potential. The dashed line, at 2520 K, is where the order's mean over the atoms falls under 0.25 for good.

Heated at 20 K/ps, the crystal lost its order at about 2520 K, and all its atoms flowed from about 2560 K. A perfect crystal with no surface superheats at this rate, so it would melt below where it flowed.

Another run, with the order's mean over the atoms, and the least move among the elements:

| T (K) | Enthalpy (meV/atom) | V (Å³/atom) | Mean order | Move |
| --- | --- | --- | --- | --- |
| 120 | 0.0 | 15.353 | 0.99 | 0.00 |
| 160 | 9.1 | 15.359 | 0.99 | 0.00 |
| 200 | 20.2 | 15.360 | 0.99 | 0.00 |
| 240 | 28.0 | 15.343 | 0.99 | 0.00 |
| 280 | 38.7 | 15.442 | 0.98 | 0.00 |
| 320 | 52.6 | 15.412 | 0.98 | 0.00 |
| 360 | 66.3 | 15.484 | 0.97 | 0.00 |
| 400 | 73.8 | 15.521 | 0.97 | 0.00 |
| 440 | 83.7 | 15.488 | 0.96 | 0.00 |
| 480 | 88.4 | 15.532 | 0.97 | 0.00 |
| 520 | 100.2 | 15.559 | 0.96 | 0.00 |
| 560 | 113.1 | 15.538 | 0.96 | 0.00 |
| 600 | 127.8 | 15.638 | 0.95 | 0.00 |
| 640 | 143.2 | 15.624 | 0.95 | 0.00 |
| 680 | 143.4 | 15.670 | 0.95 | 0.00 |
| 720 | 153.3 | 15.664 | 0.95 | 0.00 |
| 760 | 172.8 | 15.661 | 0.94 | 0.00 |
| 800 | 181.3 | 15.698 | 0.94 | 0.00 |
| 840 | 183.7 | 15.716 | 0.94 | 0.00 |
| 880 | 206.0 | 15.661 | 0.94 | 0.00 |
| 920 | 210.2 | 15.742 | 0.93 | 0.00 |
| 960 | 231.6 | 15.888 | 0.92 | 0.00 |
| 1000 | 233.1 | 15.811 | 0.92 | 0.00 |
| 1040 | 241.4 | 15.909 | 0.92 | 0.00 |
| 1080 | 254.8 | 15.826 | 0.92 | 0.00 |
| 1120 | 275.5 | 15.938 | 0.91 | 0.00 |
| 1160 | 298.3 | 16.027 | 0.90 | 0.00 |
| 1200 | 293.0 | 15.974 | 0.89 | 0.00 |
| 1240 | 303.1 | 16.020 | 0.90 | 0.00 |
| 1280 | 306.1 | 15.947 | 0.89 | 0.00 |
| 1320 | 327.0 | 16.100 | 0.89 | 0.00 |
| 1360 | 329.2 | 15.969 | 0.89 | 0.00 |
| 1400 | 348.2 | 16.098 | 0.88 | 0.00 |
| 1440 | 372.0 | 16.151 | 0.87 | 0.00 |
| 1480 | 382.2 | 16.141 | 0.86 | 0.00 |
| 1520 | 398.0 | 16.306 | 0.85 | 0.01 |
| 1560 | 406.1 | 16.306 | 0.84 | 0.01 |
| 1600 | 396.4 | 16.324 | 0.84 | 0.01 |
| 1640 | 413.6 | 16.410 | 0.82 | 0.01 |
| 1680 | 461.4 | 16.611 | 0.80 | 0.01 |
| 1720 | 448.6 | 16.540 | 0.82 | 0.02 |
| 1760 | 449.3 | 16.380 | 0.83 | 0.01 |
| 1800 | 460.2 | 16.562 | 0.80 | 0.01 |
| 1840 | 483.6 | 16.513 | 0.80 | 0.01 |
| 1880 | 493.1 | 16.491 | 0.82 | 0.01 |
| 1920 | 516.2 | 16.743 | 0.76 | 0.04 |
| 1960 | 519.1 | 16.674 | 0.78 | 0.01 |
| 2000 | 541.0 | 16.660 | 0.78 | 0.03 |
| 2040 | 559.6 | 16.759 | 0.76 | 0.01 |
| 2080 | 557.2 | 16.781 | 0.73 | 0.02 |
| 2120 | 581.8 | 17.000 | 0.74 | 0.04 |
| 2160 | 629.7 | 17.278 | 0.67 | 0.03 |
| 2200 | 636.5 | 17.314 | 0.69 | 0.03 |
| 2240 | 617.7 | 16.999 | 0.69 | 0.04 |
| 2280 | 637.5 | 17.118 | 0.63 | 0.11 |
| 2320 | 632.0 | 16.937 | 0.59 | 0.14 |
| 2360 | 686.5 | 17.368 | 0.59 | 0.12 |
| 2400 | 726.9 | 17.631 | 0.59 | 0.16 |
| 2440 | 776.3 | 18.105 | 0.54 | 0.20 |
| 2480 | 786.3 | 18.204 | 0.50 | 0.16 |
| 2520 | 854.8 | 18.763 | 0.19 | 1.30 |
| 2560 | 948.0 | 20.904 | 0.12 | 3.09 |
| 2600 | 1018.2 | 23.189 | 0.04 | 5.81 |
| 2640 | 1010.0 | 23.606 | 0.01 | 11.25 |
| 2680 | 1047.9 | 24.197 | 0.01 | 11.67 |
| 2720 | 1103.2 | 24.572 | 0.01 | 12.62 |

Another run, with the order's mean over the atoms, and the least move among the elements:

| T (K) | Enthalpy (meV/atom) | V (Å³/atom) | Mean order | Move |
| --- | --- | --- | --- | --- |
| 120 | 0.0 | 15.338 | 0.99 | 0.00 |
| 160 | 10.5 | 15.369 | 0.99 | 0.00 |
| 200 | 22.9 | 15.381 | 0.99 | 0.00 |
| 240 | 33.2 | 15.376 | 0.98 | 0.00 |
| 280 | 41.1 | 15.391 | 0.98 | 0.00 |
| 320 | 51.6 | 15.446 | 0.97 | 0.00 |
| 360 | 63.8 | 15.452 | 0.97 | 0.00 |
| 400 | 75.3 | 15.476 | 0.97 | 0.00 |
| 440 | 84.2 | 15.509 | 0.96 | 0.00 |
| 480 | 101.3 | 15.560 | 0.96 | 0.00 |
| 520 | 106.7 | 15.526 | 0.96 | 0.00 |
| 560 | 111.8 | 15.538 | 0.96 | 0.00 |
| 600 | 129.0 | 15.581 | 0.96 | 0.00 |
| 640 | 142.0 | 15.592 | 0.95 | 0.00 |
| 680 | 149.5 | 15.677 | 0.95 | 0.00 |
| 720 | 165.3 | 15.701 | 0.94 | 0.00 |
| 760 | 169.7 | 15.759 | 0.94 | 0.00 |
| 800 | 182.1 | 15.705 | 0.94 | 0.00 |
| 840 | 195.0 | 15.728 | 0.94 | 0.00 |
| 880 | 206.3 | 15.827 | 0.93 | 0.00 |
| 920 | 213.2 | 15.805 | 0.92 | 0.00 |
| 960 | 219.8 | 15.727 | 0.92 | 0.00 |
| 1000 | 231.5 | 15.879 | 0.93 | 0.00 |
| 1040 | 245.8 | 15.970 | 0.91 | 0.00 |
| 1080 | 257.1 | 15.892 | 0.92 | 0.00 |
| 1120 | 262.1 | 15.947 | 0.91 | 0.00 |
| 1160 | 280.6 | 16.001 | 0.91 | 0.00 |
| 1200 | 280.4 | 15.961 | 0.91 | 0.00 |
| 1240 | 311.2 | 15.968 | 0.89 | 0.00 |
| 1280 | 311.3 | 15.946 | 0.89 | 0.00 |
| 1320 | 318.3 | 15.925 | 0.89 | 0.00 |
| 1360 | 343.4 | 16.085 | 0.88 | 0.00 |
| 1400 | 353.7 | 16.088 | 0.87 | 0.00 |
| 1440 | 356.0 | 16.165 | 0.87 | 0.00 |
| 1480 | 367.4 | 16.201 | 0.86 | 0.00 |
| 1520 | 380.4 | 16.325 | 0.85 | 0.00 |
| 1560 | 405.0 | 16.419 | 0.85 | 0.00 |
| 1600 | 415.0 | 16.361 | 0.85 | 0.00 |
| 1640 | 408.3 | 16.066 | 0.85 | 0.00 |
| 1680 | 446.8 | 16.427 | 0.83 | 0.01 |
| 1720 | 461.5 | 16.346 | 0.84 | 0.01 |
| 1760 | 441.1 | 16.368 | 0.83 | 0.01 |
| 1800 | 467.2 | 16.617 | 0.80 | 0.01 |
| 1840 | 471.5 | 16.414 | 0.78 | 0.02 |
| 1880 | 509.6 | 16.643 | 0.79 | 0.01 |
| 1920 | 529.9 | 16.915 | 0.76 | 0.01 |
| 1960 | 524.8 | 16.519 | 0.77 | 0.01 |
| 2000 | 561.2 | 16.728 | 0.74 | 0.02 |
| 2040 | 553.8 | 16.697 | 0.75 | 0.01 |
| 2080 | 557.9 | 16.698 | 0.77 | 0.02 |
| 2120 | 580.7 | 16.959 | 0.69 | 0.08 |
| 2160 | 641.8 | 17.137 | 0.71 | 0.03 |
| 2200 | 613.1 | 16.969 | 0.67 | 0.06 |
| 2240 | 650.6 | 17.081 | 0.59 | 0.08 |
| 2280 | 671.0 | 17.441 | 0.42 | 0.22 |
| 2320 | 700.9 | 17.687 | 0.42 | 0.17 |
| 2360 | 690.4 | 17.527 | 0.45 | 0.20 |
| 2400 | 695.5 | 17.479 | 0.48 | 0.08 |
| 2440 | 738.8 | 17.688 | 0.49 | 0.13 |
| 2480 | 755.1 | 17.928 | 0.34 | 0.17 |
| 2520 | 837.4 | 19.003 | 0.33 | 0.36 |
| 2560 | 872.9 | 19.679 | 0.26 | 0.69 |
| 2600 | 959.9 | 20.175 | 0.06 | 2.76 |
| 2640 | 1001.3 | 21.679 | 0.01 | 10.23 |
| 2680 | 1050.2 | 23.741 | 0.00 | 17.79 |
| 2720 | 1099.3 | 24.103 | 0.00 | 18.59 |
| 2760 | 1167.4 | 25.033 | 0.01 | 16.69 |

Read in the same way, the runs give:

| Run | Order lost (K) | Flows (K) |
| --- | --- | --- |
| 1 | 2520 | 2560 |
| 2 | 2520 | 2560 |
| 3 | 2600 | 2600 |

Over 3 independent heating runs the order was lost at 2547 ± 27 K. That error is the runs' scatter, and leaves out the potential's own. It is the standard error of the mean, or half the step between rows if that is larger.

#### The crystal beside its own melt

A second copy of the box was melted, and cooled to 1800 K. That melt and the crystal were each followed there for 8 ps at zero pressure. The enthalpy is from the crystal at rest. Errors are from five blocks, and are doubled, since blocks so short are correlated.

|  | Enthalpy (meV/atom) | V (Å³/atom) |
| --- | --- | --- |
| Crystal | 511.8 ± 9.0 | 16.571 ± 0.086 |
| Melt | 820.7 ± 12.8 | 22.685 ± 0.584 |

So the heat of melting at that temperature is 820.7 − 511.8 = 309 ± 16 meV per atom, and the volume changes by 22.685/16.571 − 1 = 37%. A melt that is thick at that temperature may not have had time to settle, which those errors leave out.

A surface takes away the barrier to melting, so such a melt was stacked on a slab of the crystal 32.5 Å thick, cut across the a axis where that leaves the least dipole. That gave 720 atoms, 54.8 Å long, with two interfaces of 246 Å². Copies settled for 4 ps at each temperature and then ran for 40 ps at zero pressure. Melting takes up heat and freezing gives it out, so the enthalpy shows which side grows. The table has it in meV per atom, from the mean of each run's first three values.

| Time (ps) | 1430 K | 1610 K | 1790 K | 1970 K | 2150 K | 2330 K |
| --- | --- | --- | --- | --- | --- | --- |
| 1 | 0.4 | -0.3 | 0.2 | 4.6 | -2.8 | -7.3 |
| 3 | 0.7 | 2.7 | -7.6 | -0.2 | -2.4 | -11.9 |
| 5 | -1.1 | -2.5 | 7.4 | -4.4 | 5.3 | 19.1 |
| 7 | -0.2 | -4.9 | -2.0 | 3.6 | 21.1 | 22.7 |
| 9 | 1.6 | -6.9 | -1.8 | 2.7 | 3.2 | 26.4 |
| 11 | 1.5 | -12.5 | -10.0 | 5.0 | 12.7 | 22.7 |
| 13 | 1.5 | -14.0 | -4.6 | 5.1 | 16.4 | 25.2 |
| 15 | -5.0 | -22.0 | -14.0 | -1.7 | 12.2 | 54.0 |
| 17 | 1.8 | -26.0 | 7.2 | 10.0 | 16.2 | 81.5 |
| 19 | -0.4 | -23.7 | -4.9 | 23.5 | 11.9 | 81.8 |
| 21 | 0.6 | -15.0 | 6.2 | 40.3 | 20.4 | 90.0 |
| 23 | 10.0 | -22.7 | -7.6 | 23.6 | 36.1 | 99.0 |
| 25 | -2.6 | -31.3 | -8.1 | 27.5 | 40.4 | 125.4 |
| 27 | -3.8 | -9.4 | -11.8 | 29.5 | 38.2 | 123.7 |
| 29 | -8.7 | -17.4 | -11.7 | 26.2 | 44.5 | 119.3 |
| 31 | 1.5 | -14.1 | -12.1 | 24.7 | 52.3 | 141.9 |
| 33 | -12.8 | -18.4 | -17.1 | 31.0 | 48.9 | 133.2 |
| 35 | -11.5 | -18.0 | -12.4 | 23.3 | 32.0 | 136.7 |
| 37 | -11.0 | -13.3 | -24.0 | 23.8 | 35.7 | 138.1 |
| 39 | -10.5 | -25.4 | -9.3 | 20.9 | 49.8 | 153.0 |

The mean of the last three values, over the heat of melting of 309 meV per atom, is the run's rise, which is about the share of the box that melted between those times. It misses what melted sooner, so it can be small in a hot run whose slab has gone. Its error is from the scatter between successive values, taken 1.6 times since they are correlated. The table also gives the share of each element's atoms in the slab that ended within 1.5 Å of where they began, and the share of the melt's atoms within 0.7 Å of the crystal's lattice, carried on beyond its faces, at the start and at the end. A run melts if its rise is over 6% and over twice its error. If instead no element kept 30% of its places, its slab counts as gone, by melting while it settled, provided that a colder run melted. Otherwise it has only left its places, as sliding would do too. It grows if half the melt ends on the lattice, or if the enthalpy fell by 6% and the share on the lattice rose by 10 points, since a cold melt also gives out heat by relaxing.

| T (K) | Rise (%) | O kept (%) | K kept (%) | Sb kept (%) | Au kept (%) | Tl kept (%) | Melt on the lattice (%) | Verdict |
| --- | --- | --- | --- | --- | --- | --- | --- | --- |
| 1430 | -4 ± 2 | 92 | 16 | 95 | 69 | 69 | 3 to 5 | steady |
| 1610 | -6 ± 2 | 91 | 22 | 100 | 31 | 62 | 2 to 4 | steady |
| 1790 | -5 ± 3 | 85 | 8 | 95 | 25 | 44 | 5 to 3 | steady |
| 1970 | 7 ± 2 | 60 | 0 | 76 | 0 | 6 | 2 to 6 | melts |
| 2150 | 13 ± 3 | 20 | 0 | 27 | 6 | 6 | 2 to 3 | melts |
| 2330 | 46 ± 4 | 1 | 0 | 0 | 0 | 0 | 2 to 5 | melts |

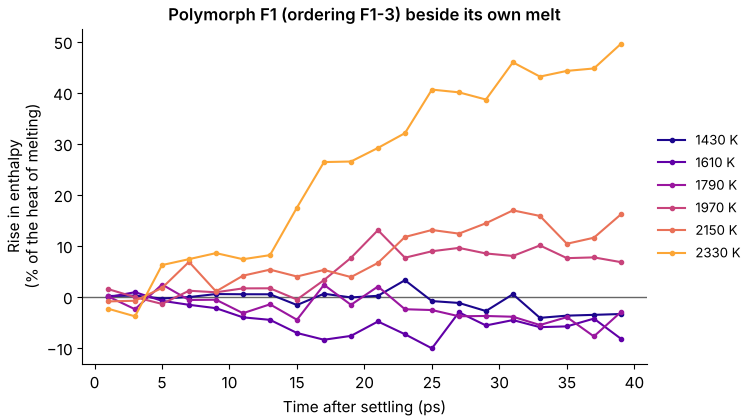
The enthalpy of a box of polymorph F1 (ordering F1-3) and its melt against time, at 6 temperatures, from each run's start and as a share of the heat of melting. A rising line is melting, and a falling one is growth or a relaxing melt. A level line is a slab that neither melts nor grows, or one that has already gone.

Beside its own melt it melted from 1970 K, and at 1790 K did not clearly melt in 40 ps. It was never seen to grow, so the melting point may be well below 1970 K, and below runs in which the slab stood. A complex crystal grows far more slowly than it melts, and a slab this thin can melt a little below the bulk. This is melting to a liquid of the same composition, and a real sample may first split into other compounds, which takes longer than any of these runs.

#### Runs at fixed temperatures

Independent runs began from the crystal at rest. Each settled for 10 ps and was measured for 20 ps at zero pressure, and then ran for 20 ps in its mean cell with a weak thermostat, so that the vibrations are undisturbed. The temperatures were chosen from the runs above. The enthalpy is measured from the crystal at rest, and errors are from five blocks.

| T set (K) | T found (K) | Enthalpy (meV/atom) | V (Å³/atom) | a (Å) | b (Å) | c (Å) | α (°) | β (°) | γ (°) |
| --- | --- | --- | --- | --- | --- | --- | --- | --- | --- |
| 300 | 297 | 77.8 ± 0.8 | 15.440 ± 0.008 | 9.255 ± 0.007 | 9.290 ± 0.006 | 12.747 ± 0.007 | 82.83 ± 0.03 | 77.26 ± 0.14 | 60.09 ± 0.03 |
| 675 | 682 | 180.0 ± 0.9 | 15.627 ± 0.018 | 9.289 ± 0.004 | 9.314 ± 0.012 | 12.811 ± 0.013 | 82.72 ± 0.12 | 77.44 ± 0.20 | 60.12 ± 0.04 |
| 1050 | 1053 | 282.4 ± 2.5 | 15.876 ± 0.021 | 9.304 ± 0.015 | 9.385 ± 0.015 | 12.896 ± 0.011 | 82.98 ± 0.20 | 77.71 ± 0.37 | 60.02 ± 0.14 |
| 1425 | 1432 | 391.5 ± 2.9 | 16.115 ± 0.020 | 9.366 ± 0.014 | 9.355 ± 0.024 | 13.066 ± 0.026 | 82.16 ± 0.31 | 76.89 ± 0.30 | 60.22 ± 0.16 |
| 1800 | 1785 | 510.0 ± 6.9 | 16.507 ± 0.042 | 9.437 ± 0.013 | 9.425 ± 0.016 | 13.341 ± 0.107 | 83.99 ± 1.09 | 75.50 ± 1.56 | 59.86 ± 0.22 |

A run that is still changing shows a drift. These are successive tenths of each measured stretch, as the enthalpy in meV per atom and V in Å³ per atom.

| Tenth | 300 K | 675 K | 1050 K | 1425 K | 1800 K |
| --- | --- | --- | --- | --- | --- |
| 1 | 75.6, 15.479 | 176.0, 15.552 | 279.6, 15.850 | 390.7, 16.211 | 508.2, 16.477 |
| 2 | 78.6, 15.462 | 182.0, 15.599 | 276.1, 15.870 | 396.4, 16.147 | 496.5, 16.482 |
| 3 | 76.4, 15.432 | 184.2, 15.678 | 279.7, 15.850 | 405.5, 16.164 | 505.6, 16.433 |
| 4 | 75.2, 15.422 | 179.1, 15.698 | 275.8, 15.820 | 391.8, 16.057 | 506.6, 16.409 |
| 5 | 78.8, 15.412 | 182.5, 15.679 | 289.2, 15.980 | 402.9, 16.095 | 484.5, 16.383 |
| 6 | 75.2, 15.445 | 179.9, 15.572 | 272.7, 15.926 | 381.6, 16.070 | 507.3, 16.489 |
| 7 | 80.8, 15.460 | 181.9, 15.591 | 284.5, 15.892 | 393.1, 16.194 | 538.5, 16.645 |
| 8 | 80.0, 15.419 | 181.4, 15.681 | 283.9, 15.867 | 390.7, 16.080 | 533.1, 16.661 |
| 9 | 78.2, 15.415 | 178.8, 15.594 | 291.2, 15.890 | 384.2, 16.081 | 518.9, 16.636 |
| 10 | 79.2, 15.455 | 174.8, 15.630 | 291.6, 15.811 | 377.7, 16.052 | 500.7, 16.455 |

Straight lines were put through the runs at 300, 675, 1050 and 1425 K. They take the two coldest runs, and further ones for as long as the framework stands, no element diffuses and the relaxed frame stays within 3 meV per atom of the coldest's (below). A line's slope is Σ (T − T̄) y / Σ (T − T̄)², where T is the temperature found and Σ (T − T̄)² = 712942 K². With y = ln V, the volume's expansion is 27.208/712942 = 38 ± 2 × 10⁻⁶/K. The same for a, b and c gives 10 ± 2, 8 ± 4 and 21 ± 4 × 10⁻⁶/K. With y the enthalpy in meV, the heat capacity is 196987/712942 = 0.2763 meV/K per atom, or 3.21 ± 0.04 k. The errors are from the blocks' errors, or from the points' scatter about the line where that is larger. These are means over that range with classical nuclei, and a classical harmonic crystal has exactly 3 k.

#### Whether it survives

The last frame of each run was relaxed at 0 K, cell and all. A crystal that only vibrated returns to its starting energy, one that gathered defects ends above it, and an end below it is a lower structure or distortion that this box can hold. The framework counts as standing if the order's mean over the atoms is over 0.2 and some element's is over 0.3.

| T (K) | O order | K order | Sb order | Au order | Tl order | Mean order | Relaxed energy (meV/atom) | Relaxed V (Å³/atom) | Atoms off their sites |
| --- | --- | --- | --- | --- | --- | --- | --- | --- | --- |
| 300 | 0.98 | 0.97 | 0.99 | 0.99 | 0.99 | 0.98 | 0.0 | 15.292 | 0 |
| 675 | 0.95 | 0.92 | 0.97 | 0.98 | 0.95 | 0.95 | 0.0 | 15.292 | 0 |
| 1050 | 0.91 | 0.88 | 0.95 | 0.96 | 0.94 | 0.92 | 0.0 | 15.292 | 0 |
| 1425 | 0.87 | 0.78 | 0.93 | 0.80 | 0.80 | 0.86 | 0.9 | 15.297 | 1 K, 1 Au, 1 Tl |
| 1800 | 0.82 | 0.54 | 0.90 | 0.08 | 0.14 | 0.75 | 15.6 | 15.455 | 10 K, 7 Au, 7 Tl |

The framework stood for 50 ps at 300, 675, 1050, 1425 and 1800 K. Relaxed at 0 K, the last frame from 300, 675 and 1050 K returned to the starting structure. That from 1800 K ended 15.6 meV per atom above the starting structure, with 24 atoms more than 0.7 Å from any starting site of their element, and 1425 K gave a higher state too. K diffused through the standing framework at 1800 K, with D = 6.1 × 10⁻⁶ cm²/s at 1800 K. Most Au atoms were at some time over 1 Å from their first site at 1800 K, though no D was resolved. Wide swings, groups that turn or tilt, and a few hops can each do that. Most Tl atoms were at some time over 1 Å from their first site at 1800 K, though no D was resolved. Wide swings, groups that turn or tilt, and a few hops can each do that.

#### Thermal motion

The atoms' paths were followed over the last 40 ps of each run.

The mean squared displacement of O, in Å²:

| Time (ps) | 300 K | 675 K | 1050 K | 1425 K | 1800 K |
| --- | --- | --- | --- | --- | --- |
| 0.05 | 0.029 | 0.068 | 0.110 | 0.151 | 0.204 |
| 0.10 | 0.036 | 0.088 | 0.145 | 0.202 | 0.281 |
| 0.15 | 0.037 | 0.087 | 0.141 | 0.196 | 0.275 |
| 0.25 | 0.043 | 0.105 | 0.181 | 0.256 | 0.361 |
| 0.45 | 0.036 | 0.094 | 0.157 | 0.226 | 0.337 |
| 0.75 | 0.035 | 0.087 | 0.150 | 0.220 | 0.350 |
| 1.35 | 0.038 | 0.097 | 0.162 | 0.223 | 0.321 |
| 2.30 | 0.036 | 0.091 | 0.155 | 0.214 | 0.334 |
| 4.00 | 0.038 | 0.088 | 0.151 | 0.220 | 0.336 |
| 6.00 | 0.035 | 0.090 | 0.150 | 0.211 | 0.349 |
| 8.00 | 0.040 | 0.087 | 0.147 | 0.210 | 0.366 |
| 10.00 | 0.035 | 0.088 | 0.160 | 0.212 | 0.365 |
| 12.00 | 0.038 | 0.083 | 0.152 | 0.213 | 0.346 |
| 14.00 | 0.036 | 0.088 | 0.162 | 0.213 | 0.348 |
| 16.00 | 0.037 | 0.089 | 0.153 | 0.208 | 0.356 |

The mean squared displacement of K, in Å²:

| Time (ps) | 300 K | 675 K | 1050 K | 1425 K | 1800 K |
| --- | --- | --- | --- | --- | --- |
| 0.05 | 0.040 | 0.093 | 0.144 | 0.188 | 0.248 |
| 0.10 | 0.098 | 0.231 | 0.367 | 0.494 | 0.669 |
| 0.15 | 0.108 | 0.265 | 0.444 | 0.633 | 0.904 |
| 0.25 | 0.080 | 0.205 | 0.378 | 0.590 | 0.960 |
| 0.45 | 0.082 | 0.217 | 0.381 | 0.593 | 1.108 |
| 0.75 | 0.074 | 0.190 | 0.359 | 0.618 | 1.323 |
| 1.35 | 0.080 | 0.207 | 0.383 | 0.613 | 1.621 |
| 2.30 | 0.075 | 0.198 | 0.367 | 0.640 | 2.045 |
| 4.00 | 0.082 | 0.190 | 0.372 | 0.680 | 2.742 |
| 6.00 | 0.073 | 0.189 | 0.361 | 0.704 | 3.750 |
| 8.00 | 0.080 | 0.189 | 0.358 | 0.703 | 4.699 |
| 10.00 | 0.081 | 0.192 | 0.362 | 0.759 | 5.366 |
| 12.00 | 0.081 | 0.192 | 0.348 | 0.732 | 6.240 |
| 14.00 | 0.076 | 0.187 | 0.373 | 0.795 | 6.634 |
| 16.00 | 0.078 | 0.207 | 0.380 | 0.789 | 7.147 |

The mean squared displacement of Sb, in Å²:

| Time (ps) | 300 K | 675 K | 1050 K | 1425 K | 1800 K |
| --- | --- | --- | --- | --- | --- |
| 0.05 | 0.010 | 0.023 | 0.036 | 0.048 | 0.063 |
| 0.10 | 0.020 | 0.049 | 0.077 | 0.105 | 0.142 |
| 0.15 | 0.027 | 0.065 | 0.105 | 0.145 | 0.197 |
| 0.25 | 0.027 | 0.066 | 0.113 | 0.159 | 0.227 |
| 0.45 | 0.022 | 0.060 | 0.098 | 0.141 | 0.216 |
| 0.75 | 0.021 | 0.052 | 0.091 | 0.138 | 0.236 |
| 1.35 | 0.022 | 0.060 | 0.101 | 0.140 | 0.202 |
| 2.30 | 0.020 | 0.055 | 0.095 | 0.133 | 0.214 |
| 4.00 | 0.022 | 0.053 | 0.090 | 0.136 | 0.217 |
| 6.00 | 0.020 | 0.053 | 0.086 | 0.127 | 0.228 |
| 8.00 | 0.023 | 0.051 | 0.089 | 0.126 | 0.236 |
| 10.00 | 0.020 | 0.055 | 0.099 | 0.131 | 0.233 |
| 12.00 | 0.023 | 0.048 | 0.091 | 0.128 | 0.214 |
| 14.00 | 0.022 | 0.051 | 0.101 | 0.131 | 0.233 |
| 16.00 | 0.021 | 0.054 | 0.091 | 0.127 | 0.234 |

The mean squared displacement of Au, in Å²:

| Time (ps) | 300 K | 675 K | 1050 K | 1425 K | 1800 K |
| --- | --- | --- | --- | --- | --- |
| 0.05 | 0.008 | 0.019 | 0.031 | 0.041 | 0.053 |
| 0.10 | 0.026 | 0.062 | 0.103 | 0.135 | 0.178 |
| 0.15 | 0.045 | 0.106 | 0.182 | 0.241 | 0.324 |
| 0.25 | 0.065 | 0.153 | 0.278 | 0.389 | 0.565 |
| 0.45 | 0.033 | 0.089 | 0.184 | 0.338 | 0.730 |
| 0.75 | 0.039 | 0.093 | 0.163 | 0.318 | 0.890 |
| 1.35 | 0.040 | 0.098 | 0.189 | 0.391 | 1.275 |
| 2.30 | 0.033 | 0.096 | 0.191 | 0.514 | 1.863 |
| 4.00 | 0.044 | 0.097 | 0.174 | 0.675 | 3.084 |
| 6.00 | 0.034 | 0.104 | 0.171 | 0.785 | 4.641 |
| 8.00 | 0.042 | 0.086 | 0.176 | 0.951 | 6.389 |
| 10.00 | 0.032 | 0.090 | 0.191 | 0.973 | 8.534 |
| 12.00 | 0.043 | 0.083 | 0.178 | 0.962 | 9.683 |
| 14.00 | 0.038 | 0.091 | 0.164 | 1.050 | 11.603 |
| 16.00 | 0.036 | 0.088 | 0.205 | 1.374 | 12.944 |

The mean squared displacement of Tl, in Å²:

| Time (ps) | 300 K | 675 K | 1050 K | 1425 K | 1800 K |
| --- | --- | --- | --- | --- | --- |
| 0.05 | 0.008 | 0.020 | 0.033 | 0.043 | 0.056 |
| 0.10 | 0.029 | 0.073 | 0.120 | 0.155 | 0.202 |
| 0.15 | 0.057 | 0.143 | 0.238 | 0.309 | 0.403 |
| 0.25 | 0.105 | 0.273 | 0.464 | 0.609 | 0.835 |
| 0.45 | 0.095 | 0.279 | 0.519 | 0.748 | 1.363 |
| 0.75 | 0.046 | 0.123 | 0.279 | 0.498 | 1.544 |
| 1.35 | 0.074 | 0.219 | 0.397 | 0.564 | 2.132 |
| 2.30 | 0.068 | 0.205 | 0.373 | 0.550 | 2.960 |
| 4.00 | 0.067 | 0.178 | 0.348 | 0.576 | 4.453 |
| 6.00 | 0.054 | 0.181 | 0.330 | 0.565 | 6.177 |
| 8.00 | 0.077 | 0.175 | 0.362 | 0.563 | 8.427 |
| 10.00 | 0.068 | 0.200 | 0.382 | 0.656 | 10.545 |
| 12.00 | 0.064 | 0.189 | 0.369 | 0.736 | 12.210 |
| 14.00 | 0.064 | 0.173 | 0.398 | 0.695 | 15.435 |
| 16.00 | 0.059 | 0.188 | 0.352 | 0.737 | 17.617 |

U is the variance of an atom's position along one direction, for the atoms that kept to one site, with their mean position over each picosecond within 1 Å of it, and B = 8π²U is the thermal factor that diffraction would measure. Their errors are from the scatter among copies of one site, and from how far the run was off its temperature, and are doubled, since the copies don't move independently. The counts and the furthest move compare an atom's mean position in the last picosecond with that in the first, so they leave out vibration and fast turning. D is a sixth of the slope of the mean squared displacement, between a tenth and four tenths of the run. It is resolved if it's over three times its error, from resampling the atoms, and ten atoms went beyond 2 Å, or if it's over twice its error and five went beyond 6 Å. The element then diffuses if two went beyond 6 Å, and otherwise D is an upper limit. Short of that, it changes place if any atom went beyond 2 Å, and strays if over a quarter of its atoms didn't keep to one site. Otherwise it vibrates, off its site if half its atoms ended over 0.5 Å from any.

| T (K) | Element | Atoms | Kept one site | Median from a site (Å) | U (Å²) | B (Å²) | Over 2 Å | Over 6 Å | Furthest (Å) | D (cm²/s) | Verdict |
| --- | --- | --- | --- | --- | --- | --- | --- | --- | --- | --- | --- |
| 300 | O | 144 | 144 | 0.02 | 0.0061 ± 0.0001 | 0.48 ± 0.01 | 0 | 0 | 0.1 | not resolved | vibrates |
| 300 | K | 32 | 32 | 0.02 | 0.0130 ± 0.0003 | 1.02 ± 0.02 | 0 | 0 | 0.1 | not resolved | vibrates |
| 300 | Sb | 48 | 48 | 0.01 | 0.0036 ± 0.0001 | 0.28 ± 0.01 | 0 | 0 | 0.0 | not resolved | vibrates |
| 300 | Au | 8 | 8 | 0.02 | 0.0064 ± 0.0004 | 0.51 ± 0.03 | 0 | 0 | 0.0 | not resolved | vibrates |
| 300 | Tl | 8 | 8 | 0.03 | 0.0115 ± 0.0006 | 0.91 ± 0.05 | 0 | 0 | 0.1 | not resolved | vibrates |
| 675 | O | 144 | 144 | 0.04 | 0.0149 ± 0.0003 | 1.18 ± 0.03 | 0 | 0 | 0.1 | not resolved | vibrates |
| 675 | K | 32 | 32 | 0.05 | 0.0331 ± 0.0013 | 2.61 ± 0.10 | 0 | 0 | 0.1 | not resolved | vibrates |
| 675 | Sb | 48 | 48 | 0.02 | 0.0089 ± 0.0002 | 0.70 ± 0.02 | 0 | 0 | 0.1 | not resolved | vibrates |
| 675 | Au | 8 | 8 | 0.03 | 0.0158 ± 0.0009 | 1.25 ± 0.07 | 0 | 0 | 0.1 | not resolved | vibrates |
| 675 | Tl | 8 | 8 | 0.06 | 0.0317 ± 0.0026 | 2.51 ± 0.20 | 0 | 0 | 0.1 | not resolved | vibrates |
| 1050 | O | 144 | 144 | 0.06 | 0.0251 ± 0.0002 | 1.98 ± 0.02 | 0 | 0 | 0.1 | not resolved | vibrates |
| 1050 | K | 32 | 32 | 0.08 | 0.0600 ± 0.0021 | 4.73 ± 0.16 | 0 | 0 | 0.2 | not resolved | vibrates |
| 1050 | Sb | 48 | 48 | 0.03 | 0.0149 ± 0.0002 | 1.18 ± 0.02 | 0 | 0 | 0.1 | not resolved | vibrates |
| 1050 | Au | 8 | 8 | 0.06 | 0.0296 ± 0.0017 | 2.34 ± 0.13 | 0 | 0 | 0.1 | not resolved | vibrates |
| 1050 | Tl | 8 | 8 | 0.08 | 0.0598 ± 0.0065 | 4.72 ± 0.52 | 0 | 0 | 0.2 | not resolved | vibrates |
| 1425 | O | 144 | 144 | 0.07 | 0.0360 ± 0.0005 | 2.84 ± 0.04 | 0 | 0 | 0.2 | not resolved | vibrates |
| 1425 | K | 32 | 27 | 0.11 | 0.0808 ± 0.0028 | 6.38 ± 0.22 | 0 | 0 | 1.6 | not resolved | vibrates |
| 1425 | Sb | 48 | 48 | 0.05 | 0.0220 ± 0.0005 | 1.74 ± 0.04 | 0 | 0 | 0.2 | not resolved | vibrates |
| 1425 | Au | 8 | 5 | 0.07 | 0.0426 ± 0.0032 | 3.36 ± 0.25 | 1 | 0 | 3.3 | not resolved | changes place |
| 1425 | Tl | 8 | 7 | 0.18 | 0.0925 ± 0.0083 | 7.31 ± 0.65 | 0 | 0 | 1.3 | not resolved | vibrates |
| 1800 | O | 144 | 144 | 0.14 | 0.0594 ± 0.0011 | 4.69 ± 0.09 | 0 | 0 | 0.7 | not resolved | vibrates |
| 1800 | K | 32 | 1 | 0.38 | none | none | 20 | 6 | 11.5 | 6.11e-6 ± 1.44e-6 | diffuses |
| 1800 | Sb | 48 | 48 | 0.12 | 0.0385 ± 0.0008 | 3.04 ± 0.07 | 0 | 0 | 0.4 | not resolved | vibrates |
| 1800 | Au | 8 | 0 | 2.65 | none | none | 7 | 2 | 6.7 | not resolved | changes place |
| 1800 | Tl | 8 | 0 | 3.00 | none | none | 7 | 4 | 8.2 | not resolved | changes place |

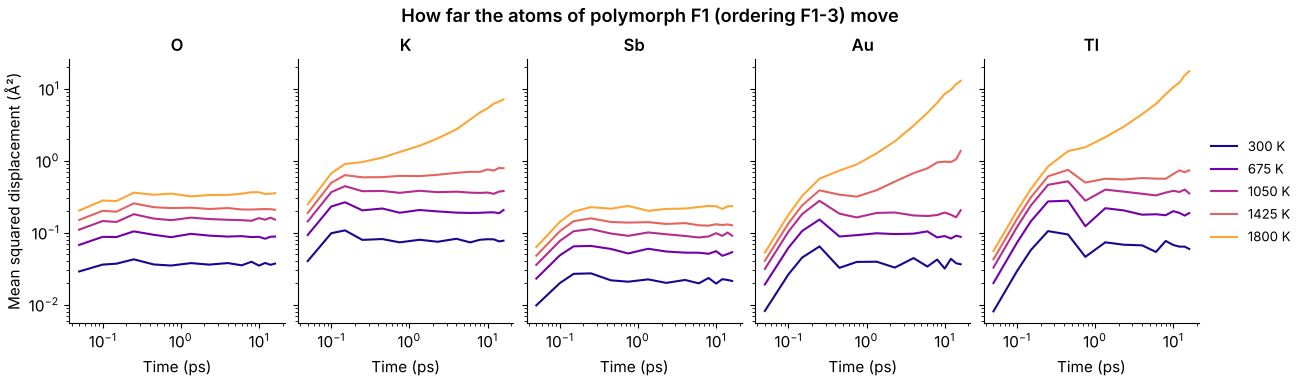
Each element's mean squared displacement against time in polymorph F1 (ordering F1-3), with no defects put in. A level line is bounded motion, such as vibration or a group's turning, and one that keeps rising is hopping, diffusion or the sliding of layers or chains.

#### Radial distributions

g(r) is the density of one element's atoms at a distance r from another's, over their mean density. It was gathered in the mean cell in steps of 0.05 Å, and is printed in steps of 0.1 Å from the first that isn't empty.

At 300 K:

| r (Å) | O–O | O–K | O–Sb | O–Au | O–Tl | K–K | K–Sb | K–Au | K–Tl | Sb–Sb | Sb–Au | Sb–Tl | Au–Au | Au–Tl | Tl–Tl |
| --- | --- | --- | --- | --- | --- | --- | --- | --- | --- | --- | --- | --- | --- | --- | --- |
| 1.85 | 0 | 0 | 0.41 | 0.01 | 0 | 0 | 0 | 0 | 0 | 0 | 0 | 0 | 0 | 0 | 0 |
| 1.95 | 0 | 0 | 17.04 | 2.91 | 0 | 0 | 0 | 0 | 0 | 0 | 0 | 0 | 0 | 0 | 0 |
| 2.05 | 0 | 0 | 12.61 | 6.42 | 0 | 0 | 0 | 0 | 0 | 0 | 0 | 0 | 0 | 0 | 0 |
| 2.15 | 0 | 0 | 0.78 | 0.63 | 0 | 0 | 0 | 0 | 0 | 0 | 0 | 0 | 0 | 0 | 0 |
| 2.25 | 0 | 0 | 0.01 | 0 | 0.01 | 0 | 0 | 0 | 0 | 0 | 0 | 0 | 0 | 0 | 0 |
| 2.35 | 0.03 | 0.18 | 0 | 0 | 0.12 | 0 | 0 | 0 | 0 | 0 | 0 | 0 | 0 | 0 | 0 |
| 2.45 | 1.11 | 1.50 | 0 | 0 | 1.08 | 0 | 0 | 0 | 0 | 0 | 0 | 0 | 0 | 0 | 0 |
| 2.55 | 1.91 | 3.50 | 0 | 0 | 2.94 | 0 | 0 | 0 | 0 | 0 | 0 | 0 | 0 | 0 | 0 |
| 2.65 | 0.53 | 3.25 | 0 | 0 | 2.81 | 0 | 0 | 0 | 0 | 0 | 0 | 0 | 0 | 0 | 0 |
| 2.75 | 2.31 | 2.64 | 0 | 0 | 2.01 | 0.01 | 0 | 0 | 0 | 0 | 0 | 0 | 0.24 | 0 | 0 |
| 2.85 | 4.48 | 2.36 | 0 | 0 | 1.37 | 0.03 | 0 | 0 | 0 | 0 | 0 | 0 | 0.68 | 0 | 0 |
| 2.95 | 3.33 | 1.69 | 0 | 0 | 1.22 | 0.50 | 0 | 0.05 | 0 | 0.70 | 0 | 0 | 5.23 | 0.53 | 0 |
| 3.05 | 2.21 | 0.81 | 0 | 0 | 1.36 | 2.40 | 0 | 0.54 | 0 | 10.73 | 0 | 0 | 12.67 | 1.77 | 0 |
| 3.15 | 1.33 | 0.41 | 0 | 0.04 | 1.16 | 5.49 | 0 | 1.16 | 0.16 | 6.95 | 0 | 0 | 10.99 | 6.04 | 1.66 |
| 3.25 | 0.36 | 0.40 | 0 | 0.23 | 0.89 | 6.24 | 0.01 | 2.07 | 0.30 | 0.87 | 0 | 0 | 6.30 | 8.12 | 5.39 |
| 3.35 | 0.13 | 0.68 | 0 | 0.87 | 0.79 | 4.49 | 0.27 | 1.69 | 0.61 | 0.01 | 0.15 | 0 | 1.82 | 7.81 | 10.99 |
| 3.45 | 0.39 | 0.92 | 0 | 2.00 | 0.77 | 1.91 | 1.24 | 1.65 | 0.79 | 0 | 1.78 | 0.12 | 0.15 | 7.27 | 8.23 |
| 3.55 | 0.71 | 0.93 | 0 | 3.29 | 0.97 | 0.58 | 1.89 | 1.39 | 1.67 | 0 | 5.38 | 0.69 | 0 | 4.60 | 3.53 |
| 3.65 | 0.89 | 0.70 | 0.12 | 3.27 | 1.04 | 0.16 | 2.13 | 1.42 | 1.87 | 0 | 7.51 | 1.49 | 0 | 3.94 | 1.94 |
| 3.75 | 0.81 | 0.45 | 0.98 | 2.46 | 0.85 | 0.04 | 1.88 | 1.07 | 1.80 | 0 | 3.48 | 1.41 | 0 | 3.62 | 0.26 |
| 3.85 | 1.10 | 0.33 | 2.78 | 1.60 | 0.50 | 0 | 2.93 | 0.67 | 1.40 | 0 | 0.42 | 1.37 | 0 | 1.99 | 0 |
| 3.95 | 1.74 | 0.39 | 2.94 | 1.16 | 0.25 | 0 | 5.50 | 0.52 | 0.93 | 0 | 0 | 2.98 | 0 | 1.01 | 0 |
| 4.05 | 0.75 | 0.63 | 1.08 | 1.13 | 0.27 | 0 | 5.82 | 0.45 | 0.37 | 0 | 0 | 5.97 | 0 | 0.28 | 0 |
| 4.15 | 0.21 | 1.03 | 0.13 | 0.86 | 0.56 | 0 | 2.73 | 0.65 | 0.17 | 0 | 0 | 6.94 | 0 | 0.05 | 0 |
| 4.25 | 0.19 | 1.22 | 0.01 | 0.57 | 0.89 | 0 | 0.85 | 0.56 | 0.08 | 0 | 0 | 3.69 | 0 | 0.21 | 0 |
| 4.35 | 0.16 | 1.27 | 0.02 | 0.78 | 1.22 | 0 | 0.56 | 0.27 | 0.01 | 0 | 0 | 1.42 | 0 | 0.97 | 0 |
| 4.45 | 0.15 | 1.19 | 0.36 | 1.18 | 1.16 | 0 | 1.01 | 0.14 | 0.07 | 0 | 0.06 | 1.04 | 0 | 1.81 | 0 |
| 4.55 | 0.25 | 0.93 | 1.88 | 0.63 | 0.90 | 0 | 1.95 | 0.04 | 0.16 | 0 | 0.42 | 1.55 | 0 | 2.40 | 0 |
| 4.65 | 0.36 | 0.82 | 2.43 | 0.89 | 0.79 | 0 | 2.38 | 0 | 0.36 | 0 | 1.45 | 1.43 | 0 | 2.35 | 0 |
| 4.75 | 0.58 | 1.50 | 0.96 | 1.23 | 1.14 | 0.02 | 1.73 | 0 | 0.61 | 0 | 2.56 | 1.25 | 0 | 2.50 | 0 |
| 4.85 | 0.79 | 2.75 | 0.21 | 0.85 | 2.11 | 0.04 | 0.81 | 0.02 | 0.74 | 0 | 2.69 | 0.91 | 0 | 2.47 | 0 |
| 4.95 | 1.04 | 3.06 | 0.51 | 0.33 | 2.91 | 0.13 | 0.34 | 0.04 | 0.95 | 0 | 2.08 | 1.16 | 0 | 1.92 | 0 |
| 5.05 | 1.39 | 2.08 | 1.33 | 0.04 | 2.84 | 0.59 | 0.30 | 0.10 | 0.93 | 0 | 1.00 | 0.61 | 0 | 1.37 | 0 |
| 5.15 | 1.93 | 1.19 | 1.84 | 0.05 | 1.91 | 1.62 | 0.33 | 0.17 | 0.89 | 0.25 | 0.25 | 0.28 | 0 | 0.42 | 0 |
| 5.25 | 2.60 | 0.74 | 1.58 | 0.24 | 1.01 | 3.09 | 0.32 | 0.30 | 1.05 | 2.80 | 0.06 | 0.07 | 0 | 0.10 | 0 |
| 5.35 | 2.91 | 0.63 | 1.05 | 0.79 | 0.59 | 3.66 | 0.29 | 0.29 | 0.85 | 6.21 | 0.25 | 0.01 | 0 | 0 | 0 |
| 5.45 | 1.98 | 0.71 | 0.84 | 1.43 | 0.44 | 2.88 | 0.33 | 0.36 | 0.36 | 3.17 | 1.29 | 0 | 0 | 0 | 0 |
| 5.55 | 0.87 | 0.78 | 0.64 | 1.83 | 0.41 | 1.76 | 0.36 | 0.20 | 0.19 | 0.41 | 2.56 | 0 | 0 | 0 | 0 |
| 5.65 | 0.48 | 0.77 | 0.46 | 1.64 | 0.41 | 0.95 | 0.47 | 0.13 | 0.16 | 0.01 | 3.26 | 0 | 0 | 0 | 0 |
| 5.75 | 0.27 | 0.83 | 0.42 | 1.57 | 0.49 | 0.62 | 0.48 | 0.19 | 0.19 | 0.02 | 3.17 | 0 | 0 | 0 | 0.17 |
| 5.85 | 0.13 | 1.17 | 0.41 | 1.67 | 0.78 | 0.53 | 0.44 | 0.65 | 0.34 | 0.11 | 2.42 | 0.04 | 0.21 | 0 | 0.38 |
| 5.95 | 0.12 | 1.32 | 0.44 | 1.57 | 1.16 | 0.64 | 0.39 | 1.33 | 0.42 | 0.40 | 1.32 | 0.09 | 1.09 | 0.05 | 1.09 |

At 675 K:

| r (Å) | O–O | O–K | O–Sb | O–Au | O–Tl | K–K | K–Sb | K–Au | K–Tl | Sb–Sb | Sb–Au | Sb–Tl | Au–Au | Au–Tl | Tl–Tl |
| --- | --- | --- | --- | --- | --- | --- | --- | --- | --- | --- | --- | --- | --- | --- | --- |
| 1.75 | 0 | 0 | 0.01 | 0 | 0 | 0 | 0 | 0 | 0 | 0 | 0 | 0 | 0 | 0 | 0 |
| 1.85 | 0 | 0 | 1.95 | 0.12 | 0 | 0 | 0 | 0 | 0 | 0 | 0 | 0 | 0 | 0 | 0 |
| 1.95 | 0 | 0 | 14.35 | 2.97 | 0 | 0 | 0 | 0 | 0 | 0 | 0 | 0 | 0 | 0 | 0 |
| 2.05 | 0 | 0 | 12.04 | 5.20 | 0 | 0 | 0 | 0 | 0 | 0 | 0 | 0 | 0 | 0 | 0 |
| 2.15 | 0 | 0 | 2.44 | 1.54 | 0 | 0 | 0 | 0 | 0 | 0 | 0 | 0 | 0 | 0 | 0 |
| 2.25 | 0.01 | 0.09 | 0.23 | 0.13 | 0.07 | 0 | 0 | 0 | 0 | 0 | 0 | 0 | 0 | 0 | 0 |
| 2.35 | 0.18 | 0.64 | 0.02 | 0.01 | 0.50 | 0 | 0 | 0 | 0 | 0 | 0 | 0 | 0 | 0 | 0 |
| 2.45 | 1.10 | 1.67 | 0 | 0 | 1.49 | 0 | 0 | 0 | 0 | 0 | 0 | 0 | 0 | 0 | 0 |
| 2.55 | 1.59 | 2.69 | 0 | 0 | 2.09 | 0 | 0 | 0 | 0 | 0 | 0 | 0 | 0 | 0 | 0 |
| 2.65 | 1.32 | 2.86 | 0 | 0 | 2.33 | 0 | 0 | 0 | 0 | 0 | 0 | 0 | 0.27 | 0 | 0 |
| 2.75 | 2.41 | 2.54 | 0 | 0 | 2.08 | 0.14 | 0 | 0.03 | 0 | 0 | 0 | 0 | 0.74 | 0.25 | 0 |
| 2.85 | 3.41 | 2.13 | 0 | 0 | 1.74 | 0.43 | 0 | 0.09 | 0 | 0.02 | 0 | 0 | 2.73 | 1.04 | 0 |
| 2.95 | 3.18 | 1.64 | 0 | 0.02 | 1.29 | 1.45 | 0 | 0.53 | 0 | 1.49 | 0 | 0 | 6.84 | 2.23 | 0.21 |
| 3.05 | 2.26 | 1.08 | 0 | 0.04 | 1.33 | 2.78 | 0 | 0.70 | 0.03 | 8.06 | 0 | 0 | 7.02 | 3.90 | 0.99 |
| 3.15 | 1.37 | 0.88 | 0 | 0.26 | 1.11 | 4.16 | 0.02 | 1.41 | 0.23 | 7.60 | 0 | 0 | 9.22 | 5.26 | 3.37 |
| 3.25 | 0.74 | 0.72 | 0 | 0.62 | 1.01 | 4.29 | 0.10 | 1.12 | 0.33 | 2.04 | 0.04 | 0.06 | 6.38 | 5.55 | 6.33 |
| 3.35 | 0.40 | 0.69 | 0 | 1.09 | 0.89 | 3.71 | 0.42 | 1.54 | 0.75 | 0.14 | 0.68 | 0.07 | 2.51 | 7.21 | 5.81 |
| 3.45 | 0.38 | 0.73 | 0.01 | 1.90 | 0.95 | 2.43 | 1.01 | 1.57 | 1.31 | 0 | 2.07 | 0.42 | 1.56 | 5.80 | 5.65 |
| 3.55 | 0.59 | 0.73 | 0.07 | 2.59 | 0.85 | 1.30 | 1.60 | 1.48 | 1.26 | 0 | 4.71 | 0.71 | 0.30 | 3.92 | 4.90 |
| 3.65 | 0.67 | 0.67 | 0.35 | 2.76 | 0.76 | 0.70 | 2.12 | 1.03 | 1.61 | 0 | 5.55 | 1.29 | 0.42 | 3.37 | 3.23 |
| 3.75 | 0.80 | 0.56 | 1.10 | 2.37 | 0.67 | 0.35 | 2.56 | 1.03 | 1.09 | 0 | 3.98 | 1.55 | 0.27 | 3.41 | 1.05 |
| 3.85 | 1.18 | 0.50 | 2.06 | 1.81 | 0.53 | 0.09 | 3.46 | 1.01 | 1.09 | 0 | 1.51 | 2.25 | 0 | 2.33 | 0.51 |
| 3.95 | 1.47 | 0.55 | 2.28 | 1.29 | 0.54 | 0.05 | 4.30 | 0.72 | 0.91 | 0 | 0.27 | 3.25 | 0 | 1.80 | 0 |
| 4.05 | 0.96 | 0.67 | 1.49 | 1.00 | 0.54 | 0.01 | 4.08 | 0.75 | 0.54 | 0 | 0.02 | 4.39 | 0 | 1.31 | 0.11 |
| 4.15 | 0.40 | 0.86 | 0.57 | 0.87 | 0.65 | 0.01 | 3.21 | 0.46 | 0.45 | 0 | 0.01 | 4.89 | 0 | 0.54 | 0 |
| 4.25 | 0.20 | 1.04 | 0.13 | 0.73 | 0.79 | 0 | 1.85 | 0.34 | 0.36 | 0 | 0 | 3.77 | 0 | 0.98 | 0 |
| 4.35 | 0.17 | 1.11 | 0.15 | 0.90 | 0.99 | 0.01 | 1.29 | 0.33 | 0.24 | 0 | 0.05 | 2.71 | 0 | 1.13 | 0 |
| 4.45 | 0.21 | 1.10 | 0.64 | 1.12 | 0.94 | 0 | 1.25 | 0.14 | 0.24 | 0 | 0.32 | 1.93 | 0 | 1.60 | 0 |
| 4.55 | 0.27 | 1.12 | 1.52 | 0.88 | 1.05 | 0.02 | 1.53 | 0.07 | 0.29 | 0 | 0.70 | 1.42 | 0 | 2.52 | 0 |
| 4.65 | 0.37 | 1.30 | 1.86 | 0.89 | 1.12 | 0.03 | 1.69 | 0.12 | 0.33 | 0 | 1.54 | 1.33 | 0 | 1.68 | 0 |
| 4.75 | 0.54 | 1.68 | 1.23 | 0.87 | 1.48 | 0.13 | 1.54 | 0.04 | 0.41 | 0 | 1.74 | 1.14 | 0 | 1.82 | 0 |
| 4.85 | 0.76 | 2.18 | 0.64 | 0.83 | 1.99 | 0.26 | 1.09 | 0.06 | 0.69 | 0 | 2.16 | 1.06 | 0 | 1.82 | 0 |
| 4.95 | 1.04 | 2.26 | 0.65 | 0.54 | 2.21 | 0.58 | 0.79 | 0.08 | 0.79 | 0 | 1.77 | 0.89 | 0 | 2.02 | 0 |
| 5.05 | 1.40 | 2.01 | 1.03 | 0.21 | 2.37 | 1.15 | 0.50 | 0.05 | 0.85 | 0.10 | 1.27 | 0.55 | 0 | 1.31 | 0 |
| 5.15 | 1.87 | 1.51 | 1.33 | 0.21 | 1.86 | 1.54 | 0.35 | 0.13 | 0.95 | 0.73 | 0.76 | 0.46 | 0 | 0.88 | 0 |
| 5.25 | 2.30 | 1.05 | 1.45 | 0.40 | 1.29 | 2.25 | 0.30 | 0.19 | 0.84 | 2.51 | 0.44 | 0.31 | 0 | 0.41 | 0 |
| 5.35 | 2.41 | 0.83 | 1.21 | 0.82 | 0.88 | 2.40 | 0.31 | 0.28 | 0.77 | 4.31 | 0.67 | 0.08 | 0 | 0.33 | 0 |
| 5.45 | 2.01 | 0.72 | 0.97 | 1.24 | 0.61 | 2.23 | 0.35 | 0.25 | 0.56 | 3.60 | 1.31 | 0.06 | 0.06 | 0 | 0 |
| 5.55 | 1.29 | 0.77 | 0.76 | 1.55 | 0.51 | 1.91 | 0.41 | 0.24 | 0.37 | 1.38 | 2.23 | 0.01 | 0 | 0 | 0.06 |
| 5.65 | 0.72 | 0.80 | 0.58 | 1.64 | 0.53 | 1.45 | 0.40 | 0.29 | 0.37 | 0.26 | 2.64 | 0.03 | 0.12 | 0.06 | 0.18 |
| 5.75 | 0.36 | 0.93 | 0.45 | 1.56 | 0.59 | 1.15 | 0.40 | 0.48 | 0.42 | 0.07 | 2.79 | 0.04 | 0.28 | 0.11 | 0.28 |
| 5.85 | 0.22 | 1.00 | 0.46 | 1.56 | 0.86 | 1.02 | 0.39 | 0.61 | 0.29 | 0.11 | 2.14 | 0.18 | 0.33 | 0.14 | 0.65 |
| 5.95 | 0.19 | 1.06 | 0.56 | 1.56 | 0.98 | 0.78 | 0.37 | 1.16 | 0.48 | 0.43 | 1.46 | 0.25 | 0.69 | 0.42 | 1.42 |

At 1050 K:

| r (Å) | O–O | O–K | O–Sb | O–Au | O–Tl | K–K | K–Sb | K–Au | K–Tl | Sb–Sb | Sb–Au | Sb–Tl | Au–Au | Au–Tl | Tl–Tl |
| --- | --- | --- | --- | --- | --- | --- | --- | --- | --- | --- | --- | --- | --- | --- | --- |
| 1.75 | 0 | 0 | 0.05 | 0 | 0 | 0 | 0 | 0 | 0 | 0 | 0 | 0 | 0 | 0 | 0 |
| 1.85 | 0 | 0 | 3.06 | 0.21 | 0 | 0 | 0 | 0 | 0 | 0 | 0 | 0 | 0 | 0 | 0 |
| 1.95 | 0 | 0 | 12.47 | 3.02 | 0 | 0 | 0 | 0 | 0 | 0 | 0 | 0 | 0 | 0 | 0 |
| 2.05 | 0 | 0 | 11.09 | 3.93 | 0.01 | 0 | 0 | 0 | 0 | 0 | 0 | 0 | 0 | 0 | 0 |
| 2.15 | 0 | 0.02 | 3.65 | 2.30 | 0.07 | 0 | 0 | 0 | 0 | 0 | 0 | 0 | 0 | 0 | 0 |
| 2.25 | 0.03 | 0.24 | 0.81 | 0.50 | 0.16 | 0 | 0 | 0 | 0 | 0 | 0 | 0 | 0 | 0 | 0 |
| 2.35 | 0.27 | 0.87 | 0.13 | 0.05 | 0.87 | 0 | 0 | 0 | 0 | 0 | 0 | 0 | 0 | 0 | 0 |
| 2.45 | 1.03 | 1.70 | 0.01 | 0 | 1.50 | 0 | 0 | 0 | 0 | 0 | 0 | 0 | 0 | 0 | 0 |
| 2.55 | 1.66 | 2.21 | 0.01 | 0 | 1.97 | 0 | 0 | 0.04 | 0 | 0 | 0 | 0 | 0 | 0 | 0 |
| 2.65 | 1.69 | 2.51 | 0 | 0 | 1.65 | 0.10 | 0 | 0 | 0 | 0 | 0 | 0 | 0 | 0.13 | 0 |
| 2.75 | 2.28 | 2.31 | 0 | 0.01 | 1.87 | 0.31 | 0 | 0.06 | 0 | 0 | 0 | 0 | 2.49 | 0.51 | 0 |
| 2.85 | 2.89 | 2.03 | 0 | 0.01 | 1.58 | 0.68 | 0 | 0.35 | 0 | 0.06 | 0 | 0 | 4.18 | 1.18 | 0 |
| 2.95 | 2.89 | 1.68 | 0 | 0.07 | 1.51 | 1.71 | 0 | 0.60 | 0.08 | 1.68 | 0 | 0 | 6.91 | 3.37 | 0.43 |
| 3.05 | 2.28 | 1.33 | 0 | 0.13 | 1.31 | 2.64 | 0 | 1.09 | 0.08 | 6.72 | 0.02 | 0 | 7.54 | 3.97 | 0.62 |
| 3.15 | 1.51 | 1.02 | 0 | 0.33 | 1.29 | 3.34 | 0.06 | 0.95 | 0.17 | 7.45 | 0.05 | 0 | 6.71 | 5.73 | 1.90 |
| 3.25 | 0.94 | 0.88 | 0 | 0.69 | 1.16 | 3.32 | 0.16 | 1.44 | 0.43 | 2.98 | 0.10 | 0.04 | 5.03 | 4.74 | 6.11 |
| 3.35 | 0.60 | 0.77 | 0.01 | 1.10 | 0.89 | 3.26 | 0.44 | 1.22 | 0.84 | 0.52 | 0.76 | 0.15 | 3.21 | 5.84 | 6.26 |
| 3.45 | 0.49 | 0.77 | 0.04 | 1.70 | 0.88 | 2.41 | 0.96 | 1.07 | 0.92 | 0.04 | 2.33 | 0.45 | 1.75 | 4.22 | 5.57 |
| 3.55 | 0.50 | 0.65 | 0.16 | 2.35 | 0.87 | 1.75 | 1.51 | 1.15 | 1.52 | 0.01 | 3.78 | 0.69 | 1.05 | 4.06 | 4.98 |
| 3.65 | 0.59 | 0.60 | 0.49 | 2.36 | 0.75 | 1.06 | 2.22 | 1.10 | 1.08 | 0 | 4.84 | 1.11 | 0.28 | 3.56 | 3.27 |
| 3.75 | 0.75 | 0.59 | 1.04 | 2.27 | 0.62 | 0.68 | 2.79 | 1.16 | 1.16 | 0 | 3.84 | 1.65 | 0.13 | 3.71 | 1.48 |
| 3.85 | 1.12 | 0.61 | 1.66 | 1.92 | 0.61 | 0.34 | 3.40 | 0.91 | 0.94 | 0 | 2.08 | 2.77 | 0 | 2.50 | 0.64 |
| 3.95 | 1.30 | 0.64 | 1.84 | 1.35 | 0.59 | 0.18 | 3.67 | 0.65 | 0.84 | 0 | 0.70 | 3.27 | 0 | 2.31 | 0.61 |
| 4.05 | 1.02 | 0.71 | 1.54 | 1.11 | 0.63 | 0.07 | 3.58 | 0.82 | 0.50 | 0 | 0.35 | 3.69 | 0 | 1.33 | 0.12 |
| 4.15 | 0.58 | 0.85 | 0.88 | 0.92 | 0.72 | 0.03 | 2.78 | 0.55 | 0.63 | 0 | 0.08 | 4.10 | 0 | 1.60 | 0.11 |
| 4.25 | 0.32 | 0.88 | 0.40 | 0.78 | 0.75 | 0.03 | 2.32 | 0.59 | 0.54 | 0 | 0.05 | 3.38 | 0 | 1.57 | 0 |
| 4.35 | 0.23 | 1.03 | 0.32 | 0.97 | 0.89 | 0.04 | 1.69 | 0.31 | 0.46 | 0 | 0.10 | 2.88 | 0 | 1.26 | 0 |
| 4.45 | 0.24 | 1.08 | 0.71 | 1.13 | 0.95 | 0.05 | 1.57 | 0.24 | 0.26 | 0 | 0.34 | 2.23 | 0 | 1.63 | 0 |
| 4.55 | 0.29 | 1.26 | 1.32 | 1.05 | 1.08 | 0.12 | 1.49 | 0.15 | 0.34 | 0 | 0.75 | 1.85 | 0 | 0.92 | 0 |
| 4.65 | 0.38 | 1.42 | 1.57 | 0.85 | 1.34 | 0.15 | 1.49 | 0.11 | 0.34 | 0 | 1.26 | 1.44 | 0 | 2.11 | 0 |
| 4.75 | 0.54 | 1.68 | 1.31 | 0.80 | 1.62 | 0.26 | 1.31 | 0.07 | 0.60 | 0 | 1.72 | 1.18 | 0 | 1.72 | 0 |
| 4.85 | 0.72 | 1.92 | 0.93 | 0.80 | 1.75 | 0.53 | 1.19 | 0.04 | 0.48 | 0 | 1.72 | 1.09 | 0 | 2.06 | 0 |
| 4.95 | 1.02 | 1.98 | 0.76 | 0.51 | 1.95 | 0.66 | 0.93 | 0.11 | 0.63 | 0.04 | 1.70 | 0.80 | 0 | 1.36 | 0 |
| 5.05 | 1.36 | 1.80 | 0.90 | 0.38 | 1.89 | 1.06 | 0.67 | 0.09 | 0.74 | 0.20 | 1.30 | 0.76 | 0 | 1.19 | 0 |
| 5.15 | 1.72 | 1.50 | 1.10 | 0.39 | 1.65 | 1.46 | 0.49 | 0.11 | 0.77 | 0.86 | 1.00 | 0.50 | 0 | 0.71 | 0 |
| 5.25 | 2.07 | 1.23 | 1.19 | 0.48 | 1.51 | 1.80 | 0.40 | 0.15 | 0.86 | 2.18 | 0.79 | 0.36 | 0 | 0.76 | 0 |
| 5.35 | 2.13 | 0.96 | 1.16 | 0.86 | 1.08 | 1.87 | 0.38 | 0.23 | 0.75 | 3.47 | 0.91 | 0.24 | 0 | 0.53 | 0 |
| 5.45 | 1.92 | 0.89 | 1.06 | 1.18 | 0.81 | 1.90 | 0.32 | 0.23 | 0.67 | 3.29 | 1.34 | 0.09 | 0.06 | 0.26 | 0 |
| 5.55 | 1.49 | 0.84 | 0.87 | 1.36 | 0.64 | 1.93 | 0.33 | 0.32 | 0.52 | 2.05 | 1.82 | 0.06 | 0 | 0.31 | 0.25 |
| 5.65 | 0.98 | 0.85 | 0.70 | 1.45 | 0.63 | 1.60 | 0.35 | 0.42 | 0.48 | 0.75 | 2.43 | 0.04 | 0.06 | 0.15 | 0.24 |
| 5.75 | 0.58 | 0.92 | 0.57 | 1.53 | 0.71 | 1.41 | 0.41 | 0.52 | 0.53 | 0.21 | 2.31 | 0.09 | 0.17 | 0.17 | 0.52 |
| 5.85 | 0.36 | 0.97 | 0.54 | 1.52 | 0.79 | 1.22 | 0.42 | 0.80 | 0.46 | 0.21 | 2.06 | 0.19 | 0.28 | 0.17 | 0.28 |
| 5.95 | 0.26 | 0.95 | 0.65 | 1.50 | 0.94 | 1.02 | 0.44 | 1.00 | 0.50 | 0.42 | 1.57 | 0.26 | 1.44 | 0.40 | 0.96 |

At 1425 K:

| r (Å) | O–O | O–K | O–Sb | O–Au | O–Tl | K–K | K–Sb | K–Au | K–Tl | Sb–Sb | Sb–Au | Sb–Tl | Au–Au | Au–Tl | Tl–Tl |
| --- | --- | --- | --- | --- | --- | --- | --- | --- | --- | --- | --- | --- | --- | --- | --- |
| 1.75 | 0 | 0 | 0.12 | 0 | 0 | 0 | 0 | 0 | 0 | 0 | 0 | 0 | 0 | 0 | 0 |
| 1.85 | 0 | 0 | 3.66 | 0.39 | 0 | 0 | 0 | 0 | 0 | 0 | 0 | 0 | 0 | 0 | 0 |
| 1.95 | 0 | 0 | 11.55 | 2.70 | 0 | 0 | 0 | 0 | 0 | 0 | 0 | 0 | 0 | 0 | 0 |
| 2.05 | 0 | 0.01 | 10.30 | 3.57 | 0.05 | 0 | 0 | 0 | 0 | 0 | 0 | 0 | 0 | 0 | 0 |
| 2.15 | 0 | 0.04 | 4.28 | 2.31 | 0.08 | 0 | 0 | 0 | 0 | 0 | 0 | 0 | 0 | 0 | 0 |
| 2.25 | 0.04 | 0.28 | 1.19 | 0.76 | 0.44 | 0 | 0 | 0 | 0 | 0 | 0 | 0 | 0 | 0 | 0 |
| 2.35 | 0.35 | 0.90 | 0.33 | 0.23 | 0.93 | 0 | 0 | 0 | 0 | 0 | 0 | 0 | 0 | 0 | 0 |
| 2.45 | 1.05 | 1.65 | 0.07 | 0.04 | 1.34 | 0 | 0 | 0.04 | 0 | 0 | 0 | 0 | 0.31 | 0 | 0 |
| 2.55 | 1.62 | 2.16 | 0.02 | 0.03 | 1.61 | 0.04 | 0 | 0.04 | 0 | 0 | 0 | 0 | 0.30 | 0.58 | 0 |
| 2.65 | 1.84 | 2.27 | 0.01 | 0.02 | 1.62 | 0.21 | 0 | 0 | 0 | 0 | 0 | 0 | 1.64 | 0.55 | 0 |
| 2.75 | 2.24 | 2.18 | 0 | 0.03 | 1.64 | 0.50 | 0 | 0.06 | 0.03 | 0 | 0 | 0 | 4.30 | 0.63 | 0.25 |
| 2.85 | 2.75 | 1.90 | 0 | 0.06 | 1.64 | 0.90 | 0 | 0.53 | 0.03 | 0.13 | 0 | 0 | 4.97 | 2.61 | 0.24 |
| 2.95 | 2.69 | 1.67 | 0 | 0.12 | 1.47 | 1.64 | 0 | 0.94 | 0.22 | 1.76 | 0 | 0 | 5.10 | 2.98 | 0.43 |
| 3.05 | 2.20 | 1.48 | 0 | 0.28 | 1.27 | 2.15 | 0.04 | 0.72 | 0.56 | 6.13 | 0 | 0.02 | 7.87 | 3.61 | 0.81 |
| 3.15 | 1.60 | 1.09 | 0 | 0.42 | 1.23 | 2.85 | 0.12 | 0.58 | 0.61 | 7.04 | 0.05 | 0.03 | 3.89 | 4.07 | 1.94 |
| 3.25 | 1.04 | 1.05 | 0 | 0.61 | 1.13 | 2.87 | 0.27 | 0.70 | 0.82 | 3.43 | 0.27 | 0.08 | 5.49 | 3.26 | 2.55 |
| 3.35 | 0.75 | 0.87 | 0.02 | 1.08 | 0.97 | 2.89 | 0.53 | 0.88 | 1.29 | 0.94 | 0.90 | 0.30 | 2.74 | 4.70 | 5.67 |
| 3.45 | 0.53 | 0.77 | 0.07 | 1.35 | 0.95 | 2.44 | 0.91 | 0.89 | 1.13 | 0.19 | 2.10 | 0.58 | 2.90 | 5.98 | 3.71 |
| 3.55 | 0.51 | 0.64 | 0.21 | 1.88 | 0.96 | 1.82 | 1.47 | 1.07 | 1.00 | 0.03 | 3.28 | 0.83 | 0.46 | 5.34 | 3.35 |
| 3.65 | 0.55 | 0.69 | 0.50 | 2.01 | 0.72 | 1.29 | 2.03 | 1.21 | 0.99 | 0 | 4.02 | 1.53 | 0.29 | 4.62 | 2.91 |
| 3.75 | 0.72 | 0.60 | 0.99 | 2.17 | 0.61 | 0.87 | 2.65 | 0.96 | 0.84 | 0 | 3.53 | 1.61 | 0.27 | 3.07 | 2.33 |
| 3.85 | 1.05 | 0.63 | 1.49 | 1.95 | 0.67 | 0.59 | 3.19 | 0.84 | 1.03 | 0 | 2.45 | 2.54 | 0.26 | 3.10 | 2.34 |
| 3.95 | 1.21 | 0.63 | 1.69 | 1.77 | 0.64 | 0.33 | 3.28 | 0.86 | 0.85 | 0 | 1.58 | 3.10 | 0 | 2.83 | 1.85 |
| 4.05 | 1.01 | 0.67 | 1.45 | 1.40 | 0.61 | 0.20 | 3.33 | 0.76 | 0.44 | 0 | 0.56 | 3.15 | 0 | 2.24 | 1.17 |
| 4.15 | 0.64 | 0.78 | 0.98 | 0.94 | 0.75 | 0.06 | 2.96 | 0.56 | 0.57 | 0 | 0.25 | 2.93 | 0 | 1.79 | 0.23 |
| 4.25 | 0.41 | 0.88 | 0.60 | 0.99 | 0.82 | 0.13 | 2.35 | 0.72 | 0.49 | 0 | 0.15 | 2.90 | 0 | 1.76 | 0.43 |
| 4.35 | 0.31 | 0.96 | 0.52 | 0.91 | 0.92 | 0.08 | 2.02 | 0.53 | 0.34 | 0 | 0.22 | 2.76 | 0 | 1.07 | 0.31 |
| 4.45 | 0.28 | 1.11 | 0.75 | 1.01 | 1.11 | 0.10 | 1.79 | 0.51 | 0.44 | 0 | 0.53 | 2.30 | 0 | 0.87 | 0 |
| 4.55 | 0.31 | 1.24 | 1.23 | 1.02 | 1.20 | 0.17 | 1.61 | 0.38 | 0.36 | 0 | 0.60 | 1.81 | 0 | 1.44 | 0.09 |
| 4.65 | 0.41 | 1.45 | 1.45 | 0.86 | 1.27 | 0.30 | 1.47 | 0.46 | 0.37 | 0 | 0.99 | 1.66 | 0 | 0.85 | 0.09 |
| 4.75 | 0.51 | 1.67 | 1.31 | 0.80 | 1.47 | 0.45 | 1.36 | 0.38 | 0.31 | 0 | 1.46 | 1.39 | 0 | 1.66 | 0 |
| 4.85 | 0.71 | 1.80 | 0.99 | 0.76 | 1.62 | 0.55 | 1.14 | 0.35 | 0.35 | 0 | 1.74 | 1.25 | 0 | 1.35 | 0.08 |
| 4.95 | 0.97 | 1.91 | 0.84 | 0.67 | 1.71 | 0.82 | 0.94 | 0.25 | 0.56 | 0.05 | 1.52 | 0.99 | 0 | 1.18 | 0 |
| 5.05 | 1.27 | 1.73 | 0.87 | 0.51 | 1.69 | 1.10 | 0.80 | 0.35 | 0.58 | 0.28 | 1.37 | 0.82 | 0 | 0.57 | 0 |
| 5.15 | 1.58 | 1.50 | 0.94 | 0.47 | 1.50 | 1.40 | 0.60 | 0.24 | 0.70 | 0.94 | 1.06 | 0.62 | 0 | 0.80 | 0.22 |
| 5.25 | 1.89 | 1.26 | 1.03 | 0.58 | 1.45 | 1.52 | 0.41 | 0.16 | 0.60 | 1.84 | 0.96 | 0.55 | 0 | 0.66 | 0.07 |
| 5.35 | 2.05 | 1.10 | 1.08 | 0.84 | 1.19 | 1.74 | 0.33 | 0.27 | 0.82 | 3.22 | 0.91 | 0.46 | 0.07 | 0.47 | 0.13 |
| 5.45 | 1.93 | 0.93 | 1.02 | 0.99 | 1.01 | 1.56 | 0.31 | 0.30 | 0.70 | 3.10 | 1.32 | 0.28 | 0.13 | 0.48 | 0.26 |
| 5.55 | 1.57 | 0.84 | 0.90 | 1.16 | 0.86 | 1.63 | 0.27 | 0.27 | 0.63 | 2.27 | 1.56 | 0.27 | 0.25 | 0.44 | 0.50 |
| 5.65 | 1.12 | 0.91 | 0.79 | 1.40 | 0.86 | 1.58 | 0.26 | 0.42 | 0.68 | 1.01 | 2.10 | 0.20 | 0.30 | 0.72 | 0.66 |
| 5.75 | 0.76 | 0.90 | 0.67 | 1.43 | 0.82 | 1.37 | 0.31 | 0.58 | 0.60 | 0.41 | 2.30 | 0.26 | 0.70 | 0.67 | 1.05 |
| 5.85 | 0.46 | 0.95 | 0.66 | 1.47 | 0.85 | 1.20 | 0.38 | 0.65 | 0.54 | 0.27 | 2.09 | 0.32 | 0.73 | 0.70 | 0.84 |
| 5.95 | 0.36 | 0.93 | 0.69 | 1.52 | 0.84 | 1.07 | 0.46 | 0.81 | 0.57 | 0.39 | 1.80 | 0.44 | 1.14 | 0.73 | 1.09 |

At 1800 K:

| r (Å) | O–O | O–K | O–Sb | O–Au | O–Tl | K–K | K–Sb | K–Au | K–Tl | Sb–Sb | Sb–Au | Sb–Tl | Au–Au | Au–Tl | Tl–Tl |
| --- | --- | --- | --- | --- | --- | --- | --- | --- | --- | --- | --- | --- | --- | --- | --- |
| 1.75 | 0 | 0 | 0.36 | 0.02 | 0 | 0 | 0 | 0 | 0 | 0 | 0 | 0 | 0 | 0 | 0 |
| 1.85 | 0 | 0 | 4.24 | 0.62 | 0 | 0 | 0 | 0 | 0 | 0 | 0 | 0 | 0 | 0 | 0 |
| 1.95 | 0 | 0 | 10.46 | 1.91 | 0.01 | 0 | 0 | 0 | 0 | 0 | 0 | 0 | 0 | 0 | 0 |
| 2.05 | 0 | 0.01 | 9.43 | 3.02 | 0.08 | 0 | 0 | 0 | 0 | 0 | 0 | 0 | 0 | 0 | 0 |
| 2.15 | 0.01 | 0.13 | 4.78 | 2.51 | 0.28 | 0 | 0 | 0 | 0 | 0 | 0 | 0 | 0 | 0 | 0 |
| 2.25 | 0.09 | 0.46 | 1.79 | 1.15 | 0.61 | 0 | 0 | 0 | 0 | 0 | 0 | 0 | 0 | 0 | 0 |
| 2.35 | 0.41 | 1.07 | 0.62 | 0.45 | 1.10 | 0.02 | 0 | 0 | 0 | 0 | 0 | 0 | 0 | 0 | 0 |
| 2.45 | 0.99 | 1.57 | 0.17 | 0.35 | 1.46 | 0.04 | 0 | 0 | 0 | 0 | 0 | 0 | 0.32 | 0.16 | 0 |
| 2.55 | 1.65 | 1.89 | 0.09 | 0.18 | 1.51 | 0.11 | 0 | 0.04 | 0 | 0 | 0 | 0 | 2.11 | 0.76 | 0 |
| 2.65 | 2.02 | 2.15 | 0.03 | 0.10 | 1.44 | 0.32 | 0 | 0.21 | 0.04 | 0 | 0.02 | 0 | 4.76 | 1.67 | 0 |
| 2.75 | 2.24 | 1.78 | 0 | 0.09 | 1.52 | 0.58 | 0 | 0.36 | 0.06 | 0 | 0 | 0 | 8.64 | 3.65 | 0.26 |
| 2.85 | 2.49 | 1.71 | 0 | 0.22 | 1.46 | 0.86 | 0 | 0.30 | 0.33 | 0.33 | 0.06 | 0 | 7.06 | 4.62 | 0.73 |
| 2.95 | 2.43 | 1.54 | 0.01 | 0.33 | 1.24 | 1.30 | 0.01 | 0.65 | 0.51 | 2.00 | 0.07 | 0.02 | 5.88 | 4.20 | 0.91 |
| 3.05 | 2.15 | 1.34 | 0 | 0.37 | 1.09 | 1.99 | 0.06 | 0.69 | 0.77 | 4.92 | 0.19 | 0 | 5.52 | 3.51 | 1.48 |
| 3.15 | 1.66 | 1.25 | 0 | 0.62 | 1.07 | 1.87 | 0.19 | 0.58 | 0.97 | 6.26 | 0.25 | 0.16 | 6.77 | 3.68 | 2.20 |
| 3.25 | 1.19 | 1.06 | 0.02 | 0.80 | 1.02 | 2.04 | 0.30 | 0.70 | 0.79 | 4.18 | 0.74 | 0.29 | 5.43 | 3.93 | 2.79 |
| 3.35 | 0.87 | 0.94 | 0.04 | 1.09 | 1.02 | 2.31 | 0.68 | 0.55 | 1.10 | 1.66 | 1.62 | 0.46 | 4.96 | 2.73 | 2.80 |
| 3.45 | 0.66 | 0.93 | 0.12 | 1.44 | 0.97 | 2.39 | 0.90 | 0.71 | 1.06 | 0.38 | 1.93 | 0.73 | 2.32 | 2.99 | 2.47 |
| 3.55 | 0.54 | 0.80 | 0.26 | 1.66 | 0.95 | 1.68 | 1.43 | 0.96 | 1.29 | 0.13 | 2.87 | 1.07 | 2.35 | 3.13 | 2.51 |
| 3.65 | 0.56 | 0.73 | 0.57 | 1.73 | 0.83 | 1.45 | 1.88 | 0.42 | 1.52 | 0.02 | 3.10 | 1.59 | 1.33 | 2.53 | 2.36 |
| 3.75 | 0.71 | 0.67 | 0.92 | 1.85 | 0.82 | 1.18 | 2.37 | 0.58 | 0.91 | 0.01 | 3.27 | 2.04 | 1.55 | 3.51 | 1.54 |
| 3.85 | 0.94 | 0.65 | 1.23 | 1.70 | 0.78 | 0.93 | 2.92 | 0.48 | 1.00 | 0 | 2.59 | 2.53 | 1.20 | 1.80 | 1.48 |
| 3.95 | 1.09 | 0.68 | 1.38 | 1.52 | 0.81 | 0.77 | 3.05 | 0.63 | 0.84 | 0 | 1.53 | 2.43 | 0.38 | 2.47 | 0.76 |
| 4.05 | 0.98 | 0.76 | 1.42 | 1.22 | 0.75 | 0.68 | 2.98 | 0.63 | 0.47 | 0 | 0.98 | 2.84 | 0.24 | 1.93 | 1.21 |
| 4.15 | 0.72 | 0.71 | 1.09 | 1.13 | 0.78 | 0.49 | 2.69 | 0.60 | 0.53 | 0 | 0.58 | 2.46 | 0.12 | 1.61 | 1.49 |
| 4.25 | 0.52 | 0.85 | 0.80 | 1.03 | 1.00 | 0.44 | 2.41 | 0.61 | 0.47 | 0 | 0.46 | 2.55 | 0.33 | 1.69 | 1.10 |
| 4.35 | 0.38 | 0.99 | 0.72 | 1.11 | 1.02 | 0.40 | 2.22 | 0.52 | 0.40 | 0 | 0.46 | 2.26 | 0 | 1.46 | 1.25 |
| 4.45 | 0.34 | 1.07 | 0.84 | 1.18 | 1.07 | 0.28 | 1.88 | 0.41 | 0.40 | 0 | 0.65 | 1.88 | 0.10 | 1.45 | 0.50 |
| 4.55 | 0.34 | 1.18 | 1.15 | 0.98 | 1.08 | 0.42 | 1.73 | 0.50 | 0.40 | 0 | 0.75 | 1.69 | 0.19 | 1.29 | 0.57 |
| 4.65 | 0.42 | 1.35 | 1.31 | 1.05 | 1.24 | 0.50 | 1.47 | 0.48 | 0.45 | 0 | 0.86 | 1.41 | 0.27 | 1.28 | 0.83 |
| 4.75 | 0.51 | 1.60 | 1.26 | 0.87 | 1.41 | 0.66 | 1.36 | 0.53 | 0.43 | 0 | 1.11 | 1.29 | 0.17 | 1.13 | 0.53 |
| 4.85 | 0.68 | 1.66 | 1.08 | 0.81 | 1.50 | 0.68 | 1.20 | 0.43 | 0.46 | 0.03 | 1.33 | 1.25 | 0.51 | 1.34 | 0.50 |
| 4.95 | 0.92 | 1.70 | 0.93 | 0.69 | 1.44 | 0.74 | 1.04 | 0.40 | 0.47 | 0.10 | 1.27 | 0.97 | 0.40 | 0.81 | 1.45 |
| 5.05 | 1.19 | 1.64 | 0.86 | 0.60 | 1.34 | 0.97 | 0.90 | 0.38 | 0.42 | 0.36 | 1.23 | 0.96 | 0.85 | 0.93 | 0.69 |
| 5.15 | 1.46 | 1.45 | 0.87 | 0.67 | 1.34 | 1.06 | 0.71 | 0.28 | 0.51 | 0.87 | 1.20 | 0.93 | 1.12 | 1.04 | 0.82 |
| 5.25 | 1.71 | 1.33 | 0.91 | 0.70 | 1.30 | 1.23 | 0.56 | 0.38 | 0.49 | 1.76 | 1.19 | 0.83 | 1.00 | 0.68 | 0.93 |
| 5.35 | 1.84 | 1.18 | 0.95 | 0.88 | 1.21 | 1.34 | 0.49 | 0.35 | 0.63 | 2.48 | 1.11 | 0.72 | 1.24 | 0.41 | 1.31 |
| 5.45 | 1.80 | 1.11 | 0.94 | 0.99 | 1.10 | 1.42 | 0.43 | 0.39 | 0.59 | 2.80 | 1.44 | 0.66 | 1.27 | 0.70 | 1.59 |
| 5.55 | 1.59 | 0.99 | 0.90 | 1.17 | 1.08 | 1.34 | 0.32 | 0.31 | 0.63 | 2.32 | 1.40 | 0.62 | 0.96 | 0.99 | 1.60 |
| 5.65 | 1.28 | 0.97 | 0.80 | 1.19 | 1.02 | 1.27 | 0.33 | 0.43 | 0.58 | 1.49 | 1.73 | 0.52 | 1.73 | 0.90 | 1.79 |
| 5.75 | 0.95 | 0.94 | 0.78 | 1.35 | 1.04 | 1.35 | 0.34 | 0.48 | 0.60 | 0.83 | 1.61 | 0.59 | 1.97 | 0.65 | 1.37 |
| 5.85 | 0.69 | 0.90 | 0.75 | 1.33 | 1.04 | 1.09 | 0.46 | 0.61 | 0.56 | 0.47 | 1.67 | 0.55 | 1.38 | 1.01 | 1.50 |
| 5.95 | 0.51 | 0.91 | 0.74 | 1.37 | 1.00 | 1.06 | 0.44 | 0.70 | 0.67 | 0.41 | 1.56 | 0.53 | 1.78 | 1.03 | 1.89 |

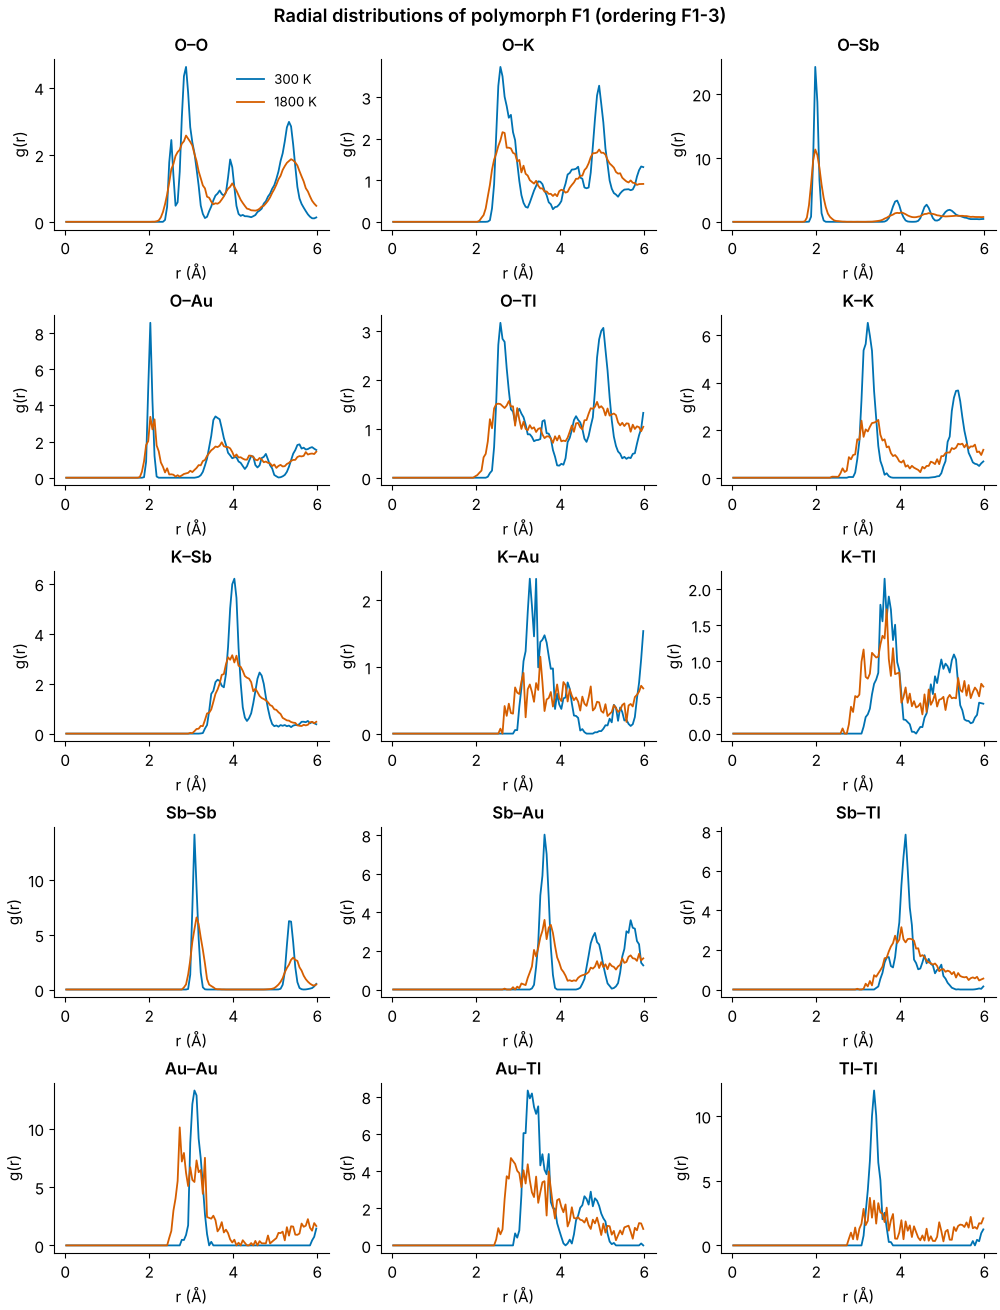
The radial distribution of each pair of elements in polymorph F1 (ordering F1-3), at 300 and 1800 K.

The number of neighbours is the integral of 4πr²ρ g(r) out to the minimum after the first peak, on the finer steps. A peak under 0.8 doesn't count, and a pair is left out unless g(r), smoothed, then falls to under 1 and under 0.6 of the peak within the range gathered.

| T (K) | Pair | Peak (Å) | Height | Minimum (Å) | Of the second round the first | Of the first round the second |
| --- | --- | --- | --- | --- | --- | --- |
| 300 | O–O | 2.88 | 4.6 | 3.35 | 7.03 | 7.03 |
| 675 | O–O | 2.88 | 3.5 | 3.45 | 7.23 | 7.23 |
| 1050 | O–O | 2.88 | 3.0 | 3.50 | 7.36 | 7.36 |
| 1425 | O–O | 2.93 | 2.9 | 3.60 | 7.62 | 7.62 |
| 1800 | O–O | 2.88 | 2.6 | 3.60 | 7.54 | 7.54 |
| 300 | O–K | 2.58 | 3.7 | 3.25 | 1.33 | 6.00 |
| 675 | O–K | 2.62 | 2.9 | 3.90 | 1.91 | 8.61 |
| 1050 | O–K | 2.62 | 2.6 | 3.75 | 1.76 | 7.93 |
| 1425 | O–K | 2.62 | 2.3 | 3.80 | 1.80 | 8.11 |
| 1800 | O–K | 2.62 | 2.2 | 3.85 | 1.80 | 8.12 |
| 300 | O–Sb | 1.98 | 24.2 | 2.45 | 2.00 | 6.00 |
| 675 | O–Sb | 1.98 | 17.8 | 2.55 | 2.00 | 6.00 |
| 1050 | O–Sb | 1.98 | 14.0 | 2.90 | 2.00 | 6.00 |
| 1425 | O–Sb | 1.98 | 12.7 | 3.05 | 2.00 | 6.00 |
| 1800 | O–Sb | 1.98 | 11.3 | 3.10 | 2.00 | 6.00 |
| 300 | O–Au | 2.02 | 8.6 | 2.35 | 0.11 | 2.00 |
| 675 | O–Au | 2.02 | 5.6 | 2.50 | 0.11 | 2.00 |
| 1050 | O–Au | 2.08 | 4.0 | 2.50 | 0.11 | 2.00 |
| 1425 | O–Au | 2.08 | 3.7 | 2.60 | 0.11 | 2.00 |
| 1800 | O–Au | 2.02 | 3.4 | 2.70 | 0.12 | 2.09 |
| 300 | O–Tl | 2.58 | 3.2 | 4.00 | 0.50 | 8.99 |
| 675 | O–Tl | 2.62 | 2.4 | 3.95 | 0.48 | 8.72 |
| 1050 | O–Tl | 2.58 | 2.2 | 4.00 | 0.49 | 8.80 |
| 1425 | O–Tl | 2.83 | 1.9 | 3.80 | 0.43 | 7.70 |
| 1800 | O–Tl | 2.78 | 1.6 | 4.10 | 0.51 | 9.09 |
| 300 | K–K | 3.23 | 6.5 | 3.95 | 2.50 | 2.50 |
| 675 | K–K | 3.18 | 4.7 | 4.35 | 2.50 | 2.50 |
| 1050 | K–K | 3.18 | 3.6 | 4.30 | 2.50 | 2.50 |
| 1425 | K–K | 3.23 | 3.0 | 4.40 | 2.51 | 2.51 |
| 1800 | K–K | 3.48 | 2.4 | 4.50 | 2.67 | 2.67 |
| 300 | K–Sb | 4.03 | 6.2 | 4.35 | 6.32 | 4.22 |
| 675 | K–Sb | 3.98 | 4.5 | 5.30 | 9.71 | 6.47 |
| 1050 | K–Sb | 4.03 | 3.8 | 5.55 | 10.07 | 6.71 |
| 1425 | K–Sb | 4.08 | 3.4 | 5.65 | 10.11 | 6.74 |
| 1800 | K–Sb | 3.98 | 3.1 | 5.65 | 10.03 | 6.69 |
| 300 | K–Au | 3.28 | 2.3 | 4.75 | 0.50 | 2.00 |
| 675 | K–Au | 3.43 | 1.7 | 4.80 | 0.50 | 2.01 |
| 1050 | K–Au | 3.23 | 1.6 | 4.85 | 0.50 | 2.01 |
| 1425 | K–Au | 3.68 | 1.5 | 5.25 | 0.61 | 2.45 |
| 1800 | K–Au | 3.53 | 1.2 | 5.15 | 0.52 | 2.08 |
| 300 | K–Tl | 3.62 | 2.1 | 4.40 | 0.37 | 1.50 |
| 675 | K–Tl | 3.68 | 1.8 | 4.45 | 0.38 | 1.53 |
| 1050 | K–Tl | 3.58 | 1.6 | 4.55 | 0.40 | 1.60 |
| 1425 | K–Tl | 3.43 | 1.3 | 4.75 | 0.46 | 1.82 |
| 1800 | K–Tl | 3.68 | 1.7 | 4.55 | 0.45 | 1.81 |
| 300 | Sb–Sb | 3.08 | 14.1 | 3.50 | 3.00 | 3.00 |
| 675 | Sb–Sb | 3.08 | 9.5 | 3.55 | 3.00 | 3.00 |
| 1050 | Sb–Sb | 3.12 | 8.3 | 3.70 | 3.00 | 3.00 |
| 1425 | Sb–Sb | 3.12 | 8.1 | 3.75 | 3.00 | 3.00 |
| 1800 | Sb–Sb | 3.12 | 6.6 | 3.95 | 3.00 | 3.00 |
| 300 | Sb–Au | 3.62 | 8.0 | 4.05 | 0.67 | 4.00 |
| 675 | Sb–Au | 3.62 | 5.8 | 4.25 | 0.67 | 4.00 |
| 1050 | Sb–Au | 3.62 | 5.2 | 4.25 | 0.67 | 4.01 |
| 1425 | Sb–Au | 3.68 | 4.0 | 4.30 | 0.68 | 4.05 |
| 1800 | Sb–Au | 3.62 | 3.6 | 4.30 | 0.70 | 4.18 |
| 300 | Sb–Tl | 4.12 | 7.8 | 5.55 | 1.67 | 10.00 |
| 675 | Sb–Tl | 4.12 | 5.0 | 5.60 | 1.67 | 10.00 |
| 1050 | Sb–Tl | 4.12 | 4.6 | 5.65 | 1.67 | 10.02 |
| 1425 | Sb–Tl | 3.98 | 3.4 | 5.70 | 1.69 | 10.14 |
| 300 | Au–Au | 3.08 | 13.3 | 3.65 | 1.00 | 1.00 |
| 675 | Au–Au | 3.12 | 9.9 | 3.90 | 1.00 | 1.00 |
| 1050 | Au–Au | 2.98 | 10.3 | 3.95 | 1.00 | 1.00 |
| 1425 | Au–Au | 3.03 | 8.4 | 4.00 | 1.00 | 1.00 |
| 1800 | Au–Au | 2.73 | 10.1 | 4.40 | 1.49 | 1.49 |
| 300 | Au–Tl | 3.23 | 8.3 | 4.20 | 1.50 | 1.50 |
| 675 | Au–Tl | 3.38 | 8.4 | 4.20 | 1.51 | 1.51 |
| 1425 | Au–Tl | 3.43 | 6.1 | 5.45 | 2.36 | 2.36 |
| 1800 | Au–Tl | 2.83 | 4.7 | 5.10 | 1.99 | 1.99 |
| 300 | Tl–Tl | 3.38 | 12.0 | 3.95 | 1.00 | 1.00 |
| 675 | Tl–Tl | 3.28 | 8.0 | 4.25 | 1.00 | 1.00 |
| 1050 | Tl–Tl | 3.33 | 7.2 | 4.30 | 1.00 | 1.00 |
| 1425 | Tl–Tl | 3.33 | 6.3 | 5.05 | 1.01 | 1.01 |
| 1800 | Tl–Tl | 3.28 | 3.7 | 4.00 | 0.66 | 0.66 |

#### Vibrational spectra

Each element's spectrum is the power of the Fourier transform of its velocities, in overlapping windows of 4 ps, with the frequencies corrected for the time step. For comparison the 720 harmonic modes of the same box were found at 0 K by finite displacements, up to 22.3 THz, and none is imaginary beyond 0.3i THz. The difference between the two is from expansion and anharmonic motion.

The spectrum of O in 1/THz, smoothed by a Gaussian of σ = 0.30 THz, up to 25.2 THz and without the empty rows:

| THz | Harmonic | 300 K | 675 K | 1050 K | 1425 K | 1800 K |
| --- | --- | --- | --- | --- | --- | --- |
| 0.25 | 0.001 | 0.000 | 0.000 | 0.000 | 0.000 | 0.001 |
| 0.75 | 0.001 | 0.002 | 0.002 | 0.002 | 0.003 | 0.004 |
| 1.25 | 0.006 | 0.007 | 0.007 | 0.006 | 0.007 | 0.007 |
| 1.75 | 0.010 | 0.011 | 0.010 | 0.012 | 0.013 | 0.014 |
| 2.25 | 0.014 | 0.014 | 0.015 | 0.014 | 0.016 | 0.017 |
| 2.75 | 0.014 | 0.012 | 0.014 | 0.014 | 0.015 | 0.016 |
| 3.25 | 0.016 | 0.015 | 0.017 | 0.016 | 0.016 | 0.018 |
| 3.75 | 0.016 | 0.017 | 0.017 | 0.015 | 0.016 | 0.019 |
| 4.25 | 0.013 | 0.015 | 0.015 | 0.016 | 0.018 | 0.020 |
| 4.75 | 0.015 | 0.017 | 0.019 | 0.019 | 0.022 | 0.026 |
| 5.25 | 0.019 | 0.017 | 0.020 | 0.025 | 0.031 | 0.042 |
| 5.75 | 0.020 | 0.029 | 0.041 | 0.051 | 0.059 | 0.064 |
| 6.25 | 0.060 | 0.068 | 0.074 | 0.075 | 0.074 | 0.076 |
| 6.75 | 0.074 | 0.073 | 0.071 | 0.076 | 0.074 | 0.074 |
| 7.25 | 0.070 | 0.067 | 0.069 | 0.074 | 0.071 | 0.063 |
| 7.75 | 0.077 | 0.080 | 0.074 | 0.068 | 0.063 | 0.050 |
| 8.25 | 0.089 | 0.077 | 0.059 | 0.049 | 0.044 | 0.040 |
| 8.75 | 0.041 | 0.041 | 0.034 | 0.036 | 0.037 | 0.040 |
| 9.25 | 0.031 | 0.039 | 0.034 | 0.038 | 0.039 | 0.041 |
| 9.75 | 0.039 | 0.043 | 0.034 | 0.036 | 0.035 | 0.039 |
| 10.25 | 0.030 | 0.026 | 0.027 | 0.031 | 0.037 | 0.041 |
| 10.75 | 0.023 | 0.023 | 0.033 | 0.035 | 0.041 | 0.041 |
| 11.25 | 0.040 | 0.034 | 0.036 | 0.034 | 0.034 | 0.035 |
| 11.75 | 0.027 | 0.023 | 0.020 | 0.021 | 0.024 | 0.032 |
| 12.25 | 0.004 | 0.006 | 0.010 | 0.016 | 0.024 | 0.034 |
| 12.75 | 0.000 | 0.003 | 0.010 | 0.021 | 0.030 | 0.042 |
| 13.25 | 0.000 | 0.005 | 0.017 | 0.033 | 0.040 | 0.049 |
| 13.75 | 0.001 | 0.013 | 0.033 | 0.047 | 0.054 | 0.057 |
| 14.25 | 0.019 | 0.042 | 0.051 | 0.057 | 0.064 | 0.064 |
| 14.75 | 0.062 | 0.067 | 0.063 | 0.072 | 0.071 | 0.066 |
| 15.25 | 0.061 | 0.071 | 0.082 | 0.082 | 0.076 | 0.066 |
| 15.75 | 0.091 | 0.095 | 0.096 | 0.084 | 0.074 | 0.063 |
| 16.25 | 0.119 | 0.104 | 0.091 | 0.076 | 0.066 | 0.062 |
| 16.75 | 0.111 | 0.092 | 0.071 | 0.066 | 0.062 | 0.062 |
| 17.25 | 0.075 | 0.067 | 0.066 | 0.064 | 0.061 | 0.063 |
| 17.75 | 0.060 | 0.066 | 0.065 | 0.058 | 0.059 | 0.064 |
| 18.25 | 0.064 | 0.062 | 0.057 | 0.057 | 0.064 | 0.070 |
| 18.75 | 0.056 | 0.048 | 0.056 | 0.073 | 0.079 | 0.079 |
| 19.25 | 0.039 | 0.059 | 0.089 | 0.102 | 0.097 | 0.082 |
| 19.75 | 0.105 | 0.129 | 0.125 | 0.108 | 0.090 | 0.067 |
| 20.25 | 0.162 | 0.145 | 0.106 | 0.072 | 0.062 | 0.047 |
| 20.75 | 0.120 | 0.075 | 0.058 | 0.044 | 0.037 | 0.031 |
| 21.25 | 0.038 | 0.036 | 0.040 | 0.028 | 0.022 | 0.021 |
| 21.75 | 0.031 | 0.033 | 0.024 | 0.016 | 0.015 | 0.014 |
| 22.25 | 0.030 | 0.015 | 0.010 | 0.010 | 0.011 | 0.010 |
| 22.75 | 0.004 | 0.004 | 0.006 | 0.007 | 0.008 | 0.008 |
| 23.25 | 0.000 | 0.002 | 0.004 | 0.006 | 0.006 | 0.007 |
| 23.75 | 0.000 | 0.002 | 0.004 | 0.004 | 0.005 | 0.006 |
| 24.25 | 0.000 | 0.001 | 0.003 | 0.003 | 0.004 | 0.005 |
| 24.75 | 0.000 | 0.001 | 0.002 | 0.003 | 0.003 | 0.004 |
| 25.25 | 0.000 | 0.001 | 0.002 | 0.002 | 0.003 | 0.003 |

The spectrum of K in 1/THz, smoothed by a Gaussian of σ = 0.30 THz, up to 25.2 THz and without the empty rows:

| THz | Harmonic | 300 K | 675 K | 1050 K | 1425 K | 1800 K |
| --- | --- | --- | --- | --- | --- | --- |
| 0.25 | 0.003 | 0.000 | 0.001 | 0.002 | 0.005 | 0.022 |
| 0.75 | 0.004 | 0.007 | 0.011 | 0.013 | 0.022 | 0.044 |
| 1.25 | 0.025 | 0.027 | 0.035 | 0.038 | 0.048 | 0.070 |
| 1.75 | 0.045 | 0.052 | 0.058 | 0.073 | 0.098 | 0.110 |
| 2.25 | 0.083 | 0.087 | 0.103 | 0.118 | 0.148 | 0.159 |
| 2.75 | 0.139 | 0.140 | 0.166 | 0.196 | 0.207 | 0.214 |
| 3.25 | 0.198 | 0.211 | 0.224 | 0.247 | 0.242 | 0.237 |
| 3.75 | 0.271 | 0.268 | 0.250 | 0.249 | 0.240 | 0.239 |
| 4.25 | 0.252 | 0.269 | 0.264 | 0.274 | 0.262 | 0.225 |
| 4.75 | 0.296 | 0.312 | 0.313 | 0.267 | 0.233 | 0.183 |
| 5.25 | 0.316 | 0.257 | 0.208 | 0.158 | 0.144 | 0.130 |
| 5.75 | 0.130 | 0.129 | 0.105 | 0.094 | 0.090 | 0.089 |
| 6.25 | 0.072 | 0.073 | 0.077 | 0.069 | 0.061 | 0.068 |
| 6.75 | 0.044 | 0.042 | 0.048 | 0.047 | 0.046 | 0.048 |
| 7.25 | 0.029 | 0.027 | 0.031 | 0.036 | 0.036 | 0.036 |
| 7.75 | 0.026 | 0.028 | 0.030 | 0.033 | 0.032 | 0.028 |
| 8.25 | 0.034 | 0.029 | 0.025 | 0.025 | 0.023 | 0.020 |
| 8.75 | 0.014 | 0.015 | 0.014 | 0.015 | 0.014 | 0.014 |
| 9.25 | 0.005 | 0.007 | 0.008 | 0.010 | 0.010 | 0.010 |
| 9.75 | 0.003 | 0.005 | 0.005 | 0.007 | 0.007 | 0.008 |
| 10.25 | 0.001 | 0.002 | 0.004 | 0.005 | 0.005 | 0.006 |
| 10.75 | 0.001 | 0.002 | 0.003 | 0.004 | 0.004 | 0.005 |
| 11.25 | 0.001 | 0.002 | 0.002 | 0.003 | 0.003 | 0.004 |
| 11.75 | 0.001 | 0.001 | 0.002 | 0.002 | 0.002 | 0.003 |
| 12.25 | 0.000 | 0.001 | 0.001 | 0.002 | 0.002 | 0.002 |
| 12.75 | 0.000 | 0.000 | 0.001 | 0.001 | 0.002 | 0.002 |
| 13.25 | 0.000 | 0.000 | 0.001 | 0.001 | 0.001 | 0.002 |
| 13.75 | 0.000 | 0.000 | 0.001 | 0.001 | 0.001 | 0.001 |
| 14.25 | 0.000 | 0.000 | 0.000 | 0.001 | 0.001 | 0.001 |
| 14.75 | 0.000 | 0.000 | 0.001 | 0.001 | 0.001 | 0.001 |
| 15.25 | 0.000 | 0.000 | 0.001 | 0.001 | 0.001 | 0.001 |
| 15.75 | 0.000 | 0.001 | 0.001 | 0.001 | 0.001 | 0.001 |
| 16.25 | 0.001 | 0.001 | 0.001 | 0.001 | 0.001 | 0.001 |
| 16.75 | 0.000 | 0.000 | 0.000 | 0.001 | 0.001 | 0.001 |
| 17.25 | 0.000 | 0.000 | 0.000 | 0.000 | 0.001 | 0.001 |
| 17.75 | 0.000 | 0.000 | 0.000 | 0.000 | 0.000 | 0.001 |
| 18.25 | 0.000 | 0.000 | 0.000 | 0.000 | 0.001 | 0.001 |
| 18.75 | 0.000 | 0.000 | 0.000 | 0.001 | 0.001 | 0.001 |
| 19.25 | 0.000 | 0.000 | 0.001 | 0.001 | 0.001 | 0.001 |
| 19.75 | 0.001 | 0.001 | 0.001 | 0.001 | 0.001 | 0.001 |
| 20.25 | 0.001 | 0.001 | 0.001 | 0.001 | 0.001 | 0.001 |
| 20.75 | 0.001 | 0.000 | 0.000 | 0.000 | 0.000 | 0.000 |

The spectrum of Sb in 1/THz, smoothed by a Gaussian of σ = 0.30 THz, up to 25.2 THz and without the empty rows:

| THz | Harmonic | 300 K | 675 K | 1050 K | 1425 K | 1800 K |
| --- | --- | --- | --- | --- | --- | --- |
| 0.25 | 0.009 | 0.001 | 0.001 | 0.001 | 0.002 | 0.006 |
| 0.75 | 0.009 | 0.013 | 0.016 | 0.015 | 0.018 | 0.028 |
| 1.25 | 0.045 | 0.047 | 0.047 | 0.046 | 0.049 | 0.052 |
| 1.75 | 0.073 | 0.079 | 0.075 | 0.087 | 0.097 | 0.105 |
| 2.25 | 0.112 | 0.107 | 0.114 | 0.111 | 0.124 | 0.130 |
| 2.75 | 0.106 | 0.090 | 0.110 | 0.115 | 0.120 | 0.122 |
| 3.25 | 0.130 | 0.120 | 0.144 | 0.147 | 0.138 | 0.146 |
| 3.75 | 0.139 | 0.142 | 0.147 | 0.132 | 0.129 | 0.137 |
| 4.25 | 0.111 | 0.122 | 0.122 | 0.114 | 0.113 | 0.103 |
| 4.75 | 0.097 | 0.097 | 0.107 | 0.093 | 0.089 | 0.078 |
| 5.25 | 0.077 | 0.068 | 0.069 | 0.066 | 0.073 | 0.075 |
| 5.75 | 0.061 | 0.075 | 0.081 | 0.077 | 0.080 | 0.079 |
| 6.25 | 0.087 | 0.082 | 0.083 | 0.074 | 0.071 | 0.079 |
| 6.75 | 0.060 | 0.058 | 0.061 | 0.066 | 0.067 | 0.079 |
| 7.25 | 0.049 | 0.048 | 0.060 | 0.077 | 0.081 | 0.088 |
| 7.75 | 0.066 | 0.080 | 0.092 | 0.098 | 0.096 | 0.085 |
| 8.25 | 0.112 | 0.111 | 0.093 | 0.095 | 0.095 | 0.087 |
| 8.75 | 0.076 | 0.097 | 0.089 | 0.095 | 0.092 | 0.080 |
| 9.25 | 0.117 | 0.129 | 0.088 | 0.078 | 0.065 | 0.058 |
| 9.75 | 0.080 | 0.080 | 0.054 | 0.053 | 0.046 | 0.042 |
| 10.25 | 0.046 | 0.038 | 0.035 | 0.038 | 0.037 | 0.032 |
| 10.75 | 0.031 | 0.025 | 0.026 | 0.028 | 0.029 | 0.025 |
| 11.25 | 0.026 | 0.023 | 0.023 | 0.023 | 0.020 | 0.018 |
| 11.75 | 0.019 | 0.016 | 0.013 | 0.012 | 0.011 | 0.012 |
| 12.25 | 0.003 | 0.004 | 0.005 | 0.006 | 0.008 | 0.010 |
| 12.75 | 0.000 | 0.001 | 0.003 | 0.005 | 0.007 | 0.011 |
| 13.25 | 0.000 | 0.001 | 0.003 | 0.006 | 0.008 | 0.012 |
| 13.75 | 0.000 | 0.002 | 0.004 | 0.008 | 0.011 | 0.014 |
| 14.25 | 0.001 | 0.004 | 0.007 | 0.012 | 0.015 | 0.016 |
| 14.75 | 0.004 | 0.007 | 0.013 | 0.018 | 0.019 | 0.017 |
| 15.25 | 0.008 | 0.015 | 0.021 | 0.023 | 0.021 | 0.017 |
| 15.75 | 0.023 | 0.026 | 0.026 | 0.024 | 0.020 | 0.016 |
| 16.25 | 0.034 | 0.030 | 0.025 | 0.021 | 0.017 | 0.015 |
| 16.75 | 0.035 | 0.029 | 0.020 | 0.017 | 0.015 | 0.014 |
| 17.25 | 0.026 | 0.020 | 0.016 | 0.015 | 0.014 | 0.014 |
| 17.75 | 0.015 | 0.015 | 0.014 | 0.014 | 0.013 | 0.013 |
| 18.25 | 0.013 | 0.014 | 0.013 | 0.013 | 0.013 | 0.012 |
| 18.75 | 0.014 | 0.012 | 0.012 | 0.014 | 0.013 | 0.012 |
| 19.25 | 0.010 | 0.011 | 0.014 | 0.015 | 0.014 | 0.011 |
| 19.75 | 0.014 | 0.017 | 0.017 | 0.015 | 0.012 | 0.009 |
| 20.25 | 0.022 | 0.021 | 0.014 | 0.010 | 0.008 | 0.007 |
| 20.75 | 0.021 | 0.012 | 0.007 | 0.006 | 0.005 | 0.005 |
| 21.25 | 0.006 | 0.004 | 0.004 | 0.004 | 0.003 | 0.004 |
| 21.75 | 0.001 | 0.002 | 0.002 | 0.002 | 0.003 | 0.003 |
| 22.25 | 0.001 | 0.001 | 0.001 | 0.002 | 0.002 | 0.002 |
| 22.75 | 0.000 | 0.001 | 0.001 | 0.001 | 0.002 | 0.002 |
| 23.25 | 0.000 | 0.000 | 0.001 | 0.001 | 0.001 | 0.001 |
| 23.75 | 0.000 | 0.000 | 0.001 | 0.001 | 0.001 | 0.001 |
| 24.25 | 0.000 | 0.000 | 0.001 | 0.001 | 0.001 | 0.001 |
| 24.75 | 0.000 | 0.000 | 0.000 | 0.001 | 0.001 | 0.001 |
| 25.25 | 0.000 | 0.000 | 0.000 | 0.001 | 0.001 | 0.001 |

The spectrum of Au in 1/THz, smoothed by a Gaussian of σ = 0.30 THz, up to 25.2 THz and without the empty rows:

| THz | Harmonic | 300 K | 675 K | 1050 K | 1425 K | 1800 K |
| --- | --- | --- | --- | --- | --- | --- |
| 0.25 | 0.015 | 0.001 | 0.002 | 0.004 | 0.020 | 0.056 |
| 0.75 | 0.022 | 0.030 | 0.043 | 0.057 | 0.088 | 0.152 |
| 1.25 | 0.184 | 0.213 | 0.210 | 0.264 | 0.302 | 0.301 |
| 1.75 | 0.455 | 0.495 | 0.441 | 0.477 | 0.462 | 0.405 |
| 2.25 | 0.480 | 0.436 | 0.466 | 0.406 | 0.383 | 0.349 |
| 2.75 | 0.265 | 0.218 | 0.249 | 0.222 | 0.199 | 0.202 |
| 3.25 | 0.098 | 0.108 | 0.115 | 0.109 | 0.109 | 0.121 |
| 3.75 | 0.073 | 0.092 | 0.086 | 0.078 | 0.085 | 0.100 |
| 4.25 | 0.069 | 0.087 | 0.092 | 0.098 | 0.099 | 0.088 |
| 4.75 | 0.095 | 0.101 | 0.102 | 0.107 | 0.091 | 0.066 |
| 5.25 | 0.088 | 0.075 | 0.064 | 0.054 | 0.043 | 0.034 |
| 5.75 | 0.033 | 0.028 | 0.021 | 0.018 | 0.017 | 0.018 |
| 6.25 | 0.009 | 0.010 | 0.010 | 0.010 | 0.012 | 0.012 |
| 6.75 | 0.005 | 0.007 | 0.007 | 0.009 | 0.011 | 0.011 |
| 7.25 | 0.006 | 0.008 | 0.010 | 0.012 | 0.013 | 0.011 |
| 7.75 | 0.014 | 0.016 | 0.017 | 0.014 | 0.010 | 0.008 |
| 8.25 | 0.020 | 0.018 | 0.012 | 0.008 | 0.006 | 0.005 |
| 8.75 | 0.007 | 0.006 | 0.004 | 0.004 | 0.004 | 0.004 |
| 9.25 | 0.002 | 0.003 | 0.003 | 0.003 | 0.003 | 0.003 |
| 9.75 | 0.004 | 0.005 | 0.003 | 0.003 | 0.003 | 0.003 |
| 10.25 | 0.004 | 0.003 | 0.002 | 0.003 | 0.002 | 0.003 |
| 10.75 | 0.001 | 0.001 | 0.002 | 0.003 | 0.003 | 0.003 |
| 11.25 | 0.003 | 0.004 | 0.004 | 0.004 | 0.003 | 0.003 |
| 11.75 | 0.005 | 0.004 | 0.003 | 0.002 | 0.002 | 0.002 |
| 12.25 | 0.001 | 0.001 | 0.001 | 0.001 | 0.001 | 0.002 |
| 12.75 | 0.000 | 0.000 | 0.001 | 0.001 | 0.001 | 0.002 |
| 13.25 | 0.000 | 0.000 | 0.001 | 0.001 | 0.001 | 0.002 |
| 13.75 | 0.000 | 0.000 | 0.001 | 0.001 | 0.001 | 0.002 |
| 14.25 | 0.000 | 0.001 | 0.001 | 0.001 | 0.001 | 0.002 |
| 14.75 | 0.001 | 0.001 | 0.001 | 0.002 | 0.001 | 0.001 |
| 15.25 | 0.001 | 0.001 | 0.002 | 0.002 | 0.002 | 0.001 |
| 15.75 | 0.002 | 0.003 | 0.002 | 0.002 | 0.001 | 0.001 |
| 16.25 | 0.003 | 0.003 | 0.002 | 0.001 | 0.001 | 0.001 |
| 16.75 | 0.002 | 0.002 | 0.001 | 0.001 | 0.001 | 0.001 |
| 17.25 | 0.001 | 0.001 | 0.001 | 0.001 | 0.001 | 0.001 |
| 17.75 | 0.001 | 0.001 | 0.000 | 0.000 | 0.001 | 0.001 |
| 18.25 | 0.000 | 0.000 | 0.000 | 0.000 | 0.001 | 0.001 |
| 18.75 | 0.000 | 0.000 | 0.000 | 0.000 | 0.001 | 0.001 |
| 19.25 | 0.000 | 0.000 | 0.000 | 0.001 | 0.001 | 0.001 |
| 19.75 | 0.000 | 0.000 | 0.001 | 0.001 | 0.001 | 0.002 |
| 20.25 | 0.000 | 0.000 | 0.001 | 0.002 | 0.002 | 0.002 |
| 20.75 | 0.000 | 0.001 | 0.003 | 0.003 | 0.002 | 0.001 |
| 21.25 | 0.001 | 0.004 | 0.005 | 0.003 | 0.001 | 0.001 |
| 21.75 | 0.006 | 0.006 | 0.003 | 0.001 | 0.001 | 0.001 |
| 22.25 | 0.006 | 0.002 | 0.001 | 0.001 | 0.001 | 0.000 |
| 22.75 | 0.001 | 0.000 | 0.000 | 0.000 | 0.000 | 0.000 |

The spectrum of Tl in 1/THz, smoothed by a Gaussian of σ = 0.30 THz, up to 25.2 THz and without the empty rows:

| THz | Harmonic | 300 K | 675 K | 1050 K | 1425 K | 1800 K |
| --- | --- | --- | --- | --- | --- | --- |
| 0.25 | 0.018 | 0.009 | 0.015 | 0.020 | 0.046 | 0.130 |
| 0.75 | 0.122 | 0.166 | 0.224 | 0.222 | 0.293 | 0.365 |
| 1.25 | 0.631 | 0.597 | 0.646 | 0.626 | 0.601 | 0.535 |
| 1.75 | 0.617 | 0.647 | 0.578 | 0.604 | 0.551 | 0.417 |
| 2.25 | 0.384 | 0.377 | 0.329 | 0.304 | 0.275 | 0.225 |
| 2.75 | 0.136 | 0.116 | 0.109 | 0.106 | 0.098 | 0.118 |
| 3.25 | 0.034 | 0.036 | 0.038 | 0.047 | 0.052 | 0.068 |
| 3.75 | 0.016 | 0.019 | 0.021 | 0.024 | 0.029 | 0.040 |
| 4.25 | 0.008 | 0.011 | 0.011 | 0.014 | 0.015 | 0.023 |
| 4.75 | 0.003 | 0.005 | 0.006 | 0.008 | 0.009 | 0.014 |
| 5.25 | 0.003 | 0.003 | 0.004 | 0.005 | 0.006 | 0.010 |
| 5.75 | 0.002 | 0.003 | 0.004 | 0.004 | 0.005 | 0.007 |
| 6.25 | 0.003 | 0.003 | 0.003 | 0.003 | 0.003 | 0.005 |
| 6.75 | 0.001 | 0.002 | 0.002 | 0.002 | 0.002 | 0.004 |
| 7.25 | 0.001 | 0.001 | 0.001 | 0.002 | 0.002 | 0.003 |
| 7.75 | 0.001 | 0.001 | 0.001 | 0.001 | 0.001 | 0.002 |
| 8.25 | 0.001 | 0.001 | 0.001 | 0.001 | 0.001 | 0.002 |
| 8.75 | 0.001 | 0.001 | 0.001 | 0.001 | 0.001 | 0.001 |
| 9.25 | 0.001 | 0.001 | 0.001 | 0.001 | 0.001 | 0.001 |
| 9.75 | 0.000 | 0.000 | 0.000 | 0.001 | 0.001 | 0.001 |
| 10.25 | 0.000 | 0.000 | 0.000 | 0.000 | 0.000 | 0.001 |
| 10.75 | 0.000 | 0.000 | 0.000 | 0.000 | 0.000 | 0.001 |

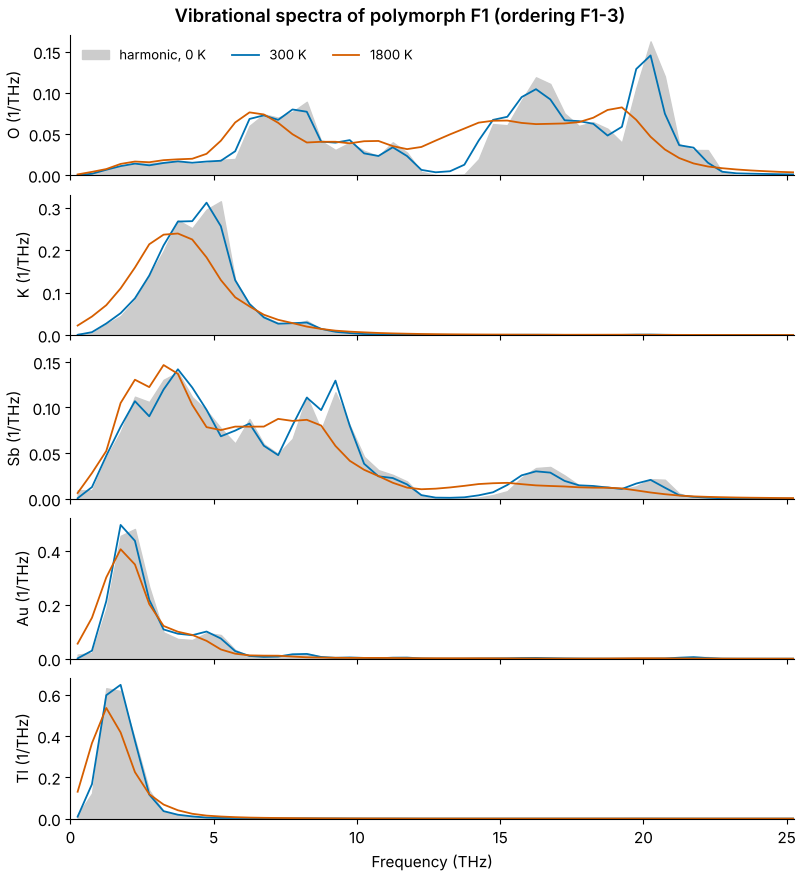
Each element's vibrational spectrum in polymorph F1 (ordering F1-3), from its velocities at 300 and 1800 K, over the harmonic spectrum of the same box at 0 K (grey). Each curve has an area of 1.

Each element's mean frequency is the first moment of its spectrum before smoothing, from 0.2 THz to a quarter above the highest harmonic mode. Broad tails count in it, so it can rise while the peaks fall. The table has it in THz, with the error from the scatter between parts of the run, and its change from the harmonic one.

| Element | Harmonic | 300 K | 675 K | 1050 K | 1425 K | 1800 K |
| --- | --- | --- | --- | --- | --- | --- |
| O | 14.21 | 14.04 ± 0.08 (−1.2%) | 13.88 ± 0.07 (−2.4%) | 13.57 ± 0.04 (−4.5%) | 13.34 ± 0.03 (−6.1%) | 13.06 ± 0.07 (−8.1%) |
| K | 4.50 | 4.49 ± 0.03 (−0.2%) | 4.42 ± 0.03 (−1.6%) | 4.34 ± 0.02 (−3.4%) | 4.22 ± 0.02 (−6.1%) | 4.10 ± 0.02 (−8.9%) |
| Sb | 7.21 | 7.25 ± 0.06 (+0.5%) | 6.97 ± 0.07 (−3.3%) | 7.01 ± 0.06 (−2.8%) | 6.86 ± 0.09 (−5.0%) | 6.65 ± 0.05 (−7.8%) |
| Au | 3.02 | 3.05 ± 0.03 (+1.0%) | 3.01 ± 0.02 (−0.2%) | 2.91 ± 0.05 (−3.6%) | 2.78 ± 0.01 (−7.9%) | 2.66 ± 0.08 (−11.8%) |
| Tl | 1.77 | 1.78 ± 0.03 (+0.8%) | 1.73 ± 0.04 (−1.9%) | 1.76 ± 0.04 (−0.5%) | 1.71 ± 0.05 (−3.2%) | 1.71 ± 0.03 (−3.5%) |

### Over the orderings

Averaged over these orderings, with their spread and their mean error in quadrature, the volume at 300 K is 15.456 ± 0.015 Å³ per atom, the volume's expansion is 39 ± 2 × 10⁻⁶/K and the heat capacity is 3.22 ± 0.04 k per atom.

Further known sources of error: the dynamics' short sampling or drift.

